# Simulated properties of Rb3Li2Tl2Ag2Sb9O27, polymorph F1 (part 3 of 4)

The nominal charges in Rb3Li2Tl2Ag2Sb9O27 are Rb +1, Li +1, Tl +1, Ag +1, Sb +5 and O -2. A structure search gave the polymorphs and their orderings their names. “The learned potential” is the interatomic potential of that search. PET-MAD and PET-OMat are open learned potentials, and are named wherever they're used. Our DFT code, like VASP, is a plane-wave DFT code. These logs supplement a report on the compound, whose other calculations supply the inputs that aren't derived here.

F1-1, one ordering of polymorph F1, as relaxed in r²SCAN+rVV10 with no U, in fractional coordinates:
P1; a 8.043, b 8.228, c 10.565, α 72.9, β 85.2, γ 73.6
Rb 0.494 0.606 0.494
Rb 0.296 0.203 0.713
Rb 0.749 0.471 0.236
Li 0.689 0.994 0.562
Li 0.333 0.175 0.393
Tl 0.013 0.343 0.969
Tl 0.767 0.953 0.252
Ag 0.979 0.844 0.039
Ag 0.191 0.750 0.821
Sb 0.451 0.875 0.034
Sb 0.686 0.751 0.823
Sb 0.917 0.630 0.604
Sb 0.123 0.531 0.374
Sb 0.343 0.430 0.144
Sb 0.574 0.311 0.930
Sb 0.805 0.191 0.716
Sb 0.017 0.080 0.487
Sb 0.220 0.982 0.251
O 0.196 0.987 0.062
O 0.468 0.863 0.225
O 0.465 0.117 0.959
O 0.432 0.848 0.853
O 0.708 0.777 0.004
O 0.689 0.000 0.735
O 0.665 0.740 0.637
O 0.943 0.663 0.782
O 0.910 0.884 0.512
O 0.873 0.611 0.424
O 0.163 0.550 0.554
O 0.131 0.775 0.298
O 0.092 0.540 0.182
O 0.371 0.411 0.340
O 0.420 0.639 0.107
O 0.329 0.459 0.950
O 0.586 0.285 0.123
O 0.685 0.505 0.906
O 0.572 0.350 0.736
O 0.815 0.146 0.913
O 0.920 0.382 0.696
O 0.778 0.224 0.519
O 0.038 0.033 0.684
O 0.117 0.282 0.456
O 0.984 0.124 0.291
O 0.258 0.953 0.447
O 0.292 0.200 0.214
Rb has 8 or 9 O at 2.76–3.36 Å (uncounted ones from 3.43); Li has 4 O at 1.85–2.12 Å; Tl has 6 O at 2.64–2.94 Å; Ag has 4 O at 2.37–2.49 Å; Sb has 6 O at 1.92–2.05 Å.
By those neighbours, the Rb polyhedra share edges and faces with one another and form isolated groups; no two Li share an anion; no two Tl share an anion; no two Ag share an anion; the Sb polyhedra share corners and edges with one another and form sheets. All the bonds between cations and anions together form a three-dimensional network.

A calculation below may use another cell or other axes, or relax the structure again.

## Molecular dynamics of Rb3Li2Tl2Ag2Sb9O27, polymorph F1

Classical molecular dynamics in a learned interatomic potential, by velocity Verlet with stochastic rescaling of the velocities and of the cell, which sample the constant-temperature, constant-pressure ensemble. It asks whether the structure survives heat, where it melts, and how its atoms move. The nuclei are classical, which overstates the heat capacity and the expansion of light or stiffly bound atoms near room temperature, and understates their motion. The potential has no explicit electrons. The runs last tens of picoseconds in small boxes, so surviving them shows that nothing happens quickly, and says nothing of slow decomposition.

Polymorph F1 has several orderings. Those run were F1-1 (78%) and F1-12 (22%), with the shares that they stand for at 300 K, by which the averages are weighted. No run is long enough for the orderings to come to equilibrium, so each keeps the one that it began with unless atoms are seen to move.

### Ordering F1-1

#### The box

Relaxed again in the learned potential, the cell has 45 atoms, with a = 8.008, b = 8.177 and c = 10.537 Å, α = 72.9°, β = 84.9° and γ = 73.6°. Its volume is 14.056 Å³ per atom, 1.3% less than in r²SCAN+rVV10. This is the smallest cell with its shortest edges, and all directions below refer to it.

| Atom | Element | x | y | z |
| --- | --- | --- | --- | --- |
| 1 | Li | 0.6897 | 0.9949 | 0.5630 |
| 2 | Li | 0.3316 | 0.1758 | 0.3931 |
| 3 | O | 0.1970 | 0.9867 | 0.0627 |
| 4 | O | 0.4674 | 0.8628 | 0.2242 |
| 5 | O | 0.4667 | 0.1159 | 0.9589 |
| 6 | O | 0.4331 | 0.8476 | 0.8538 |
| 7 | O | 0.7081 | 0.7760 | 0.0028 |
| 8 | O | 0.6903 | 0.9994 | 0.7357 |
| 9 | O | 0.6655 | 0.7396 | 0.6383 |
| 10 | O | 0.9425 | 0.6633 | 0.7810 |
| 11 | O | 0.9094 | 0.8842 | 0.5115 |
| 12 | O | 0.8737 | 0.6111 | 0.4241 |
| 13 | O | 0.1617 | 0.5500 | 0.5531 |
| 14 | O | 0.1288 | 0.7763 | 0.2976 |
| 15 | O | 0.0937 | 0.5394 | 0.1831 |
| 16 | O | 0.3702 | 0.4121 | 0.3388 |
| 17 | O | 0.4202 | 0.6392 | 0.1069 |
| 18 | O | 0.3303 | 0.4579 | 0.9510 |
| 19 | O | 0.5860 | 0.2856 | 0.1217 |
| 20 | O | 0.6857 | 0.5048 | 0.9046 |
| 21 | O | 0.5720 | 0.3487 | 0.7366 |
| 22 | O | 0.8144 | 0.1470 | 0.9117 |
| 23 | O | 0.9192 | 0.3823 | 0.6948 |
| 24 | O | 0.7781 | 0.2245 | 0.5201 |
| 25 | O | 0.0375 | 0.0344 | 0.6825 |
| 26 | O | 0.1159 | 0.2826 | 0.4560 |
| 27 | O | 0.9847 | 0.1238 | 0.2914 |
| 28 | O | 0.2571 | 0.9534 | 0.4456 |
| 29 | O | 0.2927 | 0.1995 | 0.2145 |
| 30 | Rb | 0.4942 | 0.6057 | 0.4944 |
| 31 | Rb | 0.2951 | 0.2034 | 0.7143 |
| 32 | Rb | 0.7492 | 0.4715 | 0.2357 |
| 33 | Ag | 0.9790 | 0.8443 | 0.0424 |
| 34 | Ag | 0.1963 | 0.7473 | 0.8157 |
| 35 | Sb | 0.4514 | 0.8747 | 0.0340 |
| 36 | Sb | 0.6864 | 0.7510 | 0.8232 |
| 37 | Sb | 0.9161 | 0.6301 | 0.6035 |
| 38 | Sb | 0.1227 | 0.5316 | 0.3737 |
| 39 | Sb | 0.3438 | 0.4293 | 0.1444 |
| 40 | Sb | 0.5745 | 0.3099 | 0.9303 |
| 41 | Sb | 0.8050 | 0.1913 | 0.7157 |
| 42 | Sb | 0.0161 | 0.0806 | 0.4864 |
| 43 | Sb | 0.2203 | 0.9816 | 0.2514 |
| 44 | Tl | 0.0110 | 0.3430 | 0.9673 |
| 45 | Tl | 0.7655 | 0.9546 | 0.2564 |

It was repeated 2×2×2 times, which gives 360 atoms and a box 15.1 Å wide at its narrowest. The time step was 2 fs, set by the lightest atom.

#### Heating until it flows

Three independent runs began at 100 K and were heated at 20 K/ps at zero pressure, with the cell free to change size and shape. The first run's table has every element. Each row is a mean over 2 ps. An element's order is the projection of its 20 strongest Bragg amplitudes on those of the crystal at rest, Re Σ F(hkl) F₀(hkl)* / Σ |F₀(hkl)|². Vibration lowers it gently, and melting takes it to 0. Its move is the mean squared shift, in Å², of its atoms' mean positions since two rows before. The order counts as lost from where its mean over the atoms stays under 0.25, which sliding layers or turning groups can bring about too. The box flows from where every element's move stays over 1.5 Å².

| T (K) | Enthalpy (meV/atom) | V (Å³/atom) | Li order | O order | Rb order | Ag order | Sb order | Tl order | Mean order | Li move | O move | Rb move | Ag move | Sb move | Tl move |
| --- | --- | --- | --- | --- | --- | --- | --- | --- | --- | --- | --- | --- | --- | --- | --- |
| 120 | 0.0 | 14.117 | 0.99 | 0.99 | 0.98 | 0.99 | 0.99 | 0.99 | 0.99 | 0.00 | 0.00 | 0.00 | 0.00 | 0.00 | 0.00 |
| 160 | 10.4 | 14.123 | 0.99 | 0.98 | 0.98 | 0.99 | 0.99 | 0.98 | 0.98 | 0.00 | 0.00 | 0.00 | 0.00 | 0.00 | 0.00 |
| 200 | 19.7 | 14.133 | 0.99 | 0.98 | 0.97 | 0.99 | 0.99 | 0.98 | 0.98 | 0.00 | 0.00 | 0.00 | 0.00 | 0.00 | 0.00 |
| 240 | 30.5 | 14.166 | 0.99 | 0.97 | 0.97 | 0.98 | 0.99 | 0.97 | 0.98 | 0.00 | 0.00 | 0.00 | 0.00 | 0.00 | 0.00 |
| 280 | 44.0 | 14.201 | 0.98 | 0.97 | 0.96 | 0.98 | 0.99 | 0.97 | 0.98 | 0.00 | 0.00 | 0.00 | 0.00 | 0.00 | 0.00 |
| 320 | 49.8 | 14.217 | 0.98 | 0.97 | 0.96 | 0.97 | 0.99 | 0.96 | 0.97 | 0.00 | 0.00 | 0.00 | 0.00 | 0.00 | 0.01 |
| 360 | 64.9 | 14.257 | 0.98 | 0.97 | 0.96 | 0.97 | 0.99 | 0.96 | 0.97 | 0.00 | 0.00 | 0.00 | 0.00 | 0.00 | 0.00 |
| 400 | 75.9 | 14.233 | 0.98 | 0.97 | 0.95 | 0.97 | 0.99 | 0.96 | 0.97 | 0.00 | 0.00 | 0.00 | 0.00 | 0.00 | 0.01 |
| 440 | 88.8 | 14.276 | 0.98 | 0.97 | 0.94 | 0.97 | 0.98 | 0.95 | 0.97 | 0.00 | 0.00 | 0.00 | 0.00 | 0.00 | 0.00 |
| 480 | 94.8 | 14.282 | 0.97 | 0.97 | 0.94 | 0.96 | 0.98 | 0.94 | 0.97 | 0.00 | 0.00 | 0.00 | 0.00 | 0.00 | 0.01 |
| 520 | 101.2 | 14.316 | 0.98 | 0.97 | 0.94 | 0.96 | 0.98 | 0.95 | 0.97 | 0.00 | 0.00 | 0.00 | 0.00 | 0.00 | 0.00 |
| 560 | 116.6 | 14.296 | 0.97 | 0.95 | 0.93 | 0.95 | 0.97 | 0.94 | 0.95 | 0.00 | 0.00 | 0.00 | 0.00 | 0.00 | 0.01 |
| 600 | 126.8 | 14.337 | 0.97 | 0.95 | 0.93 | 0.95 | 0.97 | 0.94 | 0.95 | 0.00 | 0.00 | 0.00 | 0.00 | 0.00 | 0.00 |
| 640 | 134.2 | 14.359 | 0.97 | 0.96 | 0.92 | 0.95 | 0.98 | 0.93 | 0.96 | 0.00 | 0.00 | 0.00 | 0.00 | 0.00 | 0.01 |
| 680 | 148.1 | 14.455 | 0.97 | 0.94 | 0.93 | 0.95 | 0.97 | 0.92 | 0.94 | 0.00 | 0.00 | 0.00 | 0.00 | 0.00 | 0.01 |
| 720 | 157.3 | 14.426 | 0.96 | 0.94 | 0.92 | 0.93 | 0.97 | 0.92 | 0.94 | 0.00 | 0.00 | 0.00 | 0.01 | 0.00 | 0.01 |
| 760 | 171.1 | 14.510 | 0.96 | 0.93 | 0.90 | 0.92 | 0.96 | 0.91 | 0.93 | 0.00 | 0.01 | 0.00 | 0.01 | 0.00 | 0.01 |
| 800 | 177.8 | 14.462 | 0.96 | 0.95 | 0.89 | 0.94 | 0.97 | 0.89 | 0.95 | 0.00 | 0.00 | 0.00 | 0.01 | 0.00 | 0.02 |
| 840 | 191.5 | 14.450 | 0.95 | 0.93 | 0.91 | 0.93 | 0.97 | 0.91 | 0.94 | 0.01 | 0.01 | 0.00 | 0.01 | 0.00 | 0.02 |
| 880 | 200.6 | 14.452 | 0.96 | 0.92 | 0.90 | 0.92 | 0.96 | 0.90 | 0.93 | 0.00 | 0.00 | 0.00 | 0.01 | 0.00 | 0.01 |
| 920 | 214.0 | 14.457 | 0.95 | 0.92 | 0.89 | 0.93 | 0.96 | 0.90 | 0.93 | 0.00 | 0.01 | 0.00 | 0.01 | 0.00 | 0.02 |
| 960 | 223.1 | 14.469 | 0.94 | 0.92 | 0.89 | 0.91 | 0.96 | 0.88 | 0.92 | 0.00 | 0.00 | 0.00 | 0.01 | 0.00 | 0.01 |
| 1000 | 232.7 | 14.528 | 0.95 | 0.91 | 0.86 | 0.90 | 0.95 | 0.88 | 0.92 | 0.01 | 0.02 | 0.01 | 0.01 | 0.01 | 0.04 |
| 1040 | 240.3 | 14.546 | 0.94 | 0.89 | 0.87 | 0.91 | 0.95 | 0.91 | 0.90 | 0.01 | 0.01 | 0.01 | 0.02 | 0.00 | 0.01 |
| 1080 | 258.2 | 14.617 | 0.93 | 0.91 | 0.84 | 0.88 | 0.95 | 0.88 | 0.91 | 0.02 | 0.03 | 0.03 | 0.03 | 0.02 | 0.03 |
| 1120 | 267.0 | 14.692 | 0.94 | 0.90 | 0.80 | 0.86 | 0.94 | 0.85 | 0.90 | 0.01 | 0.01 | 0.02 | 0.03 | 0.00 | 0.03 |
| 1160 | 280.4 | 14.734 | 0.92 | 0.87 | 0.83 | 0.87 | 0.93 | 0.85 | 0.88 | 0.01 | 0.01 | 0.04 | 0.02 | 0.01 | 0.03 |
| 1200 | 294.5 | 14.787 | 0.93 | 0.88 | 0.83 | 0.81 | 0.93 | 0.86 | 0.88 | 0.01 | 0.02 | 0.02 | 0.17 | 0.01 | 0.04 |
| 1240 | 309.2 | 14.783 | 0.92 | 0.86 | 0.83 | 0.85 | 0.93 | 0.84 | 0.87 | 0.01 | 0.01 | 0.01 | 0.03 | 0.01 | 0.04 |
| 1280 | 312.4 | 14.674 | 0.91 | 0.88 | 0.82 | 0.88 | 0.95 | 0.85 | 0.89 | 0.01 | 0.02 | 0.02 | 0.18 | 0.01 | 0.05 |
| 1320 | 327.2 | 14.897 | 0.91 | 0.88 | 0.80 | 0.89 | 0.94 | 0.86 | 0.89 | 0.06 | 0.02 | 0.02 | 0.02 | 0.01 | 0.05 |
| 1360 | 328.4 | 14.856 | 0.86 | 0.88 | 0.81 | 0.88 | 0.94 | 0.84 | 0.88 | 0.47 | 0.02 | 0.02 | 0.03 | 0.01 | 0.06 |
| 1400 | 351.4 | 14.956 | 0.86 | 0.87 | 0.78 | 0.81 | 0.94 | 0.81 | 0.87 | 0.30 | 0.03 | 0.03 | 0.04 | 0.01 | 0.08 |
| 1440 | 358.3 | 14.925 | 0.90 | 0.88 | 0.79 | 0.82 | 0.94 | 0.81 | 0.88 | 0.29 | 0.01 | 0.01 | 0.04 | 0.00 | 0.06 |
| 1480 | 374.2 | 15.006 | 0.92 | 0.86 | 0.80 | 0.79 | 0.93 | 0.82 | 0.87 | 0.55 | 0.02 | 0.03 | 0.07 | 0.01 | 0.10 |
| 1520 | 387.2 | 15.092 | 0.88 | 0.86 | 0.74 | 0.77 | 0.93 | 0.80 | 0.86 | 0.11 | 0.02 | 0.05 | 0.09 | 0.01 | 0.07 |
| 1560 | 392.6 | 15.121 | 0.84 | 0.82 | 0.68 | 0.82 | 0.92 | 0.80 | 0.83 | 0.35 | 0.06 | 0.07 | 0.07 | 0.01 | 0.12 |
| 1600 | 409.2 | 14.929 | 0.89 | 0.83 | 0.68 | 0.81 | 0.92 | 0.77 | 0.84 | 0.08 | 0.03 | 0.09 | 0.07 | 0.02 | 0.10 |
| 1640 | 425.5 | 15.149 | 0.88 | 0.81 | 0.65 | 0.78 | 0.92 | 0.76 | 0.82 | 0.33 | 0.09 | 0.12 | 0.11 | 0.01 | 0.18 |
| 1680 | 440.7 | 15.346 | 0.82 | 0.74 | 0.67 | 0.72 | 0.86 | 0.72 | 0.76 | 0.35 | 0.04 | 0.09 | 0.14 | 0.02 | 0.17 |
| 1720 | 457.2 | 15.283 | 0.66 | 0.68 | 0.58 | 0.62 | 0.83 | 0.62 | 0.70 | 1.38 | 0.17 | 0.58 | 1.05 | 0.08 | 0.99 |
| 1760 | 462.6 | 15.355 | 0.51 | 0.81 | 0.51 | 0.56 | 0.91 | 0.48 | 0.77 | 3.37 | 0.08 | 3.02 | 4.85 | 0.04 | 2.88 |
| 1800 | 485.2 | 15.654 | 0.46 | 0.51 | 0.41 | 0.53 | 0.71 | 0.38 | 0.54 | 5.47 | 0.20 | 1.66 | 3.52 | 0.05 | 2.06 |
| 1840 | 485.6 | 15.431 | 0.44 | 0.74 | 0.47 | 0.57 | 0.85 | 0.46 | 0.71 | 7.09 | 0.09 | 0.33 | 1.62 | 0.06 | 1.66 |
| 1880 | 497.6 | 15.478 | 0.42 | 0.71 | 0.51 | 0.53 | 0.84 | 0.56 | 0.70 | 6.11 | 0.15 | 0.23 | 2.82 | 0.09 | 1.30 |
| 1920 | 521.9 | 15.376 | 0.30 | 0.66 | 0.48 | 0.49 | 0.82 | 0.46 | 0.65 | 2.91 | 0.24 | 1.14 | 3.12 | 0.20 | 1.42 |
| 1960 | 538.1 | 15.474 | 0.22 | 0.44 | 0.41 | 0.37 | 0.63 | 0.44 | 0.47 | 3.45 | 0.63 | 2.04 | 4.00 | 0.58 | 2.07 |
| 2000 | 541.9 | 15.336 | 0.14 | 0.42 | 0.46 | 0.31 | 0.59 | 0.40 | 0.44 | 6.68 | 0.18 | 3.11 | 6.90 | 0.12 | 3.70 |
| 2040 | 550.7 | 15.504 | 0.18 | 0.51 | 0.37 | 0.24 | 0.70 | 0.33 | 0.50 | 5.92 | 0.18 | 2.34 | 5.41 | 0.09 | 2.34 |
| 2080 | 584.7 | 16.050 | 0.12 | 0.69 | 0.42 | 0.28 | 0.84 | 0.27 | 0.64 | 9.29 | 0.48 | 3.47 | 11.04 | 0.48 | 3.68 |
| 2120 | 600.4 | 16.154 | 0.05 | 0.57 | 0.43 | 0.22 | 0.73 | 0.22 | 0.54 | 15.97 | 0.57 | 5.22 | 10.34 | 0.51 | 11.84 |
| 2160 | 627.5 | 16.266 | 0.11 | 0.36 | 0.33 | 0.24 | 0.56 | 0.16 | 0.37 | 27.22 | 0.53 | 3.76 | 8.94 | 0.29 | 7.94 |
| 2200 | 661.4 | 16.348 | 0.10 | 0.49 | 0.36 | 0.14 | 0.68 | 0.16 | 0.47 | 15.69 | 0.68 | 5.67 | 11.50 | 0.23 | 6.51 |
| 2240 | 712.6 | 17.623 | 0.04 | 0.23 | 0.27 | 0.09 | 0.41 | 0.11 | 0.25 | 14.64 | 2.09 | 5.61 | 12.87 | 1.35 | 9.20 |
| 2280 | 793.1 | 18.576 | 0.00 | 0.03 | 0.07 | 0.03 | 0.08 | 0.03 | 0.04 | 23.52 | 7.12 | 11.17 | 18.96 | 3.97 | 19.80 |
| 2320 | 845.8 | 19.382 | 0.04 | 0.00 | 0.06 | 0.01 | 0.06 | -0.01 | 0.02 | 17.86 | 9.06 | 11.50 | 15.79 | 4.61 | 21.73 |
| 2360 | 840.5 | 19.686 | -0.02 | 0.00 | 0.02 | 0.05 | 0.01 | 0.05 | 0.01 | 25.22 | 10.29 | 14.85 | 24.29 | 5.71 | 10.35 |
| 2400 | 851.0 | 20.823 | -0.02 | 0.00 | -0.03 | 0.01 | -0.01 | -0.02 | -0.01 | 39.89 | 13.67 | 21.70 | 29.93 | 9.80 | 28.11 |
| 2440 | 899.9 | 21.358 | 0.00 | 0.01 | -0.01 | -0.03 | 0.01 | 0.04 | 0.01 | 36.57 | 17.04 | 20.23 | 36.72 | 13.73 | 23.95 |

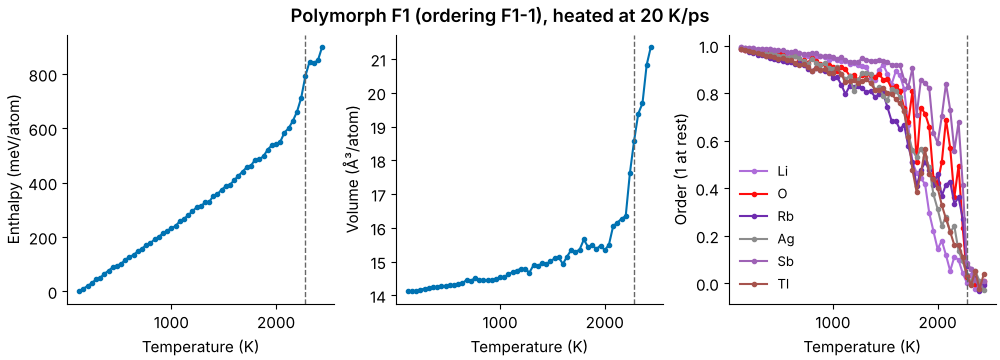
The enthalpy (from the first point), volume and each element's order as polymorph F1 (ordering F1-1) is heated at 20 K/ps in the learned potential. The dashed line, at 2280 K, is where the order's mean over the atoms falls under 0.25 for good.

Heated at 20 K/ps, the crystal lost its order at about 2280 K and flowed from there. A perfect crystal with no surface superheats at this rate, so it would melt below where it flowed.

Another run, with the order's mean over the atoms, and the least move among the elements:

| T (K) | Enthalpy (meV/atom) | V (Å³/atom) | Mean order | Move |
| --- | --- | --- | --- | --- |
| 120 | 0.0 | 14.108 | 0.99 | 0.00 |
| 160 | 9.9 | 14.149 | 0.98 | 0.00 |
| 200 | 19.4 | 14.123 | 0.98 | 0.00 |
| 240 | 31.0 | 14.150 | 0.98 | 0.00 |
| 280 | 40.6 | 14.172 | 0.98 | 0.00 |
| 320 | 54.0 | 14.193 | 0.98 | 0.00 |
| 360 | 60.9 | 14.181 | 0.97 | 0.00 |
| 400 | 72.7 | 14.261 | 0.97 | 0.00 |
| 440 | 83.4 | 14.283 | 0.97 | 0.00 |
| 480 | 92.9 | 14.290 | 0.97 | 0.00 |
| 520 | 108.4 | 14.324 | 0.96 | 0.00 |
| 560 | 116.5 | 14.336 | 0.96 | 0.00 |
| 600 | 124.8 | 14.366 | 0.96 | 0.00 |
| 640 | 136.8 | 14.394 | 0.95 | 0.00 |
| 680 | 152.6 | 14.424 | 0.95 | 0.00 |
| 720 | 159.8 | 14.404 | 0.94 | 0.00 |
| 760 | 173.2 | 14.438 | 0.94 | 0.00 |
| 800 | 180.7 | 14.433 | 0.95 | 0.00 |
| 840 | 186.3 | 14.365 | 0.94 | 0.00 |
| 880 | 207.0 | 14.540 | 0.93 | 0.00 |
| 920 | 213.1 | 14.477 | 0.93 | 0.00 |
| 960 | 225.0 | 14.619 | 0.93 | 0.00 |
| 1000 | 234.9 | 14.693 | 0.92 | 0.00 |
| 1040 | 247.4 | 14.600 | 0.92 | 0.00 |
| 1080 | 254.3 | 14.554 | 0.92 | 0.00 |
| 1120 | 271.3 | 14.689 | 0.91 | 0.00 |
| 1160 | 286.9 | 14.709 | 0.89 | 0.01 |
| 1200 | 291.3 | 14.668 | 0.91 | 0.00 |
| 1240 | 299.7 | 14.685 | 0.89 | 0.01 |
| 1280 | 323.9 | 14.794 | 0.87 | 0.01 |
| 1320 | 318.0 | 14.790 | 0.89 | 0.00 |
| 1360 | 349.0 | 14.798 | 0.88 | 0.02 |
| 1400 | 361.9 | 14.907 | 0.89 | 0.01 |
| 1440 | 367.2 | 14.916 | 0.86 | 0.03 |
| 1480 | 390.7 | 15.032 | 0.80 | 0.01 |
| 1520 | 378.8 | 14.930 | 0.84 | 0.02 |
| 1560 | 400.9 | 14.870 | 0.84 | 0.02 |
| 1600 | 421.6 | 15.055 | 0.80 | 0.05 |
| 1640 | 414.1 | 15.254 | 0.80 | 0.02 |
| 1680 | 458.4 | 15.218 | 0.56 | 0.08 |
| 1720 | 452.6 | 15.180 | 0.39 | 0.43 |
| 1760 | 473.1 | 15.492 | 0.45 | 0.03 |
| 1800 | 490.8 | 15.462 | 0.21 | 0.10 |
| 1840 | 488.2 | 15.379 | 0.31 | 0.06 |
| 1880 | 522.9 | 15.370 | 0.22 | 0.06 |
| 1920 | 526.4 | 15.337 | 0.29 | 0.03 |
| 1960 | 536.1 | 15.498 | 0.16 | 0.03 |
| 2000 | 553.9 | 15.603 | 0.17 | 0.06 |
| 2040 | 547.8 | 15.769 | 0.21 | 0.05 |
| 2080 | 595.4 | 15.978 | 0.11 | 0.12 |
| 2120 | 632.4 | 16.442 | 0.17 | 0.55 |
| 2160 | 653.9 | 16.733 | 0.15 | 1.03 |
| 2200 | 679.3 | 17.455 | 0.08 | 1.75 |
| 2240 | 727.5 | 18.296 | 0.00 | 2.68 |
| 2280 | 756.7 | 19.128 | 0.01 | 3.84 |
| 2320 | 815.6 | 20.040 | 0.03 | 6.41 |
| 2360 | 853.4 | 21.389 | 0.01 | 6.54 |

Another run, with the order's mean over the atoms, and the least move among the elements:

| T (K) | Enthalpy (meV/atom) | V (Å³/atom) | Mean order | Move |
| --- | --- | --- | --- | --- |
| 120 | 0.0 | 14.091 | 1.00 | 0.00 |
| 160 | 11.4 | 14.128 | 0.99 | 0.00 |
| 200 | 19.7 | 14.175 | 0.99 | 0.00 |
| 240 | 29.7 | 14.148 | 0.99 | 0.00 |
| 280 | 40.8 | 14.179 | 0.98 | 0.00 |
| 320 | 51.4 | 14.153 | 0.98 | 0.00 |
| 360 | 63.5 | 14.231 | 0.98 | 0.00 |
| 400 | 75.5 | 14.225 | 0.97 | 0.00 |
| 440 | 86.2 | 14.230 | 0.97 | 0.00 |
| 480 | 97.0 | 14.260 | 0.96 | 0.00 |
| 520 | 106.6 | 14.292 | 0.96 | 0.00 |
| 560 | 112.6 | 14.335 | 0.96 | 0.00 |
| 600 | 127.4 | 14.361 | 0.95 | 0.00 |
| 640 | 137.8 | 14.401 | 0.94 | 0.00 |
| 680 | 153.2 | 14.381 | 0.95 | 0.00 |
| 720 | 162.5 | 14.331 | 0.94 | 0.00 |
| 760 | 165.0 | 14.377 | 0.95 | 0.00 |
| 800 | 180.0 | 14.421 | 0.95 | 0.00 |
| 840 | 189.5 | 14.509 | 0.93 | 0.00 |
| 880 | 196.1 | 14.491 | 0.94 | 0.00 |
| 920 | 213.8 | 14.492 | 0.93 | 0.00 |
| 960 | 223.7 | 14.577 | 0.92 | 0.00 |
| 1000 | 233.8 | 14.543 | 0.91 | 0.00 |
| 1040 | 246.3 | 14.570 | 0.92 | 0.00 |
| 1080 | 266.9 | 14.550 | 0.91 | 0.00 |
| 1120 | 264.4 | 14.644 | 0.91 | 0.01 |
| 1160 | 285.8 | 14.736 | 0.87 | 0.01 |
| 1200 | 293.7 | 14.767 | 0.89 | 0.01 |
| 1240 | 318.1 | 14.836 | 0.89 | 0.02 |
| 1280 | 313.8 | 14.751 | 0.86 | 0.01 |
| 1320 | 324.9 | 14.845 | 0.85 | 0.00 |
| 1360 | 333.7 | 14.901 | 0.86 | 0.00 |
| 1400 | 355.8 | 14.970 | 0.86 | 0.02 |
| 1440 | 375.1 | 14.956 | 0.85 | 0.01 |
| 1480 | 381.9 | 14.842 | 0.84 | 0.00 |
| 1520 | 404.2 | 15.110 | 0.78 | 0.01 |
| 1560 | 396.9 | 14.992 | 0.78 | 0.01 |
| 1600 | 420.1 | 15.211 | 0.84 | 0.04 |
| 1640 | 445.6 | 15.248 | 0.75 | 0.12 |
| 1680 | 448.5 | 15.355 | 0.77 | 0.02 |
| 1720 | 447.0 | 15.229 | 0.71 | 0.02 |
| 1760 | 481.7 | 15.488 | 0.72 | 0.07 |
| 1800 | 478.8 | 15.327 | 0.66 | 0.03 |
| 1840 | 489.5 | 15.340 | 0.68 | 0.02 |
| 1880 | 506.0 | 15.473 | 0.52 | 0.49 |
| 1920 | 519.8 | 15.546 | 0.54 | 0.10 |
| 1960 | 543.8 | 15.486 | 0.38 | 1.02 |
| 2000 | 564.8 | 15.705 | 0.52 | 0.03 |
| 2040 | 563.2 | 15.735 | 0.55 | 1.08 |
| 2080 | 560.2 | 15.710 | 0.38 | 0.24 |
| 2120 | 596.7 | 15.803 | 0.49 | 0.73 |
| 2160 | 642.2 | 16.196 | 0.52 | 0.68 |
| 2200 | 682.7 | 16.941 | 0.39 | 0.64 |
| 2240 | 714.4 | 17.978 | 0.20 | 1.52 |
| 2280 | 782.1 | 19.092 | 0.09 | 3.91 |
| 2320 | 800.4 | 19.631 | 0.04 | 5.20 |
| 2360 | 827.2 | 19.742 | 0.02 | 5.84 |
| 2400 | 885.2 | 20.585 | 0.01 | 8.22 |
| 2440 | 922.0 | 21.283 | 0.01 | 10.57 |

Read in the same way, the runs give:

| Run | Order lost (K) | Flows (K) |
| --- | --- | --- |
| 1 | 2280 | 2280 |
| 2 | 1960 | 2200 |
| 3 | 2240 | 2240 |

Over 3 independent heating runs the order was lost at 2160 ± 101 K. That error is the runs' scatter, and leaves out the potential's own. It is the standard error of the mean, or half the step between rows if that is larger.

#### The crystal beside its own melt

A second copy of the box was melted, and cooled to 1600 K. That melt and the crystal were each followed there for 8 ps at zero pressure. The enthalpy is from the crystal at rest. Errors are from five blocks, and are doubled, since blocks so short are correlated.

|  | Enthalpy (meV/atom) | V (Å³/atom) |
| --- | --- | --- |
| Crystal | 453.3 ± 11.7 | 15.255 ± 0.095 |
| Melt | 585.8 ± 5.8 | 18.258 ± 0.170 |

So the heat of melting at that temperature is 585.8 − 453.3 = 132 ± 13 meV per atom, and the volume changes by 18.258/15.255 − 1 = 20%. A melt that is thick at that temperature may not have had time to settle, which those errors leave out.

A surface takes away the barrier to melting, so such a melt was stacked on a slab of the crystal 42.6 Å thick, cut across the c axis where that leaves the least dipole. That gave 1080 atoms, 70.1 Å long, with two interfaces of 252 Å². Copies settled for 4 ps at each temperature and then ran for 40 ps at zero pressure. Melting takes up heat and freezing gives it out, so the enthalpy shows which side grows. The table has it in meV per atom, from the mean of each run's first three values.

| Time (ps) | 1280 K | 1440 K | 1600 K | 1760 K | 1920 K | 2070 K |
| --- | --- | --- | --- | --- | --- | --- |
| 1 | -0.5 | 3.4 | -3.3 | -1.9 | -4.8 | -6.0 |
| 3 | 3.0 | -0.6 | 2.2 | 1.4 | 2.1 | -6.3 |
| 5 | -2.5 | -2.7 | 1.1 | 0.5 | 2.8 | 12.3 |
| 7 | 2.3 | 1.9 | 4.2 | 12.8 | 13.7 | 19.1 |
| 9 | -11.2 | -2.1 | 4.4 | 8.2 | 17.4 | 31.5 |
| 11 | -9.1 | -10.4 | 7.4 | 0.1 | 14.2 | 39.5 |
| 13 | -12.2 | 0.6 | 3.0 | 3.9 | 20.4 | 50.2 |
| 15 | -11.4 | 0.0 | 2.5 | 3.0 | 18.0 | 47.3 |
| 17 | -19.7 | -1.5 | 3.9 | 7.9 | 20.3 | 64.8 |
| 19 | -12.0 | -1.1 | -0.1 | 18.9 | 27.6 | 67.5 |
| 21 | -12.1 | 2.7 | -2.6 | 19.4 | 43.2 | 70.0 |
| 23 | -7.5 | -2.5 | 4.6 | 11.6 | 50.8 | 80.2 |
| 25 | -17.2 | -9.4 | 5.1 | 13.0 | 54.1 | 77.3 |
| 27 | -12.0 | -7.9 | -10.9 | 11.3 | 52.1 | 86.9 |
| 29 | -9.7 | -3.4 | -14.4 | 11.4 | 52.8 | 79.9 |
| 31 | -11.8 | -2.0 | -4.2 | 12.0 | 48.3 | 77.7 |
| 33 | -17.0 | -14.1 | 1.3 | 8.2 | 55.4 | 81.3 |
| 35 | -20.1 | -3.9 | -5.7 | 8.2 | 67.1 | 92.0 |
| 37 | -20.1 | -11.3 | -6.1 | 17.9 | 64.9 | 89.6 |
| 39 | -19.6 | -5.5 | 7.6 | 19.5 | 56.2 | 95.8 |

The mean of the last three values, over the heat of melting of 132 meV per atom, is the run's rise, which is about the share of the box that melted between those times. It misses what melted sooner, so it can be small in a hot run whose slab has gone. Its error is from the scatter between successive values, taken 1.6 times since they are correlated. The table also gives the share of each element's atoms in the slab that ended within 1.5 Å of where they began, and the share of the melt's atoms within 0.7 Å of the crystal's lattice, carried on beyond its faces, at the start and at the end. A run melts if its rise is over 6% and over twice its error. If instead no element kept 30% of its places, its slab counts as gone, by melting while it settled, provided that a colder run melted. Otherwise it has only left its places, as sliding would do too. It grows if half the melt ends on the lattice, or if the enthalpy fell by 6% and the share on the lattice rose by 10 points, since a cold melt also gives out heat by relaxing.

| T (K) | Rise (%) | Li kept (%) | O kept (%) | Rb kept (%) | Ag kept (%) | Sb kept (%) | Tl kept (%) | Melt on the lattice (%) | Verdict |
| --- | --- | --- | --- | --- | --- | --- | --- | --- | --- |
| 1280 | -15 ± 4 | 56 | 95 | 58 | 59 | 94 | 59 | 4 to 4 | steady |
| 1440 | -5 ± 4 | 28 | 82 | 27 | 19 | 85 | 41 | 4 to 4 | steady |
| 1600 | -1 ± 4 | 19 | 66 | 19 | 12 | 69 | 19 | 7 to 2 | steady |
| 1760 | 11 ± 4 | 6 | 70 | 6 | 3 | 74 | 6 | 4 to 4 | melts |
| 1920 | 47 ± 4 | 0 | 6 | 0 | 3 | 10 | 0 | 4 to 4 | melts |
| 2070 | 70 ± 5 | 0 | 0 | 0 | 3 | 1 | 0 | 3 to 3 | melts |

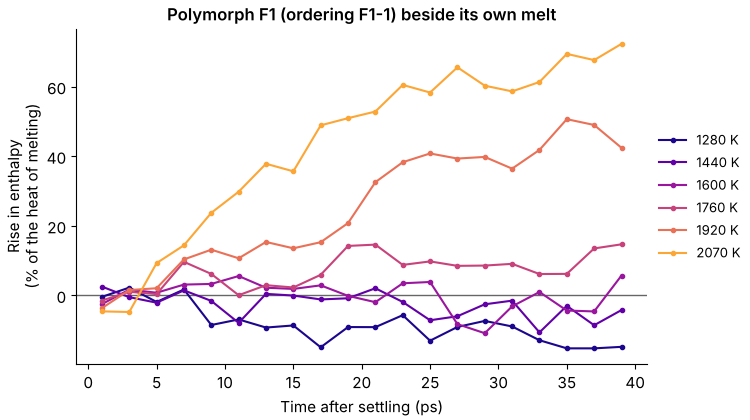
The enthalpy of a box of polymorph F1 (ordering F1-1) and its melt against time, at 6 temperatures, from each run's start and as a share of the heat of melting. A rising line is melting, and a falling one is growth or a relaxing melt. A level line is a slab that neither melts nor grows, or one that has already gone.

Beside its own melt it melted from 1760 K, and at 1600 K did not clearly melt in 40 ps. It was never seen to grow, so the melting point may be well below 1760 K, and below runs in which the slab stood. A complex crystal grows far more slowly than it melts, and a slab this thin can melt a little below the bulk. This is melting to a liquid of the same composition, and a real sample may first split into other compounds, which takes longer than any of these runs.

#### Runs at fixed temperatures

Independent runs began from the crystal at rest. Each settled for 10 ps and was measured for 20 ps at zero pressure, and then ran for 20 ps in its mean cell with a weak thermostat, so that the vibrations are undisturbed. The temperatures were chosen from the runs above. The enthalpy is measured from the crystal at rest, and errors are from five blocks.

| T set (K) | T found (K) | Enthalpy (meV/atom) | V (Å³/atom) | a (Å) | b (Å) | c (Å) | α (°) | β (°) | γ (°) |
| --- | --- | --- | --- | --- | --- | --- | --- | --- | --- |
| 300 | 297 | 77.7 ± 1.0 | 14.189 ± 0.012 | 8.025 ± 0.007 | 8.198 ± 0.002 | 10.602 ± 0.014 | 72.79 ± 0.05 | 84.65 ± 0.06 | 73.42 ± 0.07 |
| 625 | 633 | 167.7 ± 1.6 | 14.374 ± 0.014 | 8.089 ± 0.014 | 8.231 ± 0.008 | 10.594 ± 0.015 | 72.78 ± 0.06 | 84.58 ± 0.09 | 73.78 ± 0.13 |
| 950 | 946 | 253.7 ± 1.2 | 14.604 ± 0.026 | 8.066 ± 0.030 | 8.240 ± 0.005 | 10.814 ± 0.069 | 72.84 ± 0.08 | 83.65 ± 0.32 | 73.26 ± 0.25 |
| 1300 | 1307 | 356.7 ± 5.1 | 14.846 ± 0.038 | 8.189 ± 0.029 | 8.273 ± 0.005 | 10.767 ± 0.041 | 72.81 ± 0.13 | 83.75 ± 0.24 | 73.58 ± 0.07 |
| 1625 | 1624 | 462.3 ± 1.7 | 15.267 ± 0.021 | 8.520 ± 0.043 | 8.273 ± 0.012 | 10.498 ± 0.059 | 73.43 ± 0.21 | 84.17 ± 0.09 | 75.90 ± 0.53 |

A run that is still changing shows a drift. These are successive tenths of each measured stretch, as the enthalpy in meV per atom and V in Å³ per atom.

| Tenth | 300 K | 625 K | 950 K | 1300 K | 1625 K |
| --- | --- | --- | --- | --- | --- |
| 1 | 74.4, 14.163 | 166.9, 14.401 | 258.6, 14.555 | 371.1, 14.785 | 462.4, 15.122 |
| 2 | 75.2, 14.137 | 168.0, 14.342 | 255.4, 14.541 | 354.4, 14.856 | 472.7, 15.298 |
| 3 | 74.3, 14.206 | 172.2, 14.395 | 257.5, 14.558 | 364.1, 14.954 | 455.9, 15.239 |
| 4 | 77.5, 14.191 | 172.4, 14.429 | 253.0, 14.593 | 362.4, 14.966 | 457.2, 15.213 |
| 5 | 78.2, 14.165 | 171.6, 14.343 | 249.0, 14.534 | 333.3, 14.743 | 455.6, 15.196 |
| 6 | 79.4, 14.192 | 165.4, 14.319 | 251.6, 14.598 | 343.1, 14.708 | 469.1, 15.407 |
| 7 | 77.5, 14.188 | 166.0, 14.409 | 255.9, 14.637 | 348.2, 14.734 | 458.3, 15.466 |
| 8 | 81.9, 14.196 | 169.8, 14.307 | 251.7, 14.668 | 358.5, 14.960 | 466.1, 15.163 |
| 9 | 79.6, 14.219 | 163.3, 14.413 | 254.4, 14.700 | 370.2, 14.989 | 465.7, 15.231 |
| 10 | 79.3, 14.233 | 161.5, 14.378 | 249.9, 14.654 | 361.3, 14.768 | 459.8, 15.336 |

Straight lines were put through the runs at 300, 625, 950 and 1300 K. They take the two coldest runs, and further ones for as long as the framework stands, no element diffuses and the relaxed frame stays within 3 meV per atom of the coldest's (below). A line's slope is Σ (T − T̄) y / Σ (T − T̄)², where T is the temperature found and Σ (T − T̄)² = 559191 K². With y = ln V, the volume's expansion is 25.384/559191 = 45 ± 3 × 10⁻⁶/K. The same for a, b and c gives 18 ± 7, 9 ± 1 and 20 ± 10 × 10⁻⁶/K. With y the enthalpy in meV, the heat capacity is 154400/559191 = 0.2761 meV/K per atom, or 3.20 ± 0.06 k. The errors are from the blocks' errors, or from the points' scatter about the line where that is larger. These are means over that range with classical nuclei, and a classical harmonic crystal has exactly 3 k.

#### Whether it survives

The last frame of each run was relaxed at 0 K, cell and all. A crystal that only vibrated returns to its starting energy, one that gathered defects ends above it, and an end below it is a lower structure or distortion that this box can hold. The framework counts as standing if the order's mean over the atoms is over 0.2 and some element's is over 0.3.

| T (K) | Li order | O order | Rb order | Ag order | Sb order | Tl order | Mean order | Relaxed energy (meV/atom) | Relaxed V (Å³/atom) | Atoms off their sites |
| --- | --- | --- | --- | --- | --- | --- | --- | --- | --- | --- |
| 300 | 0.99 | 0.98 | 0.97 | 0.98 | 0.99 | 0.97 | 0.98 | 0.0 | 14.057 | 0 |
| 625 | 0.97 | 0.94 | 0.92 | 0.94 | 0.97 | 0.92 | 0.94 | 0.0 | 14.056 | 0 |
| 950 | 0.88 | 0.90 | 0.87 | 0.91 | 0.95 | 0.89 | 0.91 | 0.9 | 14.076 | 1 Li |
| 1300 | 0.89 | 0.80 | 0.75 | 0.83 | 0.89 | 0.81 | 0.82 | 2.0 | 14.073 | 1 Li |
| 1625 | 0.12 | 0.21 | 0.40 | 0.14 | 0.36 | 0.33 | 0.25 | 12.9 | 14.111 | 15 Li, 135 O, 20 Rb, 15 Ag, 36 Sb, 14 Tl |

The framework stood for 50 ps at 300, 625, 950, 1300 and 1625 K. Relaxed at 0 K, the last frame from 300 and 625 K returned to the starting structure. That from 1625 K ended 12.9 meV per atom above the starting structure, with 235 atoms more than 0.7 Å from any starting site of their element, and 950 and 1300 K gave a higher state too. At 1625 K a fifth or more of every element ended over 2 Å from its start, as when a layer or chain slides or a part of the box changes its form. No element's own diffusion was resolved while the framework stood.

#### Thermal motion

The atoms' paths were followed over the last 40 ps of each run.

The mean squared displacement of Li, in Å²:

| Time (ps) | 300 K | 625 K | 950 K | 1300 K | 1625 K |
| --- | --- | --- | --- | --- | --- |
| 0.05 | 0.056 | 0.123 | 0.199 | 0.301 | 0.485 |
| 0.10 | 0.052 | 0.117 | 0.187 | 0.276 | 0.605 |
| 0.15 | 0.062 | 0.130 | 0.210 | 0.318 | 0.787 |
| 0.25 | 0.058 | 0.131 | 0.223 | 0.352 | 1.022 |
| 0.45 | 0.062 | 0.143 | 0.253 | 0.381 | 1.398 |
| 0.75 | 0.058 | 0.133 | 0.243 | 0.382 | 1.791 |
| 1.35 | 0.059 | 0.135 | 0.262 | 0.424 | 2.492 |
| 2.30 | 0.057 | 0.129 | 0.247 | 0.425 | 3.552 |
| 4.00 | 0.057 | 0.132 | 0.280 | 0.464 | 5.247 |
| 6.00 | 0.056 | 0.124 | 0.331 | 0.444 | 7.072 |
| 8.00 | 0.058 | 0.138 | 0.329 | 0.390 | 8.644 |
| 10.00 | 0.062 | 0.145 | 0.303 | 0.390 | 10.336 |
| 12.00 | 0.060 | 0.132 | 0.363 | 0.430 | 11.590 |
| 14.00 | 0.059 | 0.135 | 0.363 | 0.485 | 12.447 |
| 16.00 | 0.061 | 0.129 | 0.322 | 0.376 | 12.849 |

The mean squared displacement of O, in Å²:

| Time (ps) | 300 K | 625 K | 950 K | 1300 K | 1625 K |
| --- | --- | --- | --- | --- | --- |
| 0.05 | 0.031 | 0.066 | 0.104 | 0.148 | 0.192 |
| 0.10 | 0.036 | 0.080 | 0.129 | 0.184 | 0.228 |
| 0.15 | 0.041 | 0.089 | 0.147 | 0.208 | 0.259 |
| 0.25 | 0.046 | 0.106 | 0.178 | 0.254 | 0.311 |
| 0.45 | 0.046 | 0.109 | 0.196 | 0.276 | 0.348 |
| 0.75 | 0.041 | 0.101 | 0.190 | 0.280 | 0.374 |
| 1.35 | 0.043 | 0.103 | 0.198 | 0.308 | 0.455 |
| 2.30 | 0.042 | 0.096 | 0.165 | 0.272 | 0.560 |
| 4.00 | 0.041 | 0.095 | 0.180 | 0.286 | 0.698 |
| 6.00 | 0.042 | 0.097 | 0.186 | 0.276 | 0.805 |
| 8.00 | 0.042 | 0.100 | 0.187 | 0.258 | 0.763 |
| 10.00 | 0.039 | 0.102 | 0.184 | 0.279 | 0.895 |
| 12.00 | 0.042 | 0.100 | 0.201 | 0.302 | 1.043 |
| 14.00 | 0.041 | 0.102 | 0.202 | 0.252 | 1.036 |
| 16.00 | 0.045 | 0.106 | 0.201 | 0.279 | 0.870 |

The mean squared displacement of Rb, in Å²:

| Time (ps) | 300 K | 625 K | 950 K | 1300 K | 1625 K |
| --- | --- | --- | --- | --- | --- |
| 0.05 | 0.021 | 0.043 | 0.066 | 0.091 | 0.115 |
| 0.10 | 0.067 | 0.139 | 0.212 | 0.293 | 0.377 |
| 0.15 | 0.105 | 0.221 | 0.345 | 0.483 | 0.638 |
| 0.25 | 0.107 | 0.237 | 0.394 | 0.593 | 0.879 |
| 0.45 | 0.094 | 0.213 | 0.365 | 0.606 | 1.054 |
| 0.75 | 0.090 | 0.204 | 0.371 | 0.655 | 1.344 |
| 1.35 | 0.093 | 0.195 | 0.305 | 0.578 | 1.731 |
| 2.30 | 0.086 | 0.179 | 0.293 | 0.629 | 2.208 |
| 4.00 | 0.075 | 0.182 | 0.334 | 0.651 | 2.816 |
| 6.00 | 0.082 | 0.197 | 0.331 | 0.636 | 3.548 |
| 8.00 | 0.082 | 0.200 | 0.324 | 0.680 | 4.502 |
| 10.00 | 0.091 | 0.189 | 0.324 | 0.617 | 5.299 |
| 12.00 | 0.085 | 0.182 | 0.319 | 0.630 | 6.147 |
| 14.00 | 0.088 | 0.166 | 0.340 | 0.681 | 6.797 |
| 16.00 | 0.082 | 0.172 | 0.303 | 0.554 | 7.582 |

The mean squared displacement of Ag, in Å²:

| Time (ps) | 300 K | 625 K | 950 K | 1300 K | 1625 K |
| --- | --- | --- | --- | --- | --- |
| 0.05 | 0.016 | 0.034 | 0.053 | 0.073 | 0.092 |
| 0.10 | 0.053 | 0.119 | 0.187 | 0.258 | 0.318 |
| 0.15 | 0.095 | 0.217 | 0.347 | 0.487 | 0.604 |
| 0.25 | 0.131 | 0.328 | 0.563 | 0.847 | 1.155 |
| 0.45 | 0.076 | 0.209 | 0.425 | 0.868 | 1.821 |
| 0.75 | 0.091 | 0.232 | 0.406 | 0.825 | 2.404 |
| 1.35 | 0.093 | 0.197 | 0.353 | 0.796 | 3.281 |
| 2.30 | 0.072 | 0.198 | 0.389 | 0.848 | 4.545 |
| 4.00 | 0.083 | 0.234 | 0.405 | 0.967 | 6.800 |
| 6.00 | 0.089 | 0.213 | 0.423 | 1.008 | 8.791 |
| 8.00 | 0.091 | 0.215 | 0.395 | 1.027 | 10.625 |
| 10.00 | 0.082 | 0.199 | 0.416 | 1.180 | 12.353 |
| 12.00 | 0.090 | 0.220 | 0.422 | 1.188 | 14.867 |
| 14.00 | 0.092 | 0.227 | 0.425 | 1.327 | 16.311 |
| 16.00 | 0.094 | 0.201 | 0.380 | 1.520 | 18.657 |

The mean squared displacement of Sb, in Å²:

| Time (ps) | 300 K | 625 K | 950 K | 1300 K | 1625 K |
| --- | --- | --- | --- | --- | --- |
| 0.05 | 0.010 | 0.021 | 0.033 | 0.046 | 0.059 |
| 0.10 | 0.020 | 0.043 | 0.070 | 0.097 | 0.127 |
| 0.15 | 0.025 | 0.053 | 0.088 | 0.122 | 0.162 |
| 0.25 | 0.024 | 0.053 | 0.091 | 0.128 | 0.173 |
| 0.45 | 0.025 | 0.057 | 0.108 | 0.149 | 0.208 |
| 0.75 | 0.021 | 0.052 | 0.107 | 0.154 | 0.226 |
| 1.35 | 0.023 | 0.056 | 0.118 | 0.183 | 0.298 |
| 2.30 | 0.023 | 0.049 | 0.086 | 0.148 | 0.389 |
| 4.00 | 0.022 | 0.047 | 0.097 | 0.164 | 0.495 |
| 6.00 | 0.023 | 0.048 | 0.102 | 0.151 | 0.570 |
| 8.00 | 0.024 | 0.053 | 0.103 | 0.142 | 0.513 |
| 10.00 | 0.021 | 0.053 | 0.098 | 0.146 | 0.616 |
| 12.00 | 0.024 | 0.052 | 0.115 | 0.171 | 0.769 |
| 14.00 | 0.022 | 0.056 | 0.121 | 0.133 | 0.719 |
| 16.00 | 0.026 | 0.058 | 0.110 | 0.158 | 0.535 |

The mean squared displacement of Tl, in Å²:

| Time (ps) | 300 K | 625 K | 950 K | 1300 K | 1625 K |
| --- | --- | --- | --- | --- | --- |
| 0.05 | 0.009 | 0.019 | 0.029 | 0.042 | 0.052 |
| 0.10 | 0.033 | 0.068 | 0.108 | 0.155 | 0.187 |
| 0.15 | 0.066 | 0.138 | 0.219 | 0.314 | 0.375 |
| 0.25 | 0.134 | 0.278 | 0.453 | 0.656 | 0.784 |
| 0.45 | 0.169 | 0.363 | 0.645 | 0.969 | 1.290 |
| 0.75 | 0.103 | 0.249 | 0.483 | 0.791 | 1.557 |
| 1.35 | 0.113 | 0.222 | 0.370 | 0.591 | 2.066 |
| 2.30 | 0.108 | 0.213 | 0.391 | 0.668 | 2.779 |
| 4.00 | 0.101 | 0.242 | 0.463 | 0.713 | 3.659 |
| 6.00 | 0.110 | 0.255 | 0.472 | 0.691 | 4.557 |
| 8.00 | 0.105 | 0.234 | 0.435 | 0.731 | 5.540 |
| 10.00 | 0.109 | 0.233 | 0.453 | 0.691 | 6.617 |
| 12.00 | 0.119 | 0.240 | 0.487 | 0.692 | 7.218 |
| 14.00 | 0.125 | 0.232 | 0.452 | 0.691 | 8.000 |
| 16.00 | 0.115 | 0.231 | 0.442 | 0.644 | 8.890 |

U is the variance of an atom's position along one direction, for the atoms that kept to one site, with their mean position over each picosecond within 1 Å of it, and B = 8π²U is the thermal factor that diffraction would measure. Their errors are from the scatter among copies of one site, and from how far the run was off its temperature, and are doubled, since the copies don't move independently. The counts and the furthest move compare an atom's mean position in the last picosecond with that in the first, so they leave out vibration and fast turning. D is a sixth of the slope of the mean squared displacement, between a tenth and four tenths of the run. It is resolved if it's over three times its error, from resampling the atoms, and ten atoms went beyond 2 Å, or if it's over twice its error and five went beyond 6 Å. The element then diffuses if two went beyond 6 Å, and otherwise D is an upper limit. Short of that, it changes place if any atom went beyond 2 Å, and strays if over a quarter of its atoms didn't keep to one site. Otherwise it vibrates, off its site if half its atoms ended over 0.5 Å from any. The box counts as shifted if a fifth of every element went beyond 2 Å, or lay off its sites once relaxed (half, if that changed the energy by over 1.5 meV per atom). U and B are then upper limits, and only an element that went half as far again as any other gets a D.

| T (K) | Element | Atoms | Kept one site | Median from a site (Å) | U (Å²) | B (Å²) | Over 2 Å | Over 6 Å | Furthest (Å) | D (cm²/s) | Verdict |
| --- | --- | --- | --- | --- | --- | --- | --- | --- | --- | --- | --- |
| 300 | Li | 16 | 16 | 0.03 | 0.0097 ± 0.0003 | 0.77 ± 0.02 | 0 | 0 | 0.1 | not resolved | vibrates |
| 300 | O | 216 | 216 | 0.03 | 0.0070 ± 0.0001 | 0.55 ± 0.01 | 0 | 0 | 0.1 | not resolved | vibrates |
| 300 | Rb | 24 | 24 | 0.03 | 0.0139 ± 0.0006 | 1.10 ± 0.05 | 0 | 0 | 0.1 | not resolved | vibrates |
| 300 | Ag | 16 | 16 | 0.03 | 0.0142 ± 0.0008 | 1.12 ± 0.06 | 0 | 0 | 0.1 | not resolved | vibrates |
| 300 | Sb | 72 | 72 | 0.02 | 0.0038 ± 0.0001 | 0.30 ± 0.01 | 0 | 0 | 0.0 | not resolved | vibrates |
| 300 | Tl | 16 | 16 | 0.07 | 0.0181 ± 0.0013 | 1.43 ± 0.10 | 0 | 0 | 0.1 | not resolved | vibrates |
| 625 | Li | 16 | 16 | 0.05 | 0.0222 ± 0.0008 | 1.75 ± 0.06 | 0 | 0 | 0.1 | not resolved | vibrates |
| 625 | O | 216 | 216 | 0.06 | 0.0166 ± 0.0005 | 1.31 ± 0.04 | 0 | 0 | 0.2 | not resolved | vibrates |
| 625 | Rb | 24 | 24 | 0.09 | 0.0311 ± 0.0016 | 2.46 ± 0.13 | 0 | 0 | 0.1 | not resolved | vibrates |
| 625 | Ag | 16 | 16 | 0.08 | 0.0363 ± 0.0039 | 2.87 ± 0.31 | 0 | 0 | 0.2 | not resolved | vibrates |
| 625 | Sb | 72 | 72 | 0.04 | 0.0088 ± 0.0003 | 0.69 ± 0.02 | 0 | 0 | 0.1 | not resolved | vibrates |
| 625 | Tl | 16 | 16 | 0.15 | 0.0408 ± 0.0040 | 3.22 ± 0.31 | 0 | 0 | 0.4 | not resolved | vibrates |
| 950 | Li | 16 | 15 | 0.10 | 0.0388 ± 0.0009 | 3.06 ± 0.07 | 1 | 0 | 2.8 | not resolved | changes place |
| 950 | O | 216 | 216 | 0.08 | 0.0308 ± 0.0003 | 2.43 ± 0.03 | 0 | 0 | 0.4 | not resolved | vibrates |
| 950 | Rb | 24 | 24 | 0.09 | 0.0542 ± 0.0028 | 4.28 ± 0.22 | 0 | 0 | 0.2 | not resolved | vibrates |
| 950 | Ag | 16 | 16 | 0.08 | 0.0662 ± 0.0048 | 5.23 ± 0.38 | 0 | 0 | 0.3 | not resolved | vibrates |
| 950 | Sb | 72 | 72 | 0.05 | 0.0171 ± 0.0003 | 1.35 ± 0.02 | 0 | 0 | 0.2 | not resolved | vibrates |
| 950 | Tl | 16 | 16 | 0.15 | 0.0738 ± 0.0058 | 5.83 ± 0.46 | 0 | 0 | 0.6 | not resolved | vibrates |
| 1300 | Li | 16 | 14 | 0.10 | 0.0594 ± 0.0017 | 4.69 ± 0.13 | 1 | 0 | 2.5 | not resolved | changes place |
| 1300 | O | 216 | 214 | 0.15 | 0.0470 ± 0.0006 | 3.71 ± 0.05 | 0 | 0 | 1.0 | not resolved | vibrates |
| 1300 | Rb | 24 | 14 | 0.25 | 0.0903 ± 0.0059 | 7.13 ± 0.46 | 0 | 0 | 1.0 | not resolved | strays |
| 1300 | Ag | 16 | 10 | 0.26 | 0.1204 ± 0.0100 | 9.51 ± 0.79 | 2 | 0 | 3.6 | not resolved | changes place |
| 1300 | Sb | 72 | 72 | 0.08 | 0.0262 ± 0.0004 | 2.07 ± 0.03 | 0 | 0 | 0.2 | not resolved | vibrates |
| 1300 | Tl | 16 | 11 | 0.40 | 0.1105 ± 0.0079 | 8.73 ± 0.62 | 0 | 0 | 1.1 | not resolved | strays |
| 1625 | Li | 16 | 0 | 3.04 | none | none | 14 | 5 | 9.2 | not given | box shifted |
| 1625 | O | 216 | 37 | 0.86 | at most 0.0964 | at most 7.61 | 108 | 0 | 3.4 | not given | box shifted |
| 1625 | Rb | 24 | 0 | 2.46 | none | none | 16 | 3 | 8.5 | not given | box shifted |
| 1625 | Ag | 16 | 0 | 3.39 | none | none | 15 | 5 | 9.4 | not given | box shifted |
| 1625 | Sb | 72 | 24 | 0.73 | at most 0.0601 | at most 4.75 | 36 | 0 | 3.2 | not given | box shifted |
| 1625 | Tl | 16 | 0 | 2.34 | none | none | 7 | 2 | 7.0 | not given | box shifted |

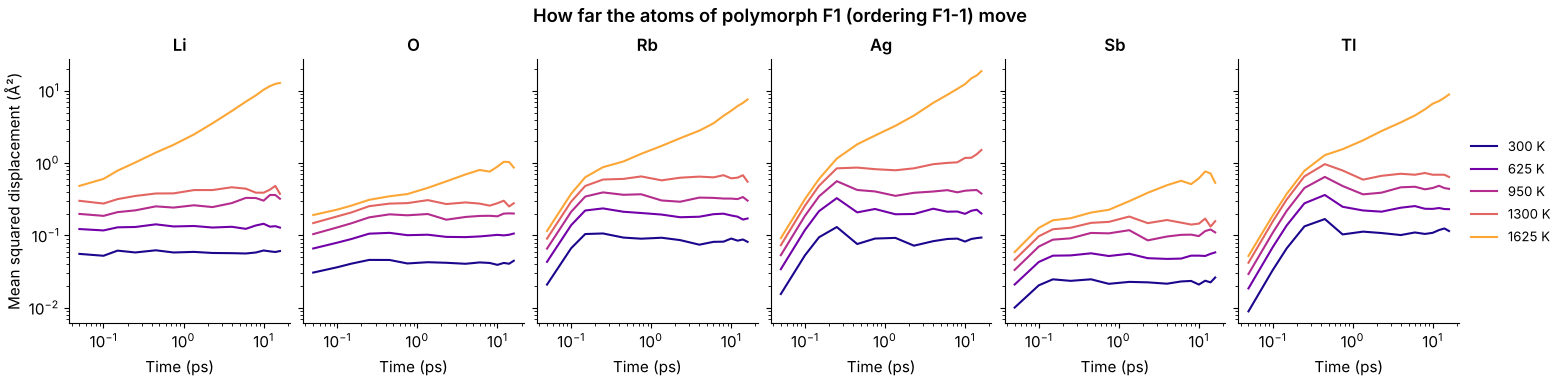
Each element's mean squared displacement against time in polymorph F1 (ordering F1-1), with no defects put in. A level line is bounded motion, such as vibration or a group's turning, and one that keeps rising is hopping, diffusion or the sliding of layers or chains.

#### Radial distributions

g(r) is the density of one element's atoms at a distance r from another's, over their mean density. It was gathered in the mean cell in steps of 0.05 Å, and is printed in steps of 0.1 Å from the first that isn't empty.

At 300 K:

| r (Å) | Li–Li | Li–O | Li–Rb | Li–Ag | Li–Sb | Li–Tl | O–O | O–Rb | O–Ag | O–Sb | O–Tl | Rb–Rb | Rb–Ag | Rb–Sb | Rb–Tl | Ag–Ag | Ag–Sb | Ag–Tl | Sb–Sb | Sb–Tl | Tl–Tl |
| --- | --- | --- | --- | --- | --- | --- | --- | --- | --- | --- | --- | --- | --- | --- | --- | --- | --- | --- | --- | --- | --- |
| 1.65 | 0 | 0.08 | 0 | 0 | 0 | 0 | 0 | 0 | 0 | 0 | 0 | 0 | 0 | 0 | 0 | 0 | 0 | 0 | 0 | 0 | 0 |
| 1.75 | 0 | 2.05 | 0 | 0 | 0 | 0 | 0 | 0 | 0 | 0 | 0 | 0 | 0 | 0 | 0 | 0 | 0 | 0 | 0 | 0 | 0 |
| 1.85 | 0 | 6.60 | 0 | 0 | 0 | 0 | 0 | 0 | 0 | 1.07 | 0 | 0 | 0 | 0 | 0 | 0 | 0 | 0 | 0 | 0 | 0 |
| 1.95 | 0 | 5.73 | 0 | 0 | 0 | 0 | 0 | 0 | 0 | 15.58 | 0 | 0 | 0 | 0 | 0 | 0 | 0 | 0 | 0 | 0 | 0 |
| 2.05 | 0 | 3.35 | 0 | 0 | 0 | 0 | 0 | 0 | 0 | 11.15 | 0 | 0 | 0 | 0 | 0 | 0 | 0 | 0 | 0 | 0 | 0 |
| 2.15 | 0 | 1.55 | 0 | 0 | 0 | 0 | 0 | 0 | 0.09 | 0.66 | 0 | 0 | 0 | 0 | 0 | 0 | 0 | 0 | 0 | 0 | 0 |
| 2.25 | 0 | 0.47 | 0 | 0 | 0 | 0 | 0 | 0 | 1.28 | 0.01 | 0 | 0 | 0 | 0 | 0 | 0 | 0 | 0 | 0 | 0 | 0 |
| 2.35 | 0 | 0.12 | 0 | 0 | 0 | 0 | 0 | 0 | 3.49 | 0 | 0.03 | 0 | 0 | 0 | 0 | 0 | 0 | 0 | 0 | 0 | 0 |
| 2.45 | 0 | 0.03 | 0 | 0 | 0 | 0 | 0.04 | 0 | 4.08 | 0 | 0.42 | 0 | 0 | 0 | 0 | 0 | 0 | 0 | 0 | 0 | 0 |
| 2.55 | 0 | 0 | 0 | 0 | 0 | 0 | 1.05 | 0.15 | 2.53 | 0 | 1.52 | 0 | 0 | 0 | 0 | 0 | 0 | 0 | 0 | 0 | 0 |
| 2.65 | 0 | 0 | 0 | 0 | 0.36 | 0 | 3.64 | 1.07 | 1.00 | 0 | 2.89 | 0 | 0 | 0 | 0 | 0 | 0 | 0.18 | 0 | 0 | 0 |
| 2.75 | 0 | 0 | 0 | 0 | 3.99 | 0 | 4.08 | 3.05 | 0.48 | 0 | 3.24 | 0 | 0 | 0 | 0 | 1.25 | 0 | 1.46 | 0 | 0 | 0 |
| 2.85 | 0.08 | 0 | 0.03 | 0 | 11.12 | 0.08 | 3.60 | 4.25 | 0.35 | 0 | 2.92 | 0 | 0 | 0 | 0 | 4.74 | 0 | 4.13 | 0.04 | 0 | 0 |
| 2.95 | 1.38 | 0.02 | 0 | 0 | 8.47 | 0.07 | 3.07 | 3.46 | 0.23 | 0 | 1.84 | 0 | 0 | 0 | 0 | 7.58 | 0 | 4.72 | 3.91 | 0 | 0 |
| 3.05 | 1.70 | 0.10 | 0.14 | 0 | 2.71 | 1.02 | 2.24 | 2.60 | 0.21 | 0 | 1.14 | 0.09 | 0 | 0 | 0 | 6.97 | 0 | 2.53 | 7.75 | 0 | 0 |
| 3.15 | 4.84 | 0.58 | 0.32 | 0 | 0.37 | 1.79 | 0.97 | 1.67 | 0.23 | 0 | 0.83 | 0.28 | 0 | 0 | 0.02 | 4.09 | 0 | 1.25 | 0.66 | 0 | 0 |
| 3.25 | 7.22 | 1.25 | 1.02 | 0 | 0.03 | 2.04 | 0.38 | 1.05 | 0.25 | 0.01 | 0.80 | 0.69 | 0 | 0 | 0.28 | 2.18 | 0.01 | 0.33 | 0 | 0 | 0 |
| 3.35 | 5.16 | 1.55 | 1.62 | 0 | 0 | 3.25 | 0.35 | 0.82 | 0.41 | 0.10 | 0.91 | 1.46 | 0.04 | 0.03 | 1.26 | 0.62 | 0.04 | 0.06 | 0 | 0.06 | 0 |
| 3.45 | 2.63 | 1.24 | 2.45 | 0 | 0 | 2.08 | 0.37 | 0.56 | 0.58 | 0.76 | 1.05 | 2.18 | 0.02 | 0.47 | 2.45 | 0.32 | 0.41 | 0.03 | 0 | 0.83 | 0 |
| 3.55 | 0.66 | 0.95 | 2.33 | 0 | 0 | 2.12 | 0.34 | 0.58 | 0.89 | 2.05 | 1.19 | 2.33 | 0.07 | 2.30 | 3.02 | 0 | 1.59 | 0.23 | 0 | 2.41 | 0 |
| 3.65 | 0.24 | 1.30 | 2.53 | 0 | 0 | 2.46 | 0.30 | 0.59 | 1.35 | 2.08 | 1.16 | 1.21 | 0.58 | 4.33 | 2.80 | 0.05 | 3.61 | 0.71 | 0.13 | 4.26 | 0 |
| 3.75 | 0.05 | 1.36 | 1.46 | 0 | 0 | 1.90 | 0.27 | 0.56 | 1.70 | 0.74 | 1.22 | 0.82 | 1.64 | 4.45 | 2.18 | 0 | 6.19 | 2.05 | 2.88 | 4.96 | 0 |
| 3.85 | 0 | 1.07 | 1.13 | 0 | 0 | 1.91 | 0.57 | 0.48 | 2.04 | 0.18 | 1.07 | 0.90 | 2.84 | 3.61 | 1.59 | 0 | 6.21 | 3.52 | 4.03 | 4.71 | 0 |
| 3.95 | 0 | 0.80 | 0.62 | 0 | 0 | 1.06 | 1.17 | 0.45 | 2.11 | 0.53 | 0.84 | 1.45 | 3.11 | 2.64 | 2.40 | 0 | 4.74 | 4.29 | 0.70 | 3.61 | 0.08 |
| 4.05 | 0 | 0.61 | 1.25 | 0 | 0 | 0.48 | 0.90 | 0.50 | 1.80 | 1.13 | 0.73 | 1.67 | 2.88 | 1.77 | 3.68 | 0 | 3.47 | 3.28 | 0.01 | 2.06 | 0.12 |
| 4.15 | 0 | 0.47 | 2.49 | 0 | 0 | 0.20 | 0.30 | 0.52 | 1.28 | 1.23 | 0.50 | 1.76 | 1.92 | 1.27 | 3.63 | 0 | 2.12 | 2.88 | 0 | 1.59 | 0.74 |
| 4.25 | 0 | 0.58 | 3.07 | 0.04 | 0 | 0.02 | 0.27 | 0.52 | 0.88 | 1.10 | 0.54 | 0.80 | 1.25 | 0.85 | 2.57 | 0 | 1.12 | 2.37 | 0 | 1.39 | 1.09 |
| 4.35 | 0 | 1.26 | 3.76 | 0.18 | 0 | 0 | 0.43 | 0.57 | 0.57 | 1.19 | 0.70 | 0.33 | 1.01 | 0.95 | 1.39 | 0 | 0.41 | 1.48 | 0 | 1.52 | 2.51 |
| 4.45 | 0 | 2.50 | 4.53 | 0.40 | 0 | 0 | 0.62 | 0.63 | 0.45 | 1.34 | 0.85 | 0.06 | 0.76 | 1.44 | 0.55 | 0 | 0.12 | 1.23 | 0 | 1.18 | 2.86 |
| 4.55 | 0 | 3.12 | 4.53 | 1.06 | 0 | 0 | 0.73 | 0.92 | 0.57 | 1.33 | 0.94 | 0.01 | 1.07 | 1.66 | 0.13 | 0 | 0.04 | 0.74 | 0 | 0.63 | 2.33 |
| 4.65 | 0 | 2.47 | 3.77 | 1.61 | 0 | 0.07 | 0.77 | 1.39 | 1.08 | 1.63 | 0.78 | 0 | 1.34 | 1.91 | 0.04 | 0 | 0.01 | 0.24 | 0.11 | 0.23 | 1.85 |
| 4.75 | 0 | 1.43 | 2.70 | 1.80 | 0.03 | 0.44 | 0.78 | 1.42 | 1.55 | 1.78 | 0.82 | 0 | 1.44 | 1.78 | 0 | 0 | 0 | 0.03 | 1.66 | 0.07 | 0.71 |
| 4.85 | 0 | 0.76 | 1.56 | 1.61 | 0.28 | 0.65 | 1.19 | 1.23 | 1.92 | 0.73 | 1.00 | 0 | 1.33 | 1.59 | 0 | 0 | 0 | 0.03 | 4.48 | 0.07 | 0.35 |
| 4.95 | 0 | 0.43 | 0.83 | 2.23 | 1.19 | 1.22 | 1.72 | 1.19 | 1.70 | 0.36 | 1.15 | 0 | 1.05 | 1.33 | 0 | 0 | 0 | 0.13 | 2.90 | 0.18 | 0.05 |
| 5.05 | 0 | 0.36 | 0.52 | 2.19 | 2.89 | 1.08 | 1.88 | 1.55 | 1.33 | 0.48 | 1.29 | 0 | 0.62 | 1.07 | 0 | 0 | 0 | 0.15 | 0.37 | 0.42 | 0.03 |
| 5.15 | 0 | 0.45 | 0.08 | 2.42 | 3.59 | 0.90 | 1.64 | 1.84 | 0.99 | 0.55 | 1.43 | 0 | 0.16 | 0.69 | 0 | 0 | 0 | 0.40 | 0.01 | 0.65 | 0 |
| 5.25 | 0 | 0.52 | 0.03 | 2.07 | 2.90 | 0.43 | 1.32 | 1.83 | 0.77 | 0.49 | 1.48 | 0.03 | 0.08 | 0.48 | 0 | 0 | 0.08 | 0.68 | 0 | 0.93 | 0 |
| 5.35 | 0 | 0.51 | 0 | 1.66 | 2.19 | 0.22 | 1.09 | 1.73 | 0.73 | 0.30 | 1.58 | 0.04 | 0.05 | 0.34 | 0 | 0 | 0.36 | 0.88 | 0 | 1.10 | 0 |
| 5.45 | 0.04 | 0.40 | 0 | 1.42 | 1.81 | 0.04 | 0.96 | 1.69 | 0.86 | 0.12 | 1.51 | 0.09 | 0.13 | 0.32 | 0 | 0 | 0.95 | 0.86 | 0 | 1.23 | 0 |
| 5.55 | 0.78 | 0.25 | 0 | 1.29 | 1.02 | 0.31 | 0.86 | 1.53 | 0.98 | 0.05 | 1.53 | 0.34 | 0.30 | 0.34 | 0 | 0 | 1.73 | 0.72 | 0 | 1.30 | 0 |
| 5.65 | 1.85 | 0.15 | 0.03 | 1.29 | 0.39 | 1.10 | 0.93 | 1.33 | 1.03 | 0.32 | 1.41 | 0.50 | 0.74 | 0.39 | 0.03 | 0 | 2.04 | 0.61 | 0 | 1.15 | 0 |
| 5.75 | 2.55 | 0.16 | 0.08 | 1.11 | 0.15 | 1.55 | 0.93 | 1.12 | 0.92 | 0.90 | 1.21 | 0.75 | 1.14 | 0.51 | 0.06 | 0 | 2.10 | 0.82 | 0.03 | 0.99 | 0.02 |
| 5.85 | 1.75 | 0.26 | 0.33 | 1.01 | 0.18 | 2.10 | 0.94 | 0.93 | 0.90 | 0.94 | 1.21 | 0.97 | 1.75 | 0.66 | 0.21 | 0 | 1.70 | 0.63 | 0.23 | 0.94 | 0.02 |
| 5.95 | 0.66 | 0.45 | 0.78 | 0.97 | 0.71 | 1.39 | 1.01 | 0.74 | 0.84 | 1.18 | 1.08 | 0.78 | 2.15 | 0.66 | 0.61 | 0 | 1.34 | 0.66 | 1.14 | 0.76 | 0.14 |

At 625 K:

| r (Å) | Li–Li | Li–O | Li–Rb | Li–Ag | Li–Sb | Li–Tl | O–O | O–Rb | O–Ag | O–Sb | O–Tl | Rb–Rb | Rb–Ag | Rb–Sb | Rb–Tl | Ag–Ag | Ag–Sb | Ag–Tl | Sb–Sb | Sb–Tl | Tl–Tl |
| --- | --- | --- | --- | --- | --- | --- | --- | --- | --- | --- | --- | --- | --- | --- | --- | --- | --- | --- | --- | --- | --- |
| 1.55 | 0 | 0.02 | 0 | 0 | 0 | 0 | 0 | 0 | 0 | 0 | 0 | 0 | 0 | 0 | 0 | 0 | 0 | 0 | 0 | 0 | 0 |
| 1.65 | 0 | 0.56 | 0 | 0 | 0 | 0 | 0 | 0 | 0 | 0 | 0 | 0 | 0 | 0 | 0 | 0 | 0 | 0 | 0 | 0 | 0 |
| 1.75 | 0 | 2.61 | 0 | 0 | 0 | 0 | 0 | 0 | 0 | 0.01 | 0 | 0 | 0 | 0 | 0 | 0 | 0 | 0 | 0 | 0 | 0 |
| 1.85 | 0 | 5.58 | 0 | 0 | 0 | 0 | 0 | 0 | 0 | 2.10 | 0 | 0 | 0 | 0 | 0 | 0 | 0 | 0 | 0 | 0 | 0 |
| 1.95 | 0 | 5.12 | 0 | 0 | 0 | 0 | 0 | 0 | 0 | 13.65 | 0 | 0 | 0 | 0 | 0 | 0 | 0 | 0 | 0 | 0 | 0 |
| 2.05 | 0 | 3.32 | 0 | 0 | 0 | 0 | 0 | 0 | 0.07 | 10.74 | 0 | 0 | 0 | 0 | 0 | 0 | 0 | 0 | 0 | 0 | 0 |
| 2.15 | 0 | 1.72 | 0 | 0 | 0 | 0 | 0 | 0 | 0.40 | 2.01 | 0 | 0 | 0 | 0 | 0 | 0 | 0 | 0 | 0 | 0 | 0 |
| 2.25 | 0 | 0.74 | 0 | 0 | 0 | 0 | 0 | 0 | 1.54 | 0.16 | 0 | 0 | 0 | 0 | 0 | 0 | 0 | 0 | 0 | 0 | 0 |
| 2.35 | 0 | 0.33 | 0 | 0 | 0 | 0 | 0.01 | 0 | 2.76 | 0.01 | 0.22 | 0 | 0 | 0 | 0 | 0 | 0 | 0 | 0 | 0 | 0 |
| 2.45 | 0 | 0.08 | 0 | 0 | 0 | 0 | 0.21 | 0.07 | 3.02 | 0 | 0.82 | 0 | 0 | 0 | 0 | 0 | 0 | 0 | 0 | 0 | 0 |
| 2.55 | 0 | 0.02 | 0 | 0 | 0.11 | 0 | 1.40 | 0.48 | 2.16 | 0 | 1.75 | 0 | 0 | 0 | 0 | 0.29 | 0 | 0.15 | 0 | 0 | 0 |
| 2.65 | 0 | 0.01 | 0 | 0 | 1.30 | 0.14 | 3.23 | 1.51 | 1.47 | 0 | 2.31 | 0 | 0 | 0 | 0 | 1.00 | 0 | 0.36 | 0 | 0 | 0 |
| 2.75 | 0.25 | 0 | 0 | 0 | 4.92 | 0.43 | 3.82 | 2.75 | 1.04 | 0 | 2.62 | 0 | 0 | 0 | 0 | 3.48 | 0 | 2.13 | 0 | 0 | 0 |
| 2.85 | 0.23 | 0.01 | 0.03 | 0 | 8.01 | 0.47 | 3.52 | 3.24 | 0.64 | 0 | 2.25 | 0 | 0 | 0 | 0 | 4.91 | 0 | 2.30 | 0.27 | 0 | 0 |
| 2.95 | 1.32 | 0.09 | 0.07 | 0 | 7.43 | 0.66 | 3.05 | 3.08 | 0.41 | 0 | 1.90 | 0.03 | 0 | 0 | 0 | 5.03 | 0 | 3.29 | 3.65 | 0 | 0 |
| 3.05 | 2.42 | 0.27 | 0.39 | 0 | 3.98 | 1.34 | 2.14 | 2.46 | 0.36 | 0 | 1.40 | 0.22 | 0 | 0 | 0.07 | 4.43 | 0 | 2.56 | 6.67 | 0 | 0 |
| 3.15 | 2.91 | 0.62 | 0.58 | 0 | 1.18 | 1.65 | 1.18 | 1.75 | 0.34 | 0 | 1.36 | 0.63 | 0 | 0 | 0.34 | 3.75 | 0.01 | 1.56 | 1.75 | 0.01 | 0 |
| 3.25 | 4.26 | 1.12 | 0.81 | 0 | 0.22 | 1.94 | 0.56 | 1.29 | 0.36 | 0.04 | 1.14 | 0.92 | 0.02 | 0.02 | 0.91 | 2.01 | 0.07 | 0.79 | 0.11 | 0.05 | 0 |
| 3.35 | 5.23 | 1.25 | 1.60 | 0 | 0.08 | 2.06 | 0.36 | 0.99 | 0.52 | 0.24 | 1.06 | 1.47 | 0.08 | 0.26 | 1.39 | 1.55 | 0.43 | 0.60 | 0 | 0.39 | 0 |
| 3.45 | 3.24 | 1.23 | 1.62 | 0 | 0 | 2.66 | 0.32 | 0.82 | 0.70 | 0.88 | 1.05 | 1.49 | 0.29 | 0.89 | 2.22 | 0.71 | 1.02 | 0.59 | 0 | 1.46 | 0 |
| 3.55 | 2.05 | 1.20 | 1.87 | 0 | 0.01 | 1.89 | 0.33 | 0.73 | 0.95 | 1.64 | 1.08 | 1.52 | 0.34 | 2.11 | 2.49 | 0.36 | 2.40 | 0.77 | 0 | 2.22 | 0 |
| 3.65 | 0.97 | 1.27 | 1.74 | 0 | 0 | 1.99 | 0.30 | 0.63 | 1.29 | 1.72 | 1.04 | 1.36 | 1.01 | 3.32 | 2.55 | 0.29 | 3.42 | 1.40 | 0.32 | 3.73 | 0 |
| 3.75 | 0.37 | 1.16 | 1.48 | 0 | 0 | 1.87 | 0.32 | 0.57 | 1.52 | 1.03 | 0.96 | 1.14 | 1.68 | 3.88 | 2.41 | 0.23 | 4.54 | 2.17 | 2.39 | 4.10 | 0.05 |
| 3.85 | 0.30 | 1.00 | 1.33 | 0 | 0 | 1.22 | 0.64 | 0.47 | 1.65 | 0.45 | 0.92 | 1.20 | 2.20 | 3.57 | 2.19 | 0 | 4.81 | 2.80 | 3.66 | 3.80 | 0.30 |
| 3.95 | 0 | 0.79 | 1.43 | 0 | 0 | 1.24 | 1.05 | 0.51 | 1.64 | 0.53 | 0.83 | 1.34 | 2.67 | 2.73 | 2.67 | 0.04 | 4.26 | 3.13 | 1.30 | 3.25 | 0.45 |
| 4.05 | 0 | 0.58 | 2.10 | 0 | 0 | 0.75 | 0.90 | 0.47 | 1.61 | 0.89 | 0.76 | 1.48 | 2.12 | 1.87 | 2.76 | 0.04 | 3.55 | 3.00 | 0.12 | 2.71 | 0.62 |
| 4.15 | 0 | 0.58 | 2.81 | 0 | 0 | 0.34 | 0.47 | 0.48 | 1.20 | 1.17 | 0.68 | 1.25 | 2.16 | 1.48 | 2.43 | 0 | 2.43 | 2.95 | 0 | 2.16 | 0.74 |
| 4.25 | 0 | 0.84 | 3.10 | 0.05 | 0 | 0.23 | 0.33 | 0.48 | 1.00 | 1.21 | 0.67 | 1.03 | 1.91 | 1.29 | 2.04 | 0 | 1.47 | 2.46 | 0 | 1.60 | 1.52 |
| 4.35 | 0 | 1.57 | 3.79 | 0.34 | 0 | 0.09 | 0.41 | 0.55 | 0.82 | 1.28 | 0.67 | 0.59 | 1.49 | 1.29 | 1.92 | 0 | 0.88 | 1.55 | 0 | 1.26 | 1.67 |
| 4.45 | 0 | 2.23 | 3.62 | 0.55 | 0 | 0.11 | 0.54 | 0.68 | 0.74 | 1.36 | 0.86 | 0.25 | 1.22 | 1.44 | 0.92 | 0 | 0.52 | 1.17 | 0 | 1.08 | 1.98 |
| 4.55 | 0 | 2.54 | 3.56 | 0.95 | 0.01 | 0.17 | 0.68 | 0.97 | 0.83 | 1.37 | 0.82 | 0.14 | 1.06 | 1.64 | 0.62 | 0 | 0.21 | 0.89 | 0.02 | 0.72 | 1.62 |
| 4.65 | 0 | 2.22 | 3.25 | 1.46 | 0.04 | 0.25 | 0.75 | 1.24 | 1.04 | 1.57 | 0.84 | 0.05 | 1.02 | 1.64 | 0.25 | 0 | 0.11 | 0.47 | 0.26 | 0.50 | 1.73 |
| 4.75 | 0 | 1.55 | 2.73 | 1.57 | 0.17 | 0.58 | 0.85 | 1.33 | 1.33 | 1.53 | 0.96 | 0 | 1.23 | 1.67 | 0.11 | 0 | 0.04 | 0.29 | 1.64 | 0.39 | 0.88 |
| 4.85 | 0 | 0.99 | 1.96 | 1.86 | 0.54 | 0.60 | 1.16 | 1.36 | 1.57 | 0.95 | 1.04 | 0 | 0.87 | 1.47 | 0.03 | 0 | 0.04 | 0.21 | 3.50 | 0.36 | 0.66 |
| 4.95 | 0 | 0.61 | 1.25 | 2.10 | 1.42 | 0.84 | 1.54 | 1.40 | 1.54 | 0.47 | 1.09 | 0 | 0.88 | 1.25 | 0.02 | 0 | 0.03 | 0.16 | 3.09 | 0.36 | 0.16 |
| 5.05 | 0 | 0.49 | 0.83 | 2.13 | 2.33 | 0.74 | 1.72 | 1.51 | 1.39 | 0.39 | 1.21 | 0.02 | 0.63 | 1.10 | 0 | 0 | 0.04 | 0.28 | 0.94 | 0.46 | 0.30 |
| 5.15 | 0 | 0.40 | 0.46 | 2.11 | 2.90 | 0.78 | 1.60 | 1.65 | 1.17 | 0.43 | 1.40 | 0.04 | 0.38 | 0.88 | 0.02 | 0 | 0.16 | 0.33 | 0.14 | 0.69 | 0.15 |
| 5.25 | 0.02 | 0.45 | 0.21 | 1.76 | 2.66 | 0.63 | 1.37 | 1.70 | 1.01 | 0.43 | 1.51 | 0.08 | 0.25 | 0.64 | 0.01 | 0 | 0.33 | 0.50 | 0 | 0.93 | 0.07 |
| 5.35 | 0.09 | 0.45 | 0.07 | 1.75 | 2.08 | 0.35 | 1.16 | 1.70 | 0.92 | 0.35 | 1.54 | 0.17 | 0.26 | 0.52 | 0.01 | 0 | 0.59 | 0.66 | 0 | 0.96 | 0 |
| 5.45 | 0.39 | 0.42 | 0.04 | 1.78 | 1.64 | 0.28 | 1.04 | 1.61 | 0.92 | 0.25 | 1.50 | 0.16 | 0.29 | 0.41 | 0.04 | 0 | 1.11 | 0.57 | 0 | 0.97 | 0 |
| 5.55 | 0.73 | 0.35 | 0.06 | 1.42 | 1.12 | 0.51 | 0.96 | 1.44 | 0.89 | 0.18 | 1.46 | 0.24 | 0.41 | 0.38 | 0.02 | 0 | 1.30 | 0.75 | 0 | 1.10 | 0.02 |
| 5.65 | 1.47 | 0.29 | 0.08 | 1.29 | 0.86 | 0.71 | 0.92 | 1.35 | 0.92 | 0.37 | 1.37 | 0.62 | 0.67 | 0.37 | 0.13 | 0 | 1.61 | 0.75 | 0.02 | 1.01 | 0.12 |
| 5.75 | 1.93 | 0.25 | 0.19 | 1.21 | 0.49 | 1.30 | 0.92 | 1.15 | 0.95 | 0.79 | 1.31 | 0.63 | 1.05 | 0.47 | 0.19 | 0 | 1.66 | 0.76 | 0.08 | 1.00 | 0.06 |
| 5.85 | 1.71 | 0.32 | 0.39 | 1.22 | 0.52 | 1.37 | 0.93 | 1.04 | 0.94 | 0.94 | 1.22 | 0.62 | 1.40 | 0.51 | 0.36 | 0 | 1.51 | 0.82 | 0.24 | 0.91 | 0.13 |
| 5.95 | 0.82 | 0.48 | 0.70 | 1.06 | 0.90 | 1.33 | 1.00 | 0.86 | 0.90 | 1.12 | 1.15 | 0.63 | 1.76 | 0.47 | 0.73 | 0 | 1.32 | 0.55 | 1.00 | 0.91 | 0.35 |

At 950 K:

| r (Å) | Li–Li | Li–O | Li–Rb | Li–Ag | Li–Sb | Li–Tl | O–O | O–Rb | O–Ag | O–Sb | O–Tl | Rb–Rb | Rb–Ag | Rb–Sb | Rb–Tl | Ag–Ag | Ag–Sb | Ag–Tl | Sb–Sb | Sb–Tl | Tl–Tl |
| --- | --- | --- | --- | --- | --- | --- | --- | --- | --- | --- | --- | --- | --- | --- | --- | --- | --- | --- | --- | --- | --- |
| 1.45 | 0 | 0.01 | 0 | 0 | 0 | 0 | 0 | 0 | 0 | 0 | 0 | 0 | 0 | 0 | 0 | 0 | 0 | 0 | 0 | 0 | 0 |
| 1.55 | 0 | 0.04 | 0 | 0 | 0 | 0 | 0 | 0 | 0 | 0 | 0 | 0 | 0 | 0 | 0 | 0 | 0 | 0 | 0 | 0 | 0 |
| 1.65 | 0 | 0.83 | 0 | 0 | 0 | 0 | 0 | 0 | 0 | 0 | 0 | 0 | 0 | 0 | 0 | 0 | 0 | 0 | 0 | 0 | 0 |
| 1.75 | 0 | 2.82 | 0 | 0 | 0 | 0 | 0 | 0 | 0 | 0.10 | 0 | 0 | 0 | 0 | 0 | 0 | 0 | 0 | 0 | 0 | 0 |
| 1.85 | 0 | 4.81 | 0 | 0 | 0 | 0 | 0 | 0 | 0 | 3.20 | 0 | 0 | 0 | 0 | 0 | 0 | 0 | 0 | 0 | 0 | 0 |
| 1.95 | 0 | 4.62 | 0 | 0 | 0 | 0 | 0 | 0 | 0.01 | 12.00 | 0 | 0 | 0 | 0 | 0 | 0 | 0 | 0 | 0 | 0 | 0 |
| 2.05 | 0 | 3.24 | 0 | 0 | 0 | 0 | 0 | 0 | 0.18 | 9.89 | 0 | 0 | 0 | 0 | 0 | 0 | 0 | 0 | 0 | 0 | 0 |
| 2.15 | 0 | 1.89 | 0 | 0 | 0 | 0 | 0 | 0 | 0.75 | 3.08 | 0.03 | 0 | 0 | 0 | 0 | 0 | 0 | 0 | 0 | 0 | 0 |
| 2.25 | 0 | 1.00 | 0 | 0 | 0 | 0.07 | 0 | 0 | 1.60 | 0.60 | 0.13 | 0 | 0 | 0 | 0 | 0 | 0 | 0 | 0 | 0 | 0 |
| 2.35 | 0 | 0.43 | 0 | 0 | 0 | 0.06 | 0.07 | 0.03 | 2.26 | 0.07 | 0.54 | 0 | 0 | 0 | 0 | 0 | 0 | 0 | 0 | 0 | 0 |
| 2.45 | 0 | 0.23 | 0 | 0 | 0.01 | 0.11 | 0.40 | 0.19 | 2.17 | 0.02 | 0.97 | 0 | 0 | 0 | 0 | 0 | 0 | 0 | 0 | 0 | 0 |
| 2.55 | 0.20 | 0.09 | 0.03 | 0 | 0.40 | 0.10 | 1.54 | 0.72 | 2.00 | 0 | 1.55 | 0 | 0 | 0 | 0 | 0.30 | 0 | 0.30 | 0 | 0 | 0 |
| 2.65 | 0.09 | 0.07 | 0 | 0 | 1.70 | 0.28 | 3.07 | 1.64 | 1.60 | 0 | 1.98 | 0 | 0 | 0 | 0 | 1.21 | 0 | 0.65 | 0 | 0 | 0 |
| 2.75 | 0.26 | 0.05 | 0.14 | 0 | 4.95 | 0.47 | 3.65 | 2.43 | 1.13 | 0 | 2.29 | 0 | 0 | 0 | 0 | 4.38 | 0 | 2.08 | 0 | 0 | 0 |
| 2.85 | 0.88 | 0.05 | 0.19 | 0 | 6.63 | 0.92 | 3.40 | 2.73 | 0.93 | 0 | 1.98 | 0 | 0 | 0 | 0.03 | 3.62 | 0 | 1.90 | 0.40 | 0 | 0 |
| 2.95 | 1.20 | 0.16 | 0.23 | 0 | 6.33 | 1.34 | 2.85 | 2.71 | 0.60 | 0 | 1.80 | 0.03 | 0.02 | 0 | 0.07 | 4.15 | 0.01 | 2.11 | 3.40 | 0 | 0 |
| 3.05 | 2.94 | 0.31 | 0.51 | 0.03 | 3.97 | 1.58 | 2.13 | 2.28 | 0.52 | 0 | 1.62 | 0.31 | 0.02 | 0.01 | 0.28 | 3.80 | 0.02 | 2.07 | 5.78 | 0 | 0 |
| 3.15 | 3.35 | 0.57 | 0.55 | 0 | 2.24 | 1.61 | 1.32 | 1.89 | 0.47 | 0.02 | 1.29 | 0.79 | 0.04 | 0.01 | 0.79 | 3.36 | 0.06 | 1.72 | 2.59 | 0.02 | 0 |
| 3.25 | 2.41 | 0.90 | 0.80 | 0 | 0.76 | 2.13 | 0.74 | 1.53 | 0.52 | 0.11 | 1.25 | 1.13 | 0.16 | 0.07 | 1.25 | 2.80 | 0.18 | 1.24 | 0.36 | 0.29 | 0 |
| 3.35 | 2.90 | 1.15 | 1.01 | 0.03 | 0.23 | 1.66 | 0.44 | 1.11 | 0.58 | 0.38 | 1.21 | 1.55 | 0.23 | 0.40 | 1.28 | 1.45 | 0.81 | 0.96 | 0.02 | 0.72 | 0 |
| 3.45 | 3.14 | 1.26 | 1.61 | 0 | 0.09 | 2.25 | 0.33 | 0.86 | 0.73 | 0.87 | 1.07 | 1.44 | 0.53 | 1.00 | 2.02 | 1.27 | 1.22 | 1.02 | 0 | 1.64 | 0 |
| 3.55 | 2.65 | 1.26 | 1.43 | 0.03 | 0.04 | 2.10 | 0.32 | 0.75 | 0.88 | 1.39 | 1.04 | 1.48 | 0.85 | 1.88 | 2.02 | 0.78 | 2.20 | 1.37 | 0.05 | 2.25 | 0.05 |
| 3.65 | 1.53 | 1.17 | 1.52 | 0.02 | 0.01 | 1.87 | 0.30 | 0.63 | 1.15 | 1.43 | 1.02 | 1.18 | 1.09 | 2.89 | 1.90 | 0.35 | 3.09 | 1.71 | 0.57 | 2.89 | 0.05 |
| 3.75 | 0.93 | 1.22 | 1.69 | 0.02 | 0.01 | 1.91 | 0.38 | 0.59 | 1.34 | 1.12 | 0.96 | 1.32 | 1.30 | 3.25 | 2.40 | 0.28 | 3.71 | 2.25 | 2.25 | 3.34 | 0.18 |
| 3.85 | 0.40 | 0.99 | 1.57 | 0.07 | 0 | 1.11 | 0.69 | 0.54 | 1.46 | 0.71 | 0.91 | 1.65 | 1.67 | 3.38 | 2.41 | 0.09 | 3.92 | 2.65 | 2.95 | 3.55 | 0.22 |
| 3.95 | 0.17 | 0.77 | 1.74 | 0.02 | 0 | 1.05 | 0.95 | 0.58 | 1.49 | 0.64 | 0.86 | 1.27 | 2.43 | 2.75 | 2.43 | 0.13 | 4.19 | 2.77 | 1.63 | 2.99 | 0.25 |
| 4.05 | 0.04 | 0.67 | 2.34 | 0.14 | 0 | 0.54 | 0.85 | 0.50 | 1.50 | 0.83 | 0.76 | 0.87 | 2.13 | 2.26 | 2.31 | 0.04 | 3.49 | 2.81 | 0.40 | 2.47 | 0.88 |
| 4.15 | 0.11 | 0.72 | 2.37 | 0.15 | 0 | 0.47 | 0.54 | 0.51 | 1.30 | 1.07 | 0.72 | 1.33 | 2.04 | 1.56 | 2.35 | 0 | 2.64 | 2.32 | 0.04 | 2.26 | 1.06 |
| 4.25 | 0.11 | 0.98 | 3.09 | 0.33 | 0 | 0.29 | 0.36 | 0.54 | 1.16 | 1.25 | 0.72 | 0.79 | 1.83 | 1.47 | 2.39 | 0 | 1.88 | 2.19 | 0 | 1.85 | 1.09 |
| 4.35 | 0.07 | 1.60 | 3.41 | 0.34 | 0 | 0.16 | 0.39 | 0.57 | 0.96 | 1.31 | 0.71 | 0.48 | 1.49 | 1.30 | 1.63 | 0 | 1.25 | 1.82 | 0 | 1.55 | 1.56 |
| 4.45 | 0.07 | 2.00 | 3.64 | 0.63 | 0.01 | 0.13 | 0.49 | 0.69 | 0.90 | 1.36 | 0.75 | 0.47 | 1.46 | 1.42 | 1.21 | 0.03 | 0.67 | 1.03 | 0.01 | 1.25 | 1.62 |
| 4.55 | 0 | 2.16 | 3.66 | 0.98 | 0.04 | 0.20 | 0.64 | 0.89 | 0.90 | 1.32 | 0.83 | 0.27 | 1.19 | 1.58 | 0.74 | 0 | 0.41 | 0.98 | 0.08 | 0.88 | 1.87 |
| 4.65 | 0.03 | 1.90 | 3.09 | 1.13 | 0.12 | 0.26 | 0.79 | 1.09 | 1.03 | 1.45 | 0.89 | 0.08 | 1.03 | 1.76 | 0.49 | 0 | 0.26 | 0.77 | 0.50 | 0.74 | 1.09 |
| 4.75 | 0 | 1.54 | 2.70 | 1.49 | 0.30 | 0.39 | 0.97 | 1.26 | 1.17 | 1.43 | 0.98 | 0.04 | 1.03 | 1.65 | 0.32 | 0 | 0.16 | 0.52 | 1.59 | 0.58 | 1.02 |
| 4.85 | 0 | 1.13 | 1.88 | 1.69 | 0.64 | 0.53 | 1.22 | 1.37 | 1.31 | 1.00 | 1.11 | 0.02 | 0.87 | 1.58 | 0.12 | 0 | 0.08 | 0.46 | 2.86 | 0.53 | 0.86 |
| 4.95 | 0.03 | 0.82 | 1.39 | 1.57 | 1.39 | 0.61 | 1.45 | 1.47 | 1.35 | 0.61 | 1.14 | 0.04 | 0.64 | 1.41 | 0.08 | 0 | 0.06 | 0.20 | 2.71 | 0.48 | 0.51 |
| 5.05 | 0 | 0.73 | 0.80 | 2.00 | 2.02 | 0.67 | 1.57 | 1.56 | 1.32 | 0.44 | 1.28 | 0.06 | 0.65 | 1.12 | 0.03 | 0 | 0.14 | 0.37 | 1.47 | 0.58 | 0.44 |
| 5.15 | 0 | 0.56 | 0.65 | 1.80 | 2.28 | 0.78 | 1.51 | 1.64 | 1.20 | 0.42 | 1.37 | 0.03 | 0.53 | 0.94 | 0.04 | 0 | 0.20 | 0.38 | 0.41 | 0.70 | 0.07 |
| 5.25 | 0.02 | 0.54 | 0.40 | 1.84 | 2.45 | 0.66 | 1.38 | 1.68 | 1.06 | 0.41 | 1.44 | 0.22 | 0.41 | 0.69 | 0.01 | 0 | 0.37 | 0.40 | 0.06 | 0.73 | 0.19 |
| 5.35 | 0.20 | 0.46 | 0.26 | 1.63 | 2.12 | 0.37 | 1.20 | 1.68 | 1.00 | 0.37 | 1.42 | 0.23 | 0.41 | 0.56 | 0.06 | 0 | 0.60 | 0.46 | 0.01 | 0.84 | 0.05 |
| 5.45 | 0.50 | 0.39 | 0.18 | 1.60 | 1.65 | 0.62 | 1.08 | 1.57 | 1.02 | 0.30 | 1.41 | 0.31 | 0.40 | 0.43 | 0.10 | 0 | 0.78 | 0.63 | 0.01 | 0.98 | 0.11 |
| 5.55 | 0.87 | 0.34 | 0.13 | 1.41 | 1.31 | 0.58 | 0.96 | 1.47 | 1.02 | 0.27 | 1.39 | 0.30 | 0.62 | 0.40 | 0.11 | 0 | 1.13 | 0.57 | 0.01 | 0.93 | 0.04 |
| 5.65 | 1.19 | 0.29 | 0.20 | 1.20 | 1.02 | 0.75 | 0.92 | 1.27 | 1.05 | 0.44 | 1.32 | 0.42 | 0.72 | 0.42 | 0.22 | 0 | 1.38 | 0.83 | 0.03 | 0.99 | 0.16 |
| 5.75 | 1.27 | 0.30 | 0.28 | 1.37 | 0.78 | 0.90 | 0.93 | 1.17 | 1.01 | 0.71 | 1.31 | 0.63 | 0.81 | 0.45 | 0.39 | 0 | 1.54 | 0.59 | 0.07 | 0.94 | 0.30 |
| 5.85 | 1.32 | 0.40 | 0.57 | 1.25 | 0.84 | 1.19 | 0.91 | 1.01 | 1.01 | 0.90 | 1.23 | 0.53 | 1.18 | 0.44 | 0.43 | 0 | 1.54 | 0.72 | 0.25 | 0.89 | 0.42 |
| 5.95 | 0.94 | 0.52 | 0.82 | 1.15 | 1.01 | 1.01 | 0.98 | 0.92 | 0.93 | 1.02 | 1.15 | 0.64 | 1.42 | 0.48 | 0.65 | 0 | 1.53 | 0.59 | 0.83 | 0.87 | 0.59 |

At 1300 K:

| r (Å) | Li–Li | Li–O | Li–Rb | Li–Ag | Li–Sb | Li–Tl | O–O | O–Rb | O–Ag | O–Sb | O–Tl | Rb–Rb | Rb–Ag | Rb–Sb | Rb–Tl | Ag–Ag | Ag–Sb | Ag–Tl | Sb–Sb | Sb–Tl | Tl–Tl |
| --- | --- | --- | --- | --- | --- | --- | --- | --- | --- | --- | --- | --- | --- | --- | --- | --- | --- | --- | --- | --- | --- |
| 1.55 | 0 | 0.15 | 0 | 0 | 0 | 0 | 0 | 0 | 0 | 0 | 0 | 0 | 0 | 0 | 0 | 0 | 0 | 0 | 0 | 0 | 0 |
| 1.65 | 0 | 1.02 | 0 | 0 | 0 | 0 | 0 | 0 | 0 | 0 | 0 | 0 | 0 | 0 | 0 | 0 | 0 | 0 | 0 | 0 | 0 |
| 1.75 | 0 | 3.02 | 0 | 0 | 0 | 0 | 0 | 0 | 0 | 0.26 | 0 | 0 | 0 | 0 | 0 | 0 | 0 | 0 | 0 | 0 | 0 |
| 1.85 | 0 | 4.43 | 0 | 0 | 0 | 0 | 0 | 0 | 0 | 3.75 | 0 | 0 | 0 | 0 | 0 | 0 | 0 | 0 | 0 | 0 | 0 |
| 1.95 | 0 | 4.26 | 0 | 0 | 0 | 0 | 0 | 0 | 0.05 | 10.86 | 0 | 0 | 0 | 0 | 0 | 0 | 0 | 0 | 0 | 0 | 0 |
| 2.05 | 0 | 3.14 | 0 | 0 | 0 | 0 | 0 | 0 | 0.43 | 9.06 | 0 | 0 | 0 | 0 | 0 | 0 | 0 | 0 | 0 | 0 | 0 |
| 2.15 | 0 | 1.89 | 0 | 0 | 0 | 0 | 0 | 0 | 0.87 | 3.86 | 0.05 | 0 | 0 | 0 | 0 | 0 | 0 | 0 | 0 | 0 | 0 |
| 2.25 | 0 | 1.15 | 0 | 0 | 0 | 0 | 0.01 | 0.01 | 1.46 | 1.06 | 0.27 | 0 | 0 | 0 | 0 | 0 | 0 | 0 | 0 | 0 | 0 |
| 2.35 | 0 | 0.52 | 0 | 0 | 0 | 0 | 0.12 | 0.12 | 1.81 | 0.25 | 0.51 | 0 | 0 | 0 | 0 | 0 | 0 | 0 | 0 | 0 | 0 |
| 2.45 | 0.11 | 0.29 | 0 | 0 | 0.14 | 0 | 0.58 | 0.41 | 1.96 | 0.06 | 1.03 | 0 | 0 | 0 | 0 | 0.67 | 0 | 0.16 | 0 | 0 | 0 |
| 2.55 | 0 | 0.20 | 0.03 | 0 | 0.73 | 0.21 | 1.64 | 0.88 | 1.72 | 0.03 | 1.64 | 0 | 0 | 0 | 0 | 1.22 | 0 | 0.35 | 0 | 0 | 0 |
| 2.65 | 0.19 | 0.10 | 0.06 | 0 | 2.33 | 0.51 | 2.77 | 1.70 | 1.47 | 0.01 | 1.79 | 0 | 0.03 | 0 | 0 | 3.12 | 0 | 0.71 | 0 | 0 | 0 |
| 2.75 | 0.17 | 0.09 | 0.12 | 0 | 4.63 | 0.53 | 3.41 | 2.20 | 1.24 | 0 | 2.00 | 0.04 | 0.06 | 0 | 0.06 | 2.89 | 0.01 | 1.92 | 0.04 | 0 | 0 |
| 2.85 | 0.89 | 0.15 | 0.35 | 0 | 5.85 | 1.14 | 3.32 | 2.36 | 1.05 | 0 | 1.91 | 0 | 0.08 | 0 | 0.11 | 4.20 | 0.03 | 1.99 | 0.60 | 0 | 0 |
| 2.95 | 1.38 | 0.18 | 0.33 | 0 | 5.70 | 1.15 | 2.87 | 2.40 | 0.89 | 0 | 1.72 | 0.23 | 0.15 | 0 | 0.26 | 3.15 | 0.05 | 1.60 | 3.18 | 0.01 | 0 |
| 3.05 | 1.49 | 0.34 | 0.43 | 0 | 4.20 | 1.50 | 2.12 | 2.07 | 0.80 | 0.02 | 1.70 | 0.41 | 0.10 | 0.01 | 0.47 | 2.63 | 0.13 | 1.54 | 4.89 | 0.03 | 0 |
| 3.15 | 2.14 | 0.65 | 0.74 | 0 | 2.20 | 1.88 | 1.43 | 1.86 | 0.73 | 0.06 | 1.39 | 0.86 | 0.29 | 0.04 | 0.82 | 2.88 | 0.25 | 2.07 | 3.03 | 0.16 | 0 |
| 3.25 | 2.71 | 0.84 | 0.73 | 0 | 1.10 | 1.86 | 0.83 | 1.47 | 0.62 | 0.17 | 1.33 | 1.21 | 0.15 | 0.19 | 1.36 | 1.58 | 0.69 | 1.39 | 0.81 | 0.43 | 0 |
| 3.35 | 3.13 | 1.10 | 0.91 | 0 | 0.42 | 1.48 | 0.50 | 1.15 | 0.79 | 0.43 | 1.25 | 0.89 | 0.45 | 0.60 | 1.52 | 1.95 | 1.09 | 1.06 | 0.10 | 0.95 | 0.06 |
| 3.45 | 2.85 | 1.22 | 0.86 | 0 | 0.27 | 2.06 | 0.34 | 1.03 | 0.74 | 0.82 | 1.12 | 1.52 | 0.71 | 1.03 | 1.53 | 1.29 | 1.56 | 1.12 | 0 | 1.58 | 0.22 |
| 3.55 | 2.22 | 1.29 | 1.55 | 0 | 0.08 | 1.82 | 0.33 | 0.90 | 0.91 | 1.21 | 0.95 | 1.41 | 1.06 | 1.79 | 1.78 | 0.53 | 2.20 | 1.71 | 0.11 | 2.12 | 0.21 |
| 3.65 | 1.84 | 1.13 | 1.11 | 0 | 0.03 | 1.80 | 0.33 | 0.73 | 1.07 | 1.27 | 0.98 | 1.16 | 1.31 | 2.44 | 2.16 | 0.75 | 2.77 | 1.77 | 0.61 | 2.53 | 0.25 |
| 3.75 | 1.71 | 1.13 | 1.27 | 0.05 | 0.01 | 1.32 | 0.42 | 0.69 | 1.20 | 1.12 | 0.93 | 1.22 | 1.50 | 2.80 | 2.16 | 0.57 | 3.03 | 2.15 | 1.94 | 2.82 | 0.42 |
| 3.85 | 0.68 | 0.92 | 1.75 | 0.07 | 0.01 | 1.10 | 0.71 | 0.65 | 1.28 | 0.83 | 0.84 | 1.23 | 1.48 | 3.01 | 2.07 | 0.31 | 3.30 | 2.11 | 2.54 | 3.17 | 0.31 |
| 3.95 | 0.51 | 0.82 | 1.93 | 0.13 | 0 | 0.98 | 0.92 | 0.58 | 1.29 | 0.69 | 0.79 | 0.99 | 1.80 | 2.71 | 2.46 | 0.34 | 3.20 | 2.40 | 1.93 | 2.79 | 0.72 |
| 4.05 | 0.49 | 0.72 | 2.40 | 0.22 | 0.01 | 0.79 | 0.85 | 0.54 | 1.27 | 0.77 | 0.73 | 1.01 | 2.03 | 2.16 | 2.35 | 0.21 | 3.01 | 2.55 | 0.64 | 2.54 | 1.09 |
| 4.15 | 0.27 | 0.84 | 2.97 | 0.18 | 0.01 | 0.62 | 0.59 | 0.54 | 1.17 | 1.00 | 0.81 | 1.23 | 1.96 | 1.97 | 1.91 | 0.12 | 2.34 | 2.24 | 0.16 | 2.02 | 1.20 |
| 4.25 | 0 | 1.11 | 3.42 | 0.44 | 0 | 0.50 | 0.47 | 0.58 | 1.08 | 1.24 | 0.71 | 1.14 | 1.81 | 1.65 | 1.96 | 0 | 1.94 | 1.75 | 0.03 | 1.86 | 1.25 |
| 4.35 | 0.11 | 1.60 | 3.39 | 0.70 | 0.01 | 0.33 | 0.42 | 0.59 | 1.00 | 1.39 | 0.70 | 0.72 | 1.40 | 1.61 | 1.49 | 0 | 1.50 | 1.83 | 0 | 1.73 | 1.23 |
| 4.45 | 0 | 1.85 | 3.12 | 0.85 | 0.03 | 0.32 | 0.47 | 0.70 | 0.98 | 1.39 | 0.79 | 0.54 | 1.36 | 1.51 | 1.11 | 0 | 1.04 | 1.48 | 0.03 | 1.31 | 1.14 |
| 4.55 | 0.03 | 1.91 | 2.92 | 0.79 | 0.09 | 0.48 | 0.59 | 0.81 | 1.06 | 1.37 | 0.88 | 0.33 | 1.12 | 1.70 | 0.95 | 0.06 | 0.89 | 1.12 | 0.14 | 1.20 | 1.45 |
| 4.65 | 0.03 | 1.75 | 3.07 | 1.01 | 0.20 | 0.41 | 0.74 | 1.09 | 1.05 | 1.42 | 0.91 | 0.14 | 1.10 | 1.63 | 0.80 | 0.03 | 0.53 | 1.11 | 0.56 | 0.97 | 0.92 |
| 4.75 | 0 | 1.48 | 2.47 | 1.26 | 0.37 | 0.54 | 0.94 | 1.21 | 1.13 | 1.35 | 1.04 | 0.18 | 1.17 | 1.64 | 0.49 | 0 | 0.49 | 0.62 | 1.52 | 0.85 | 0.74 |
| 4.85 | 0 | 1.19 | 1.92 | 1.58 | 0.75 | 0.52 | 1.17 | 1.35 | 1.25 | 1.03 | 1.11 | 0.13 | 0.94 | 1.48 | 0.37 | 0 | 0.32 | 0.62 | 2.34 | 0.87 | 0.82 |
| 4.95 | 0 | 0.90 | 1.43 | 1.57 | 1.21 | 0.51 | 1.35 | 1.47 | 1.29 | 0.65 | 1.22 | 0.14 | 0.59 | 1.25 | 0.20 | 0 | 0.29 | 0.45 | 2.44 | 0.69 | 0.46 |
| 5.05 | 0 | 0.71 | 1.15 | 1.89 | 1.87 | 0.46 | 1.45 | 1.55 | 1.23 | 0.47 | 1.31 | 0.17 | 0.69 | 1.06 | 0.22 | 0 | 0.29 | 0.30 | 1.71 | 0.71 | 0.21 |
| 5.15 | 0.02 | 0.59 | 0.84 | 1.58 | 2.11 | 0.58 | 1.45 | 1.57 | 1.21 | 0.38 | 1.32 | 0.19 | 0.63 | 0.93 | 0.13 | 0 | 0.37 | 0.34 | 0.77 | 0.79 | 0.50 |
| 5.25 | 0.07 | 0.52 | 0.65 | 1.77 | 2.12 | 0.48 | 1.36 | 1.62 | 1.17 | 0.36 | 1.40 | 0.21 | 0.53 | 0.83 | 0.13 | 0 | 0.49 | 0.38 | 0.21 | 0.76 | 0.24 |
| 5.35 | 0.30 | 0.47 | 0.36 | 1.68 | 1.76 | 0.58 | 1.26 | 1.61 | 1.15 | 0.36 | 1.42 | 0.21 | 0.40 | 0.70 | 0.14 | 0 | 0.65 | 0.51 | 0.05 | 0.84 | 0.28 |
| 5.45 | 0.47 | 0.43 | 0.37 | 1.66 | 1.56 | 0.54 | 1.12 | 1.47 | 1.05 | 0.34 | 1.42 | 0.27 | 0.56 | 0.58 | 0.19 | 0 | 0.75 | 0.38 | 0 | 0.81 | 0.25 |
| 5.55 | 0.67 | 0.43 | 0.42 | 1.42 | 1.27 | 0.48 | 1.04 | 1.42 | 1.09 | 0.34 | 1.37 | 0.34 | 0.59 | 0.53 | 0.17 | 0 | 0.99 | 0.65 | 0.01 | 0.74 | 0.30 |
| 5.65 | 1.48 | 0.39 | 0.37 | 1.35 | 1.07 | 0.84 | 0.95 | 1.27 | 1.06 | 0.48 | 1.34 | 0.37 | 0.69 | 0.46 | 0.25 | 0 | 1.19 | 0.61 | 0.02 | 0.87 | 0.21 |
| 5.75 | 1.33 | 0.42 | 0.48 | 1.27 | 1.09 | 0.87 | 0.94 | 1.15 | 1.06 | 0.69 | 1.26 | 0.51 | 0.74 | 0.44 | 0.37 | 0 | 1.25 | 0.69 | 0.08 | 0.81 | 0.36 |
| 5.85 | 1.32 | 0.49 | 0.76 | 1.46 | 1.04 | 1.11 | 0.93 | 1.09 | 0.93 | 0.88 | 1.20 | 0.49 | 1.04 | 0.40 | 0.49 | 0 | 1.29 | 0.81 | 0.24 | 0.80 | 0.45 |
| 5.95 | 0.77 | 0.57 | 0.79 | 1.28 | 1.18 | 1.15 | 0.95 | 1.05 | 0.97 | 1.04 | 1.10 | 0.54 | 1.28 | 0.46 | 0.70 | 0.02 | 1.37 | 0.61 | 0.68 | 0.87 | 0.90 |

At 1625 K:

| r (Å) | Li–Li | Li–O | Li–Rb | Li–Ag | Li–Sb | Li–Tl | O–O | O–Rb | O–Ag | O–Sb | O–Tl | Rb–Rb | Rb–Ag | Rb–Sb | Rb–Tl | Ag–Ag | Ag–Sb | Ag–Tl | Sb–Sb | Sb–Tl | Tl–Tl |
| --- | --- | --- | --- | --- | --- | --- | --- | --- | --- | --- | --- | --- | --- | --- | --- | --- | --- | --- | --- | --- | --- |
| 1.55 | 0 | 0.38 | 0 | 0 | 0 | 0 | 0 | 0 | 0 | 0 | 0 | 0 | 0 | 0 | 0 | 0 | 0 | 0 | 0 | 0 | 0 |
| 1.65 | 0 | 1.27 | 0 | 0 | 0 | 0 | 0 | 0 | 0 | 0 | 0 | 0 | 0 | 0 | 0 | 0 | 0 | 0 | 0 | 0 | 0 |
| 1.75 | 0 | 2.98 | 0 | 0 | 0 | 0 | 0 | 0 | 0 | 0.39 | 0 | 0 | 0 | 0 | 0 | 0 | 0 | 0 | 0 | 0 | 0 |
| 1.85 | 0 | 3.94 | 0 | 0 | 0 | 0 | 0 | 0 | 0.01 | 4.19 | 0 | 0 | 0 | 0 | 0 | 0 | 0 | 0 | 0 | 0 | 0 |
| 1.95 | 0 | 3.36 | 0 | 0 | 0 | 0 | 0 | 0 | 0.13 | 10.09 | 0.01 | 0 | 0 | 0 | 0 | 0 | 0 | 0 | 0 | 0 | 0 |
| 2.05 | 0 | 2.57 | 0 | 0 | 0 | 0 | 0 | 0 | 0.65 | 8.79 | 0.05 | 0 | 0 | 0 | 0 | 0 | 0 | 0 | 0 | 0 | 0 |
| 2.15 | 0 | 1.70 | 0 | 0 | 0 | 0 | 0 | 0 | 1.32 | 4.09 | 0.29 | 0 | 0 | 0 | 0 | 0 | 0 | 0 | 0 | 0 | 0 |
| 2.25 | 0 | 1.18 | 0 | 0.54 | 0.01 | 0.27 | 0.03 | 0.05 | 1.66 | 1.45 | 0.69 | 0 | 0 | 0 | 0 | 0 | 0 | 0 | 0 | 0 | 0 |
| 2.35 | 0 | 0.76 | 0.04 | 0.37 | 0.04 | 0.80 | 0.20 | 0.17 | 1.57 | 0.48 | 0.98 | 0 | 0 | 0 | 0 | 0.12 | 0 | 0 | 0 | 0 | 0 |
| 2.45 | 0.22 | 0.65 | 0.22 | 0.68 | 0.37 | 0.74 | 0.66 | 0.47 | 1.64 | 0.15 | 1.47 | 0 | 0.04 | 0 | 0 | 0.56 | 0 | 0.23 | 0 | 0 | 0 |
| 2.55 | 0.53 | 0.36 | 0.28 | 1.42 | 1.35 | 1.73 | 1.62 | 1.04 | 1.30 | 0.07 | 1.60 | 0 | 0.03 | 0 | 0 | 1.05 | 0 | 0.93 | 0 | 0 | 0 |
| 2.65 | 0.69 | 0.37 | 0.46 | 0.92 | 2.34 | 1.93 | 2.75 | 1.61 | 1.25 | 0.04 | 1.54 | 0 | 0.19 | 0 | 0 | 2.63 | 0.03 | 1.17 | 0 | 0 | 0 |
| 2.75 | 0.27 | 0.25 | 0.60 | 1.91 | 3.40 | 1.90 | 3.26 | 1.96 | 1.17 | 0.01 | 1.52 | 0 | 0.45 | 0 | 0.03 | 2.61 | 0.03 | 1.62 | 0.04 | 0 | 0 |
| 2.85 | 1.01 | 0.28 | 0.48 | 1.98 | 4.17 | 1.51 | 3.30 | 2.07 | 0.93 | 0.01 | 1.37 | 0.15 | 0.39 | 0 | 0.14 | 2.43 | 0.16 | 1.60 | 0.67 | 0.02 | 0 |
| 2.95 | 1.25 | 0.37 | 0.76 | 1.96 | 4.16 | 1.30 | 2.84 | 2.00 | 1.08 | 0.01 | 1.38 | 0.18 | 0.63 | 0.01 | 0.13 | 2.37 | 0.29 | 1.90 | 2.81 | 0.07 | 0.16 |
| 3.05 | 0.87 | 0.46 | 1.05 | 1.22 | 3.45 | 1.88 | 2.19 | 1.85 | 0.88 | 0.03 | 1.23 | 0.49 | 0.61 | 0.01 | 0.56 | 2.07 | 0.51 | 1.80 | 4.55 | 0.15 | 0 |
| 3.15 | 1.24 | 0.67 | 0.94 | 1.51 | 2.72 | 1.65 | 1.53 | 1.67 | 0.87 | 0.08 | 1.23 | 0.43 | 0.81 | 0.06 | 0.90 | 1.72 | 0.81 | 1.79 | 3.38 | 0.30 | 0.55 |
| 3.25 | 1.10 | 0.76 | 0.93 | 1.07 | 1.62 | 1.01 | 0.98 | 1.33 | 0.89 | 0.23 | 1.03 | 0.66 | 1.14 | 0.21 | 1.02 | 1.94 | 1.26 | 1.46 | 1.16 | 0.75 | 0.19 |
| 3.35 | 1.34 | 0.95 | 0.99 | 1.15 | 1.15 | 1.41 | 0.60 | 1.23 | 0.93 | 0.48 | 1.19 | 1.27 | 1.10 | 0.52 | 1.18 | 1.72 | 1.76 | 1.06 | 0.25 | 1.28 | 0.54 |
| 3.45 | 0.69 | 1.09 | 0.82 | 1.07 | 0.62 | 1.15 | 0.39 | 0.98 | 0.82 | 0.79 | 1.05 | 1.17 | 1.17 | 1.03 | 1.45 | 1.38 | 1.72 | 1.09 | 0.08 | 1.73 | 0.63 |
| 3.55 | 0.76 | 1.09 | 0.99 | 1.16 | 0.59 | 0.89 | 0.29 | 0.94 | 0.93 | 1.07 | 1.00 | 1.04 | 1.59 | 1.62 | 1.99 | 1.73 | 1.81 | 1.41 | 0.28 | 2.04 | 0.87 |
| 3.65 | 0.92 | 1.10 | 0.94 | 1.10 | 0.35 | 0.82 | 0.26 | 0.85 | 0.93 | 1.21 | 0.97 | 1.16 | 1.33 | 1.95 | 1.64 | 1.24 | 1.97 | 1.18 | 0.96 | 1.91 | 0.87 |
| 3.75 | 0.73 | 1.15 | 0.99 | 0.90 | 0.28 | 0.90 | 0.37 | 0.78 | 0.96 | 1.21 | 0.90 | 1.47 | 0.96 | 2.31 | 2.22 | 0.92 | 2.29 | 1.22 | 1.90 | 2.14 | 1.50 |
| 3.85 | 1.25 | 1.02 | 1.09 | 1.13 | 0.24 | 0.99 | 0.61 | 0.75 | 1.04 | 1.06 | 0.89 | 1.49 | 1.20 | 2.52 | 1.96 | 1.38 | 1.95 | 0.85 | 2.20 | 2.21 | 1.70 |
| 3.95 | 1.14 | 1.01 | 1.05 | 1.07 | 0.15 | 0.92 | 0.85 | 0.75 | 0.99 | 0.98 | 0.81 | 2.04 | 1.24 | 2.52 | 1.83 | 0.79 | 1.92 | 1.01 | 1.57 | 2.07 | 1.18 |
| 4.05 | 0.62 | 0.93 | 1.28 | 0.98 | 0.15 | 0.90 | 0.88 | 0.71 | 1.00 | 0.93 | 0.78 | 1.61 | 1.13 | 2.45 | 1.61 | 0.87 | 1.94 | 1.31 | 0.78 | 1.87 | 1.13 |
| 4.15 | 0.48 | 1.09 | 1.34 | 1.23 | 0.14 | 0.91 | 0.73 | 0.66 | 1.07 | 0.98 | 0.91 | 2.07 | 1.11 | 2.27 | 1.42 | 0.91 | 1.80 | 1.07 | 0.33 | 1.86 | 1.75 |
| 4.25 | 0.56 | 1.30 | 1.31 | 1.12 | 0.23 | 1.06 | 0.61 | 0.65 | 1.02 | 1.07 | 0.89 | 1.68 | 1.12 | 2.07 | 1.40 | 0.45 | 1.54 | 1.02 | 0.10 | 1.80 | 1.40 |
| 4.35 | 0.58 | 1.48 | 1.29 | 1.15 | 0.20 | 0.98 | 0.57 | 0.71 | 1.15 | 1.14 | 0.79 | 1.32 | 0.90 | 1.86 | 1.22 | 0.58 | 1.44 | 0.95 | 0.05 | 1.62 | 1.38 |
| 4.45 | 0.52 | 1.70 | 1.59 | 0.74 | 0.30 | 0.83 | 0.60 | 0.72 | 1.20 | 1.25 | 0.97 | 1.38 | 0.77 | 1.74 | 1.04 | 0.48 | 1.31 | 0.95 | 0.09 | 1.62 | 0.83 |
| 4.55 | 0.63 | 1.60 | 1.46 | 1.11 | 0.40 | 0.73 | 0.65 | 0.89 | 1.22 | 1.33 | 1.00 | 1.01 | 0.89 | 1.69 | 1.08 | 0.53 | 1.16 | 0.86 | 0.31 | 1.39 | 0.89 |
| 4.65 | 0.44 | 1.51 | 1.38 | 0.92 | 0.37 | 0.85 | 0.73 | 0.96 | 1.29 | 1.42 | 0.99 | 0.79 | 0.76 | 1.49 | 0.75 | 0.60 | 1.11 | 0.81 | 0.75 | 1.27 | 0.85 |
| 4.75 | 1.15 | 1.29 | 1.18 | 1.06 | 0.56 | 1.03 | 0.85 | 1.12 | 1.28 | 1.31 | 1.12 | 0.89 | 0.68 | 1.39 | 0.96 | 0.45 | 1.04 | 0.83 | 1.40 | 1.17 | 0.42 |
| 4.85 | 0.84 | 1.08 | 1.11 | 1.21 | 0.84 | 1.18 | 0.98 | 1.21 | 1.27 | 1.05 | 1.21 | 0.71 | 0.65 | 1.32 | 0.74 | 0.76 | 0.87 | 0.74 | 2.17 | 1.08 | 0.55 |
| 4.95 | 0.81 | 0.91 | 1.09 | 0.84 | 1.12 | 0.96 | 1.15 | 1.31 | 1.33 | 0.70 | 1.26 | 0.48 | 0.54 | 1.07 | 0.67 | 0.73 | 1.04 | 0.77 | 2.11 | 1.05 | 0.59 |
| 5.05 | 0.91 | 0.73 | 1.09 | 1.07 | 1.34 | 0.95 | 1.22 | 1.42 | 1.25 | 0.45 | 1.29 | 0.33 | 0.56 | 1.02 | 0.58 | 0.56 | 0.93 | 0.71 | 1.68 | 1.01 | 0.24 |
| 5.15 | 0.67 | 0.64 | 1.03 | 0.99 | 1.61 | 0.94 | 1.30 | 1.54 | 1.20 | 0.32 | 1.42 | 0.41 | 0.65 | 1.02 | 0.57 | 0.52 | 1.01 | 0.70 | 0.94 | 1.03 | 0.38 |
| 5.25 | 0.59 | 0.56 | 1.06 | 1.02 | 1.60 | 0.93 | 1.29 | 1.51 | 1.20 | 0.28 | 1.40 | 0.36 | 0.54 | 0.82 | 0.57 | 0.57 | 1.01 | 0.66 | 0.41 | 0.97 | 0.22 |
| 5.35 | 0.69 | 0.53 | 1.02 | 1.00 | 1.53 | 0.77 | 1.26 | 1.50 | 1.13 | 0.27 | 1.36 | 0.43 | 0.53 | 0.78 | 0.61 | 0.43 | 0.97 | 0.63 | 0.15 | 1.03 | 0.31 |
| 5.45 | 0.72 | 0.57 | 0.79 | 1.02 | 1.50 | 0.97 | 1.20 | 1.50 | 1.11 | 0.32 | 1.33 | 0.30 | 0.48 | 0.66 | 0.61 | 0.51 | 1.03 | 0.55 | 0.03 | 0.85 | 0.28 |
| 5.55 | 1.00 | 0.58 | 0.99 | 1.09 | 1.18 | 0.99 | 1.15 | 1.41 | 1.10 | 0.42 | 1.23 | 0.35 | 0.64 | 0.60 | 0.63 | 0.38 | 1.06 | 0.53 | 0.01 | 0.84 | 0.40 |
| 5.65 | 0.94 | 0.57 | 0.98 | 0.88 | 1.16 | 0.81 | 1.08 | 1.34 | 1.09 | 0.62 | 1.18 | 0.31 | 0.54 | 0.67 | 0.48 | 0.58 | 1.08 | 0.78 | 0.03 | 0.79 | 0.60 |
| 5.75 | 1.01 | 0.66 | 0.96 | 1.08 | 1.01 | 0.87 | 1.04 | 1.18 | 0.98 | 0.83 | 1.14 | 0.31 | 0.62 | 0.64 | 0.59 | 0.50 | 0.96 | 0.64 | 0.08 | 0.78 | 0.39 |
| 5.85 | 1.24 | 0.70 | 1.00 | 1.19 | 1.28 | 0.86 | 0.96 | 1.14 | 1.07 | 0.99 | 1.10 | 0.35 | 0.75 | 0.59 | 0.67 | 0.40 | 0.91 | 0.85 | 0.20 | 0.79 | 0.40 |
| 5.95 | 1.08 | 0.83 | 1.29 | 1.03 | 1.29 | 0.89 | 0.92 | 1.12 | 1.03 | 1.10 | 1.09 | 0.24 | 0.67 | 0.57 | 0.73 | 0.31 | 0.99 | 0.69 | 0.55 | 0.75 | 0.44 |

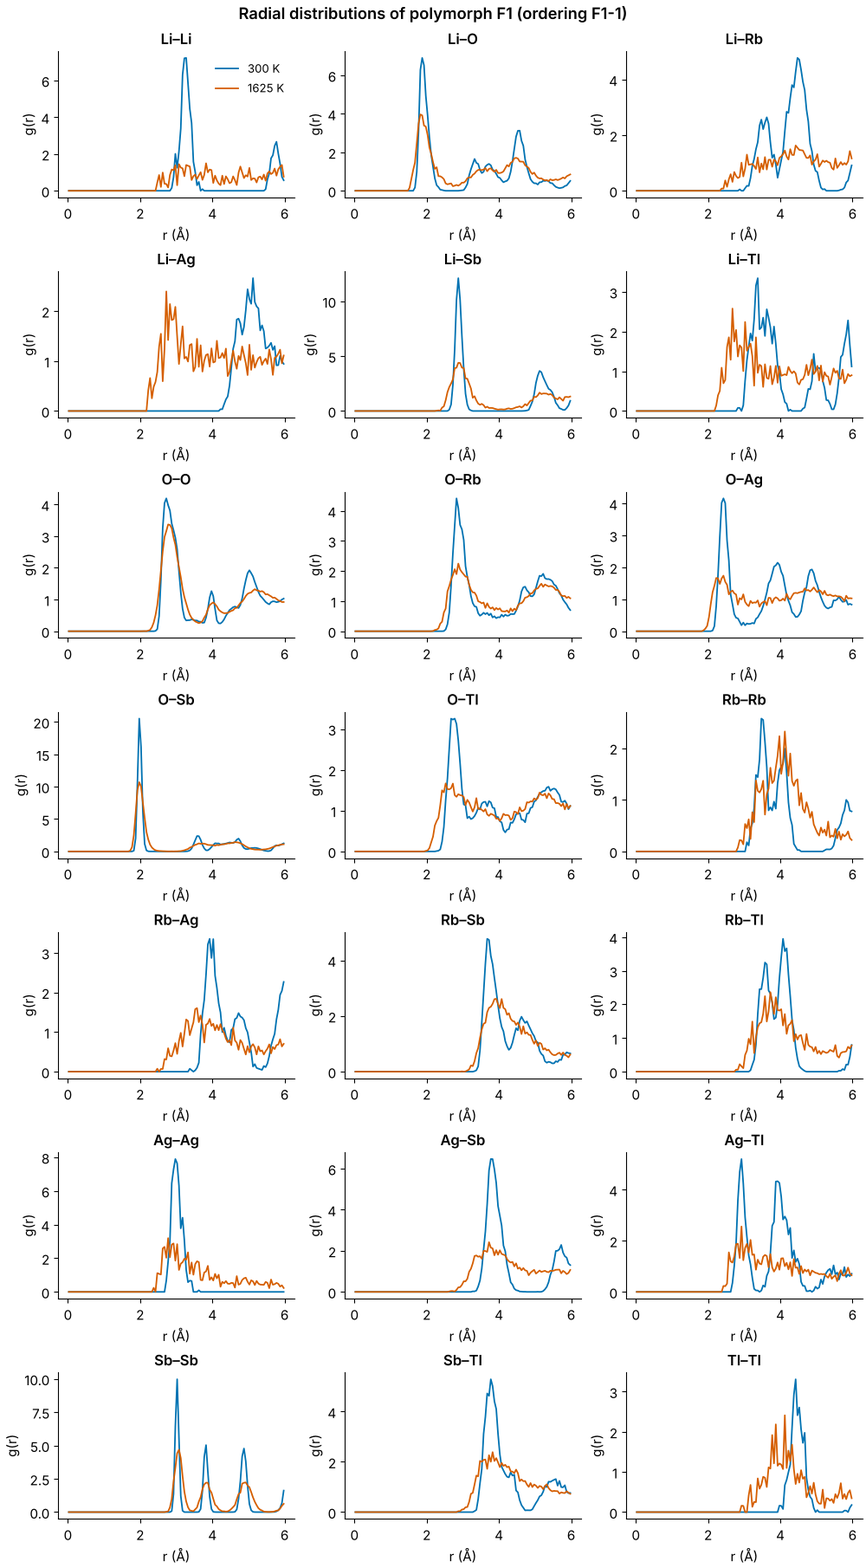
The radial distribution of each pair of elements in polymorph F1 (ordering F1-1), at 300 and 1625 K.

The number of neighbours is the integral of 4πr²ρ g(r) out to the minimum after the first peak, on the finer steps. A peak under 0.8 doesn't count, and a pair is left out unless g(r), smoothed, then falls to under 1 and under 0.6 of the peak within the range gathered.

| T (K) | Pair | Peak (Å) | Height | Minimum (Å) | Of the second round the first | Of the first round the second |
| --- | --- | --- | --- | --- | --- | --- |
| 300 | Li–Li | 3.28 | 7.2 | 3.90 | 1.00 | 1.00 |
| 625 | Li–Li | 3.33 | 6.2 | 4.05 | 1.00 | 1.00 |
| 1300 | Li–Li | 3.38 | 3.5 | 4.80 | 1.00 | 1.00 |
| 300 | Li–O | 1.88 | 6.9 | 2.65 | 4.00 | 0.30 |
| 625 | Li–O | 1.88 | 6.0 | 2.75 | 4.00 | 0.30 |
| 950 | Li–O | 1.88 | 5.0 | 2.80 | 4.01 | 0.30 |
| 1300 | Li–O | 1.93 | 4.6 | 2.75 | 3.98 | 0.29 |
| 1625 | Li–O | 1.83 | 4.0 | 2.80 | 3.92 | 0.29 |
| 300 | Li–Rb | 3.62 | 2.6 | 3.95 | 0.98 | 0.66 |
| 950 | Li–Rb | 4.53 | 3.9 | 5.55 | 4.49 | 2.99 |
| 1300 | Li–Rb | 4.28 | 3.9 | 5.50 | 4.44 | 2.96 |
| 1625 | Li–Ag | 2.73 | 2.4 | 4.50 | 1.11 | 1.11 |
| 300 | Li–Sb | 2.88 | 12.1 | 3.40 | 4.00 | 0.89 |
| 625 | Li–Sb | 2.88 | 8.8 | 3.75 | 4.00 | 0.89 |
| 950 | Li–Sb | 2.88 | 6.9 | 3.90 | 4.00 | 0.89 |
| 1300 | Li–Sb | 2.88 | 5.9 | 4.25 | 4.00 | 0.89 |
| 1625 | Li–Sb | 2.88 | 4.4 | 4.10 | 4.02 | 0.89 |
| 300 | Li–Tl | 3.38 | 3.3 | 4.45 | 1.00 | 1.00 |
| 625 | Li–Tl | 3.43 | 3.1 | 4.40 | 0.99 | 0.99 |
| 950 | Li–Tl | 3.48 | 2.4 | 4.45 | 1.00 | 1.00 |
| 1300 | Li–Tl | 3.48 | 2.2 | 4.45 | 0.98 | 0.98 |
| 1625 | Li–Tl | 2.68 | 2.6 | 4.55 | 1.10 | 1.10 |
| 300 | O–O | 2.73 | 4.2 | 3.70 | 9.06 | 9.06 |
| 625 | O–O | 2.73 | 3.8 | 3.70 | 8.96 | 8.96 |
| 950 | O–O | 2.78 | 3.7 | 3.60 | 8.67 | 8.67 |
| 1300 | O–O | 2.78 | 3.5 | 3.60 | 8.56 | 8.56 |
| 1625 | O–O | 2.78 | 3.4 | 3.65 | 8.58 | 8.58 |
| 300 | O–Rb | 2.83 | 4.4 | 3.95 | 1.16 | 10.48 |
| 625 | O–Rb | 2.88 | 3.3 | 4.15 | 1.25 | 11.28 |
| 950 | O–Rb | 2.93 | 2.8 | 4.15 | 1.24 | 11.17 |
| 1300 | O–Rb | 2.93 | 2.5 | 4.15 | 1.23 | 11.10 |
| 1625 | O–Rb | 2.88 | 2.2 | 4.20 | 1.23 | 11.09 |
| 300 | O–Ag | 2.43 | 4.2 | 3.05 | 0.33 | 4.43 |
| 625 | O–Ag | 2.43 | 3.1 | 3.20 | 0.35 | 4.78 |
| 950 | O–Ag | 2.38 | 2.3 | 3.15 | 0.35 | 4.67 |
| 1300 | O–Ag | 2.48 | 2.0 | 3.25 | 0.38 | 5.07 |
| 1625 | O–Ag | 2.43 | 1.7 | 3.15 | 0.33 | 4.51 |
| 300 | O–Sb | 1.98 | 20.5 | 2.45 | 2.00 | 6.00 |
| 625 | O–Sb | 1.98 | 16.1 | 2.60 | 2.00 | 6.00 |
| 950 | O–Sb | 1.98 | 13.7 | 2.70 | 2.00 | 6.00 |
| 1300 | O–Sb | 1.98 | 11.9 | 2.90 | 2.00 | 6.00 |
| 1625 | O–Sb | 1.98 | 10.7 | 2.85 | 2.00 | 6.00 |
| 300 | O–Tl | 2.78 | 3.3 | 3.25 | 0.47 | 6.39 |
| 625 | O–Tl | 2.78 | 2.6 | 4.30 | 0.99 | 13.38 |
| 950 | O–Tl | 2.78 | 2.4 | 4.30 | 0.97 | 13.15 |
| 1300 | O–Tl | 2.78 | 2.1 | 4.35 | 0.97 | 13.14 |
| 1625 | O–Tl | 2.53 | 1.7 | 4.05 | 0.75 | 10.15 |
| 300 | Rb–Rb | 3.48 | 2.6 | 3.80 | 0.65 | 0.65 |
| 625 | Rb–Rb | 3.38 | 1.7 | 4.80 | 1.33 | 1.33 |
| 950 | Rb–Rb | 3.38 | 1.8 | 4.85 | 1.33 | 1.33 |
| 1300 | Rb–Rb | 3.43 | 2.1 | 4.95 | 1.36 | 1.36 |
| 1625 | Rb–Rb | 4.12 | 2.3 | 5.70 | 2.48 | 2.48 |
| 300 | Rb–Ag | 3.93 | 3.4 | 4.45 | 0.99 | 1.49 |
| 625 | Rb–Ag | 3.93 | 2.8 | 5.40 | 1.68 | 2.52 |
| 950 | Rb–Ag | 3.93 | 2.6 | 5.35 | 1.65 | 2.48 |
| 1300 | Rb–Ag | 4.08 | 2.0 | 5.35 | 1.66 | 2.49 |
| 1625 | Rb–Ag | 3.58 | 1.6 | 5.45 | 1.43 | 2.15 |
| 300 | Rb–Sb | 3.68 | 4.8 | 4.30 | 5.60 | 1.87 |
| 625 | Rb–Sb | 3.73 | 4.2 | 5.55 | 11.21 | 3.74 |
| 950 | Rb–Tl | 3.88 | 2.7 | 5.25 | 1.67 | 2.51 |
| 1300 | Rb–Tl | 3.93 | 2.5 | 5.25 | 1.67 | 2.51 |
| 1625 | Rb–Tl | 3.73 | 2.4 | 5.65 | 1.88 | 2.82 |
| 300 | Ag–Ag | 2.98 | 7.9 | 3.80 | 1.00 | 1.00 |
| 625 | Ag–Ag | 2.93 | 5.3 | 4.20 | 1.00 | 1.00 |
| 950 | Ag–Ag | 2.78 | 6.1 | 4.20 | 1.00 | 1.00 |
| 1300 | Ag–Ag | 2.83 | 5.5 | 4.35 | 0.99 | 0.99 |
| 1625 | Ag–Ag | 2.78 | 3.2 | 4.55 | 1.21 | 1.21 |
| 300 | Ag–Sb | 3.78 | 6.5 | 4.90 | 8.00 | 1.78 |
| 625 | Ag–Sb | 3.88 | 5.1 | 4.95 | 8.01 | 1.78 |
| 950 | Ag–Sb | 3.93 | 4.2 | 4.95 | 8.00 | 1.78 |
| 1300 | Ag–Sb | 3.83 | 3.4 | 4.95 | 8.02 | 1.78 |
| 1625 | Ag–Sb | 3.73 | 2.4 | 4.85 | 7.16 | 1.59 |
| 300 | Ag–Tl | 2.93 | 5.2 | 3.40 | 0.50 | 0.50 |
| 625 | Ag–Tl | 2.98 | 3.4 | 3.45 | 0.48 | 0.48 |
| 1625 | Ag–Tl | 2.93 | 2.6 | 5.25 | 1.62 | 1.62 |
| 300 | Sb–Sb | 3.03 | 10.0 | 3.35 | 2.00 | 2.00 |
| 625 | Sb–Sb | 3.03 | 7.4 | 3.45 | 2.00 | 2.00 |
| 950 | Sb–Sb | 3.03 | 6.0 | 3.45 | 2.00 | 2.00 |
| 1300 | Sb–Sb | 3.08 | 5.2 | 3.45 | 2.00 | 2.00 |
| 1625 | Sb–Sb | 3.08 | 4.7 | 3.45 | 2.00 | 2.00 |
| 300 | Sb–Tl | 3.78 | 5.3 | 4.85 | 1.78 | 8.01 |
| 625 | Sb–Tl | 3.78 | 4.3 | 4.90 | 1.80 | 8.10 |
| 950 | Sb–Tl | 3.88 | 3.7 | 4.95 | 1.82 | 8.20 |
| 1300 | Sb–Tl | 3.83 | 3.4 | 5.05 | 1.91 | 8.58 |
| 1625 | Sb–Tl | 3.83 | 2.4 | 5.80 | 2.55 | 11.47 |
| 300 | Tl–Tl | 4.42 | 3.3 | 5.20 | 1.00 | 1.00 |
| 625 | Tl–Tl | 4.48 | 2.2 | 5.45 | 1.00 | 1.00 |
| 950 | Tl–Tl | 4.53 | 2.3 | 5.40 | 1.00 | 1.00 |
| 1300 | Tl–Tl | 4.53 | 1.8 | 5.35 | 0.99 | 0.99 |

#### Vibrational spectra

Each element's spectrum is the power of the Fourier transform of its velocities, in overlapping windows of 4 ps, with the frequencies corrected for the time step. For comparison the 1080 harmonic modes of the same box were found at 0 K by finite displacements, up to 26.8 THz, and none is imaginary beyond 0.3i THz. The difference between the two is from expansion and anharmonic motion.

The spectrum of Li in 1/THz, smoothed by a Gaussian of σ = 0.30 THz, up to 30.8 THz and without the empty rows:

| THz | Harmonic | 300 K | 625 K | 950 K | 1300 K | 1625 K |
| --- | --- | --- | --- | --- | --- | --- |
| 0.25 | 0.000 | 0.000 | 0.000 | 0.001 | 0.001 | 0.006 |
| 0.75 | 0.001 | 0.001 | 0.001 | 0.002 | 0.002 | 0.010 |
| 1.25 | 0.003 | 0.003 | 0.004 | 0.004 | 0.004 | 0.014 |
| 1.75 | 0.004 | 0.004 | 0.005 | 0.005 | 0.005 | 0.015 |
| 2.25 | 0.004 | 0.004 | 0.005 | 0.006 | 0.007 | 0.017 |
| 2.75 | 0.006 | 0.006 | 0.007 | 0.008 | 0.009 | 0.020 |
| 3.25 | 0.008 | 0.009 | 0.010 | 0.010 | 0.011 | 0.023 |
| 3.75 | 0.009 | 0.009 | 0.008 | 0.010 | 0.011 | 0.027 |
| 4.25 | 0.008 | 0.008 | 0.008 | 0.009 | 0.010 | 0.027 |
| 4.75 | 0.006 | 0.007 | 0.008 | 0.009 | 0.010 | 0.028 |
| 5.25 | 0.005 | 0.006 | 0.007 | 0.010 | 0.014 | 0.031 |
| 5.75 | 0.008 | 0.010 | 0.010 | 0.014 | 0.018 | 0.036 |
| 6.25 | 0.012 | 0.013 | 0.015 | 0.018 | 0.021 | 0.038 |
| 6.75 | 0.018 | 0.019 | 0.023 | 0.026 | 0.027 | 0.043 |
| 7.25 | 0.029 | 0.027 | 0.033 | 0.033 | 0.036 | 0.048 |
| 7.75 | 0.038 | 0.034 | 0.041 | 0.036 | 0.040 | 0.053 |
| 8.25 | 0.035 | 0.033 | 0.033 | 0.034 | 0.038 | 0.059 |
| 8.75 | 0.032 | 0.030 | 0.030 | 0.035 | 0.040 | 0.067 |
| 9.25 | 0.038 | 0.034 | 0.037 | 0.042 | 0.051 | 0.071 |
| 9.75 | 0.066 | 0.044 | 0.044 | 0.046 | 0.060 | 0.079 |
| 10.25 | 0.054 | 0.048 | 0.051 | 0.058 | 0.076 | 0.085 |
| 10.75 | 0.077 | 0.077 | 0.071 | 0.086 | 0.100 | 0.085 |
| 11.25 | 0.114 | 0.123 | 0.105 | 0.121 | 0.114 | 0.083 |
| 11.75 | 0.074 | 0.108 | 0.120 | 0.127 | 0.108 | 0.078 |
| 12.25 | 0.071 | 0.082 | 0.100 | 0.109 | 0.105 | 0.071 |
| 12.75 | 0.049 | 0.069 | 0.088 | 0.099 | 0.100 | 0.069 |
| 13.25 | 0.048 | 0.077 | 0.089 | 0.093 | 0.093 | 0.065 |
| 13.75 | 0.049 | 0.077 | 0.082 | 0.090 | 0.091 | 0.062 |
| 14.25 | 0.055 | 0.084 | 0.091 | 0.098 | 0.092 | 0.061 |
| 14.75 | 0.092 | 0.094 | 0.105 | 0.103 | 0.090 | 0.058 |
| 15.25 | 0.112 | 0.111 | 0.125 | 0.096 | 0.081 | 0.054 |
| 15.75 | 0.148 | 0.133 | 0.117 | 0.086 | 0.073 | 0.051 |
| 16.25 | 0.158 | 0.124 | 0.092 | 0.079 | 0.061 | 0.047 |
| 16.75 | 0.144 | 0.090 | 0.082 | 0.066 | 0.059 | 0.041 |
| 17.25 | 0.081 | 0.080 | 0.075 | 0.058 | 0.052 | 0.038 |
| 17.75 | 0.067 | 0.081 | 0.063 | 0.051 | 0.042 | 0.035 |
| 18.25 | 0.071 | 0.067 | 0.052 | 0.039 | 0.035 | 0.031 |
| 18.75 | 0.068 | 0.060 | 0.040 | 0.030 | 0.028 | 0.026 |
| 19.25 | 0.068 | 0.044 | 0.025 | 0.022 | 0.021 | 0.023 |
| 19.75 | 0.049 | 0.020 | 0.014 | 0.016 | 0.017 | 0.024 |
| 20.25 | 0.009 | 0.007 | 0.009 | 0.012 | 0.015 | 0.022 |
| 20.75 | 0.000 | 0.004 | 0.006 | 0.009 | 0.013 | 0.018 |
| 21.25 | 0.000 | 0.003 | 0.005 | 0.008 | 0.011 | 0.015 |
| 21.75 | 0.000 | 0.003 | 0.005 | 0.008 | 0.010 | 0.015 |
| 22.25 | 0.001 | 0.003 | 0.005 | 0.007 | 0.010 | 0.015 |
| 22.75 | 0.002 | 0.003 | 0.005 | 0.007 | 0.009 | 0.013 |
| 23.25 | 0.002 | 0.003 | 0.004 | 0.006 | 0.007 | 0.010 |
| 23.75 | 0.002 | 0.002 | 0.004 | 0.005 | 0.007 | 0.009 |
| 24.25 | 0.001 | 0.002 | 0.003 | 0.004 | 0.006 | 0.008 |
| 24.75 | 0.001 | 0.002 | 0.003 | 0.004 | 0.006 | 0.008 |
| 25.25 | 0.001 | 0.002 | 0.003 | 0.004 | 0.005 | 0.007 |
| 25.75 | 0.001 | 0.001 | 0.002 | 0.003 | 0.004 | 0.006 |
| 26.25 | 0.000 | 0.001 | 0.002 | 0.003 | 0.004 | 0.005 |
| 26.75 | 0.000 | 0.001 | 0.002 | 0.003 | 0.004 | 0.004 |
| 27.25 | 0.000 | 0.001 | 0.002 | 0.003 | 0.003 | 0.004 |
| 27.75 | 0.000 | 0.001 | 0.002 | 0.003 | 0.003 | 0.004 |
| 28.25 | 0.000 | 0.001 | 0.002 | 0.003 | 0.003 | 0.003 |
| 28.75 | 0.000 | 0.001 | 0.002 | 0.002 | 0.003 | 0.003 |
| 29.25 | 0.000 | 0.001 | 0.002 | 0.002 | 0.002 | 0.003 |
| 29.75 | 0.000 | 0.001 | 0.002 | 0.002 | 0.002 | 0.002 |
| 30.25 | 0.000 | 0.001 | 0.002 | 0.002 | 0.002 | 0.002 |
| 30.75 | 0.000 | 0.001 | 0.001 | 0.002 | 0.002 | 0.002 |

The spectrum of O in 1/THz, smoothed by a Gaussian of σ = 0.30 THz, up to 30.8 THz and without the empty rows:

| THz | Harmonic | 300 K | 625 K | 950 K | 1300 K | 1625 K |
| --- | --- | --- | --- | --- | --- | --- |
| 0.25 | 0.001 | 0.001 | 0.001 | 0.001 | 0.001 | 0.002 |
| 0.75 | 0.002 | 0.003 | 0.004 | 0.005 | 0.005 | 0.005 |
| 1.25 | 0.006 | 0.007 | 0.008 | 0.009 | 0.009 | 0.008 |
| 1.75 | 0.008 | 0.009 | 0.011 | 0.011 | 0.011 | 0.011 |
| 2.25 | 0.010 | 0.011 | 0.013 | 0.013 | 0.015 | 0.015 |
| 2.75 | 0.014 | 0.016 | 0.017 | 0.018 | 0.019 | 0.017 |
| 3.25 | 0.016 | 0.017 | 0.019 | 0.020 | 0.019 | 0.018 |
| 3.75 | 0.017 | 0.018 | 0.017 | 0.019 | 0.019 | 0.019 |
| 4.25 | 0.018 | 0.017 | 0.017 | 0.019 | 0.019 | 0.020 |
| 4.75 | 0.016 | 0.016 | 0.018 | 0.018 | 0.020 | 0.021 |
| 5.25 | 0.017 | 0.020 | 0.021 | 0.023 | 0.027 | 0.027 |
| 5.75 | 0.025 | 0.030 | 0.031 | 0.034 | 0.037 | 0.037 |
| 6.25 | 0.042 | 0.043 | 0.043 | 0.045 | 0.049 | 0.046 |
| 6.75 | 0.052 | 0.051 | 0.051 | 0.054 | 0.055 | 0.056 |
| 7.25 | 0.055 | 0.053 | 0.056 | 0.058 | 0.054 | 0.058 |
| 7.75 | 0.055 | 0.052 | 0.053 | 0.052 | 0.048 | 0.055 |
| 8.25 | 0.044 | 0.046 | 0.045 | 0.043 | 0.044 | 0.055 |
| 8.75 | 0.038 | 0.042 | 0.044 | 0.044 | 0.047 | 0.059 |
| 9.25 | 0.053 | 0.054 | 0.055 | 0.056 | 0.056 | 0.064 |
| 9.75 | 0.063 | 0.062 | 0.062 | 0.062 | 0.062 | 0.064 |
| 10.25 | 0.057 | 0.064 | 0.062 | 0.061 | 0.062 | 0.062 |
| 10.75 | 0.062 | 0.063 | 0.057 | 0.056 | 0.059 | 0.061 |
| 11.25 | 0.054 | 0.053 | 0.051 | 0.056 | 0.060 | 0.065 |
| 11.75 | 0.048 | 0.052 | 0.052 | 0.060 | 0.065 | 0.069 |
| 12.25 | 0.054 | 0.053 | 0.055 | 0.061 | 0.066 | 0.070 |
| 12.75 | 0.047 | 0.056 | 0.059 | 0.064 | 0.065 | 0.068 |
| 13.25 | 0.049 | 0.057 | 0.064 | 0.067 | 0.067 | 0.066 |
| 13.75 | 0.053 | 0.059 | 0.067 | 0.070 | 0.071 | 0.063 |
| 14.25 | 0.061 | 0.066 | 0.074 | 0.074 | 0.070 | 0.060 |
| 14.75 | 0.078 | 0.075 | 0.076 | 0.070 | 0.064 | 0.059 |
| 15.25 | 0.080 | 0.073 | 0.070 | 0.064 | 0.063 | 0.059 |
| 15.75 | 0.075 | 0.068 | 0.067 | 0.065 | 0.065 | 0.061 |
| 16.25 | 0.068 | 0.069 | 0.067 | 0.066 | 0.065 | 0.062 |
| 16.75 | 0.071 | 0.071 | 0.064 | 0.064 | 0.066 | 0.061 |
| 17.25 | 0.069 | 0.067 | 0.067 | 0.067 | 0.065 | 0.058 |
| 17.75 | 0.071 | 0.077 | 0.077 | 0.066 | 0.057 | 0.050 |
| 18.25 | 0.088 | 0.080 | 0.070 | 0.053 | 0.044 | 0.041 |
| 18.75 | 0.079 | 0.064 | 0.047 | 0.035 | 0.030 | 0.031 |
| 19.25 | 0.049 | 0.036 | 0.024 | 0.021 | 0.021 | 0.025 |
| 19.75 | 0.018 | 0.014 | 0.012 | 0.014 | 0.016 | 0.022 |
| 20.25 | 0.003 | 0.005 | 0.008 | 0.012 | 0.015 | 0.022 |
| 20.75 | 0.000 | 0.004 | 0.008 | 0.013 | 0.016 | 0.021 |
| 21.25 | 0.001 | 0.006 | 0.011 | 0.016 | 0.018 | 0.021 |
| 21.75 | 0.009 | 0.014 | 0.018 | 0.019 | 0.021 | 0.021 |
| 22.25 | 0.020 | 0.024 | 0.026 | 0.023 | 0.022 | 0.020 |
| 22.75 | 0.030 | 0.029 | 0.026 | 0.025 | 0.022 | 0.019 |
| 23.25 | 0.030 | 0.026 | 0.024 | 0.022 | 0.020 | 0.016 |
| 23.75 | 0.026 | 0.023 | 0.021 | 0.020 | 0.018 | 0.014 |
| 24.25 | 0.020 | 0.021 | 0.018 | 0.017 | 0.016 | 0.012 |
| 24.75 | 0.021 | 0.018 | 0.015 | 0.015 | 0.013 | 0.010 |
| 25.25 | 0.022 | 0.012 | 0.012 | 0.011 | 0.009 | 0.007 |
| 25.75 | 0.009 | 0.009 | 0.011 | 0.008 | 0.007 | 0.006 |
| 26.25 | 0.009 | 0.010 | 0.006 | 0.006 | 0.006 | 0.005 |
| 26.75 | 0.013 | 0.005 | 0.004 | 0.004 | 0.004 | 0.004 |
| 27.25 | 0.002 | 0.002 | 0.003 | 0.004 | 0.004 | 0.004 |
| 27.75 | 0.000 | 0.001 | 0.002 | 0.003 | 0.003 | 0.003 |
| 28.25 | 0.000 | 0.001 | 0.002 | 0.002 | 0.003 | 0.003 |
| 28.75 | 0.000 | 0.001 | 0.002 | 0.002 | 0.003 | 0.003 |
| 29.25 | 0.000 | 0.001 | 0.001 | 0.002 | 0.002 | 0.002 |
| 29.75 | 0.000 | 0.001 | 0.001 | 0.002 | 0.002 | 0.002 |
| 30.25 | 0.000 | 0.001 | 0.001 | 0.002 | 0.002 | 0.002 |
| 30.75 | 0.000 | 0.001 | 0.001 | 0.001 | 0.002 | 0.002 |

The spectrum of Rb in 1/THz, smoothed by a Gaussian of σ = 0.30 THz, up to 30.8 THz and without the empty rows:

| THz | Harmonic | 300 K | 625 K | 950 K | 1300 K | 1625 K |
| --- | --- | --- | --- | --- | --- | --- |
| 0.25 | 0.006 | 0.005 | 0.007 | 0.012 | 0.023 | 0.053 |
| 0.75 | 0.031 | 0.042 | 0.050 | 0.065 | 0.082 | 0.109 |
| 1.25 | 0.077 | 0.086 | 0.104 | 0.119 | 0.139 | 0.181 |
| 1.75 | 0.223 | 0.215 | 0.219 | 0.245 | 0.242 | 0.262 |
| 2.25 | 0.332 | 0.320 | 0.311 | 0.341 | 0.330 | 0.336 |
| 2.75 | 0.455 | 0.484 | 0.476 | 0.438 | 0.415 | 0.364 |
| 3.25 | 0.395 | 0.399 | 0.409 | 0.372 | 0.350 | 0.280 |
| 3.75 | 0.245 | 0.226 | 0.212 | 0.197 | 0.189 | 0.168 |
| 4.25 | 0.143 | 0.121 | 0.099 | 0.092 | 0.096 | 0.096 |
| 4.75 | 0.046 | 0.046 | 0.047 | 0.043 | 0.050 | 0.049 |
| 5.25 | 0.012 | 0.018 | 0.021 | 0.021 | 0.025 | 0.026 |
| 5.75 | 0.006 | 0.010 | 0.012 | 0.014 | 0.015 | 0.018 |
| 6.25 | 0.007 | 0.007 | 0.008 | 0.010 | 0.011 | 0.011 |
| 6.75 | 0.005 | 0.005 | 0.006 | 0.007 | 0.008 | 0.008 |
| 7.25 | 0.003 | 0.003 | 0.004 | 0.005 | 0.005 | 0.006 |
| 7.75 | 0.002 | 0.002 | 0.003 | 0.003 | 0.004 | 0.004 |
| 8.25 | 0.001 | 0.002 | 0.002 | 0.002 | 0.003 | 0.003 |
| 8.75 | 0.001 | 0.001 | 0.001 | 0.002 | 0.002 | 0.002 |
| 9.25 | 0.001 | 0.001 | 0.001 | 0.002 | 0.002 | 0.002 |
| 9.75 | 0.001 | 0.001 | 0.001 | 0.001 | 0.001 | 0.002 |
| 10.25 | 0.001 | 0.001 | 0.001 | 0.001 | 0.001 | 0.001 |
| 10.75 | 0.001 | 0.001 | 0.001 | 0.001 | 0.001 | 0.001 |
| 11.25 | 0.000 | 0.001 | 0.001 | 0.001 | 0.001 | 0.001 |
| 11.75 | 0.000 | 0.000 | 0.001 | 0.001 | 0.001 | 0.001 |
| 12.25 | 0.000 | 0.000 | 0.000 | 0.001 | 0.001 | 0.001 |
| 12.75 | 0.000 | 0.000 | 0.000 | 0.000 | 0.001 | 0.001 |
| 13.25 | 0.000 | 0.000 | 0.000 | 0.000 | 0.000 | 0.001 |

The spectrum of Ag in 1/THz, smoothed by a Gaussian of σ = 0.30 THz, up to 30.8 THz and without the empty rows:

| THz | Harmonic | 300 K | 625 K | 950 K | 1300 K | 1625 K |
| --- | --- | --- | --- | --- | --- | --- |
| 0.25 | 0.009 | 0.007 | 0.011 | 0.016 | 0.046 | 0.143 |
| 0.75 | 0.050 | 0.054 | 0.072 | 0.103 | 0.170 | 0.283 |
| 1.25 | 0.139 | 0.181 | 0.245 | 0.338 | 0.369 | 0.368 |
| 1.75 | 0.391 | 0.435 | 0.508 | 0.587 | 0.509 | 0.338 |
| 2.25 | 0.558 | 0.587 | 0.562 | 0.479 | 0.405 | 0.249 |
| 2.75 | 0.541 | 0.437 | 0.325 | 0.214 | 0.202 | 0.168 |
| 3.25 | 0.173 | 0.141 | 0.116 | 0.092 | 0.101 | 0.113 |
| 3.75 | 0.047 | 0.054 | 0.053 | 0.056 | 0.059 | 0.079 |
| 4.25 | 0.030 | 0.034 | 0.034 | 0.034 | 0.035 | 0.058 |
| 4.75 | 0.017 | 0.021 | 0.021 | 0.019 | 0.023 | 0.043 |
| 5.25 | 0.008 | 0.012 | 0.012 | 0.013 | 0.017 | 0.031 |
| 5.75 | 0.006 | 0.008 | 0.009 | 0.010 | 0.012 | 0.021 |
| 6.25 | 0.006 | 0.006 | 0.007 | 0.007 | 0.008 | 0.014 |
| 6.75 | 0.005 | 0.005 | 0.005 | 0.005 | 0.006 | 0.010 |
| 7.25 | 0.003 | 0.003 | 0.003 | 0.004 | 0.005 | 0.008 |
| 7.75 | 0.002 | 0.002 | 0.003 | 0.003 | 0.004 | 0.006 |
| 8.25 | 0.001 | 0.002 | 0.002 | 0.002 | 0.003 | 0.005 |
| 8.75 | 0.001 | 0.001 | 0.002 | 0.002 | 0.002 | 0.004 |
| 9.25 | 0.001 | 0.001 | 0.001 | 0.002 | 0.002 | 0.003 |
| 9.75 | 0.001 | 0.001 | 0.001 | 0.002 | 0.002 | 0.003 |
| 10.25 | 0.001 | 0.001 | 0.001 | 0.001 | 0.001 | 0.002 |
| 10.75 | 0.001 | 0.001 | 0.001 | 0.001 | 0.001 | 0.002 |
| 11.25 | 0.001 | 0.001 | 0.001 | 0.001 | 0.001 | 0.002 |
| 11.75 | 0.000 | 0.001 | 0.001 | 0.001 | 0.001 | 0.001 |
| 12.25 | 0.000 | 0.000 | 0.001 | 0.001 | 0.001 | 0.001 |
| 12.75 | 0.000 | 0.000 | 0.000 | 0.001 | 0.001 | 0.001 |
| 13.25 | 0.000 | 0.000 | 0.000 | 0.001 | 0.001 | 0.001 |
| 13.75 | 0.000 | 0.000 | 0.000 | 0.000 | 0.001 | 0.001 |
| 14.25 | 0.000 | 0.000 | 0.000 | 0.000 | 0.001 | 0.001 |
| 14.75 | 0.000 | 0.000 | 0.000 | 0.000 | 0.001 | 0.001 |
| 15.25 | 0.000 | 0.000 | 0.000 | 0.000 | 0.000 | 0.001 |
| 15.75 | 0.000 | 0.000 | 0.000 | 0.000 | 0.000 | 0.001 |
| 16.25 | 0.000 | 0.000 | 0.000 | 0.000 | 0.000 | 0.001 |
| 16.75 | 0.000 | 0.000 | 0.000 | 0.000 | 0.000 | 0.001 |
| 17.25 | 0.000 | 0.000 | 0.000 | 0.000 | 0.000 | 0.001 |

The spectrum of Sb in 1/THz, smoothed by a Gaussian of σ = 0.30 THz, up to 30.8 THz and without the empty rows:

| THz | Harmonic | 300 K | 625 K | 950 K | 1300 K | 1625 K |
| --- | --- | --- | --- | --- | --- | --- |
| 0.25 | 0.009 | 0.003 | 0.004 | 0.006 | 0.007 | 0.011 |
| 0.75 | 0.013 | 0.014 | 0.017 | 0.023 | 0.021 | 0.026 |
| 1.25 | 0.033 | 0.037 | 0.041 | 0.044 | 0.041 | 0.044 |
| 1.75 | 0.045 | 0.049 | 0.054 | 0.052 | 0.055 | 0.062 |
| 2.25 | 0.063 | 0.068 | 0.069 | 0.076 | 0.085 | 0.096 |
| 2.75 | 0.097 | 0.110 | 0.109 | 0.118 | 0.118 | 0.121 |
| 3.25 | 0.113 | 0.125 | 0.126 | 0.129 | 0.134 | 0.136 |
| 3.75 | 0.137 | 0.142 | 0.136 | 0.150 | 0.157 | 0.152 |
| 4.25 | 0.170 | 0.147 | 0.158 | 0.160 | 0.159 | 0.153 |
| 4.75 | 0.149 | 0.137 | 0.143 | 0.124 | 0.126 | 0.118 |
| 5.25 | 0.087 | 0.092 | 0.091 | 0.085 | 0.094 | 0.097 |
| 5.75 | 0.074 | 0.076 | 0.084 | 0.088 | 0.089 | 0.090 |
| 6.25 | 0.086 | 0.084 | 0.090 | 0.090 | 0.089 | 0.082 |
| 6.75 | 0.089 | 0.086 | 0.087 | 0.085 | 0.084 | 0.079 |
| 7.25 | 0.079 | 0.075 | 0.074 | 0.082 | 0.078 | 0.076 |
| 7.75 | 0.066 | 0.072 | 0.070 | 0.078 | 0.073 | 0.072 |
| 8.25 | 0.057 | 0.068 | 0.064 | 0.065 | 0.062 | 0.066 |
| 8.75 | 0.054 | 0.060 | 0.061 | 0.060 | 0.060 | 0.062 |
| 9.25 | 0.064 | 0.071 | 0.068 | 0.062 | 0.063 | 0.057 |
| 9.75 | 0.070 | 0.070 | 0.065 | 0.056 | 0.052 | 0.049 |
| 10.25 | 0.055 | 0.056 | 0.051 | 0.045 | 0.038 | 0.038 |
| 10.75 | 0.054 | 0.043 | 0.034 | 0.030 | 0.028 | 0.028 |
| 11.25 | 0.036 | 0.029 | 0.022 | 0.023 | 0.022 | 0.024 |
| 11.75 | 0.021 | 0.022 | 0.020 | 0.022 | 0.021 | 0.023 |
| 12.25 | 0.021 | 0.019 | 0.019 | 0.019 | 0.019 | 0.021 |
| 12.75 | 0.016 | 0.016 | 0.017 | 0.018 | 0.018 | 0.020 |
| 13.25 | 0.014 | 0.017 | 0.019 | 0.019 | 0.018 | 0.018 |
| 13.75 | 0.016 | 0.017 | 0.019 | 0.019 | 0.019 | 0.017 |
| 14.25 | 0.016 | 0.017 | 0.020 | 0.019 | 0.018 | 0.015 |
| 14.75 | 0.019 | 0.019 | 0.020 | 0.017 | 0.016 | 0.014 |
| 15.25 | 0.020 | 0.018 | 0.017 | 0.015 | 0.014 | 0.013 |
| 15.75 | 0.019 | 0.015 | 0.016 | 0.014 | 0.014 | 0.013 |
| 16.25 | 0.016 | 0.015 | 0.015 | 0.013 | 0.012 | 0.013 |
| 16.75 | 0.017 | 0.015 | 0.012 | 0.012 | 0.012 | 0.012 |
| 17.25 | 0.015 | 0.013 | 0.012 | 0.012 | 0.012 | 0.011 |
| 17.75 | 0.013 | 0.013 | 0.013 | 0.011 | 0.011 | 0.010 |
| 18.25 | 0.014 | 0.013 | 0.012 | 0.010 | 0.009 | 0.008 |
| 18.75 | 0.014 | 0.012 | 0.010 | 0.008 | 0.007 | 0.006 |
| 19.25 | 0.011 | 0.008 | 0.006 | 0.005 | 0.005 | 0.005 |
| 19.75 | 0.006 | 0.005 | 0.003 | 0.003 | 0.003 | 0.004 |
| 20.25 | 0.002 | 0.002 | 0.002 | 0.002 | 0.003 | 0.004 |
| 20.75 | 0.000 | 0.001 | 0.002 | 0.002 | 0.003 | 0.003 |
| 21.25 | 0.000 | 0.001 | 0.002 | 0.002 | 0.003 | 0.003 |
| 21.75 | 0.001 | 0.002 | 0.003 | 0.003 | 0.003 | 0.003 |
| 22.25 | 0.003 | 0.003 | 0.003 | 0.003 | 0.003 | 0.003 |
| 22.75 | 0.004 | 0.003 | 0.003 | 0.003 | 0.003 | 0.003 |
| 23.25 | 0.003 | 0.003 | 0.003 | 0.003 | 0.003 | 0.002 |
| 23.75 | 0.003 | 0.003 | 0.003 | 0.002 | 0.002 | 0.002 |
| 24.25 | 0.003 | 0.002 | 0.002 | 0.002 | 0.002 | 0.002 |
| 24.75 | 0.003 | 0.002 | 0.002 | 0.002 | 0.002 | 0.002 |
| 25.25 | 0.002 | 0.001 | 0.001 | 0.001 | 0.001 | 0.001 |
| 25.75 | 0.001 | 0.001 | 0.001 | 0.001 | 0.001 | 0.001 |
| 26.25 | 0.001 | 0.001 | 0.001 | 0.001 | 0.001 | 0.001 |
| 26.75 | 0.001 | 0.001 | 0.001 | 0.001 | 0.001 | 0.001 |
| 27.25 | 0.000 | 0.000 | 0.000 | 0.001 | 0.001 | 0.001 |
| 27.75 | 0.000 | 0.000 | 0.000 | 0.001 | 0.001 | 0.001 |
| 28.25 | 0.000 | 0.000 | 0.000 | 0.000 | 0.001 | 0.001 |
| 28.75 | 0.000 | 0.000 | 0.000 | 0.000 | 0.001 | 0.001 |
| 29.25 | 0.000 | 0.000 | 0.000 | 0.000 | 0.000 | 0.001 |

The spectrum of Tl in 1/THz, smoothed by a Gaussian of σ = 0.30 THz, up to 30.8 THz and without the empty rows:

| THz | Harmonic | 300 K | 625 K | 950 K | 1300 K | 1625 K |
| --- | --- | --- | --- | --- | --- | --- |
| 0.25 | 0.026 | 0.041 | 0.056 | 0.074 | 0.092 | 0.177 |
| 0.75 | 0.280 | 0.332 | 0.358 | 0.406 | 0.415 | 0.374 |
| 1.25 | 0.673 | 0.658 | 0.624 | 0.631 | 0.634 | 0.527 |
| 1.75 | 0.588 | 0.560 | 0.538 | 0.492 | 0.467 | 0.418 |
| 2.25 | 0.241 | 0.223 | 0.229 | 0.204 | 0.194 | 0.193 |
| 2.75 | 0.089 | 0.086 | 0.083 | 0.073 | 0.077 | 0.095 |
| 3.25 | 0.040 | 0.040 | 0.045 | 0.042 | 0.041 | 0.057 |
| 3.75 | 0.021 | 0.021 | 0.023 | 0.027 | 0.024 | 0.035 |
| 4.25 | 0.011 | 0.012 | 0.013 | 0.015 | 0.015 | 0.024 |
| 4.75 | 0.005 | 0.007 | 0.008 | 0.009 | 0.009 | 0.016 |
| 5.25 | 0.002 | 0.003 | 0.004 | 0.005 | 0.006 | 0.011 |
| 5.75 | 0.001 | 0.002 | 0.003 | 0.003 | 0.004 | 0.008 |
| 6.25 | 0.001 | 0.002 | 0.002 | 0.003 | 0.003 | 0.005 |
| 6.75 | 0.001 | 0.002 | 0.002 | 0.002 | 0.002 | 0.004 |
| 7.25 | 0.001 | 0.001 | 0.001 | 0.002 | 0.002 | 0.003 |
| 7.75 | 0.001 | 0.001 | 0.001 | 0.001 | 0.001 | 0.002 |
| 8.25 | 0.001 | 0.001 | 0.001 | 0.001 | 0.001 | 0.002 |
| 8.75 | 0.000 | 0.001 | 0.001 | 0.001 | 0.001 | 0.001 |
| 9.25 | 0.000 | 0.001 | 0.001 | 0.001 | 0.001 | 0.001 |
| 9.75 | 0.000 | 0.001 | 0.001 | 0.001 | 0.001 | 0.001 |
| 10.25 | 0.000 | 0.001 | 0.000 | 0.001 | 0.001 | 0.001 |
| 10.75 | 0.000 | 0.000 | 0.000 | 0.000 | 0.001 | 0.001 |
| 11.25 | 0.000 | 0.000 | 0.000 | 0.000 | 0.000 | 0.001 |
| 11.75 | 0.000 | 0.000 | 0.000 | 0.000 | 0.000 | 0.001 |
| 12.25 | 0.000 | 0.000 | 0.000 | 0.000 | 0.000 | 0.001 |

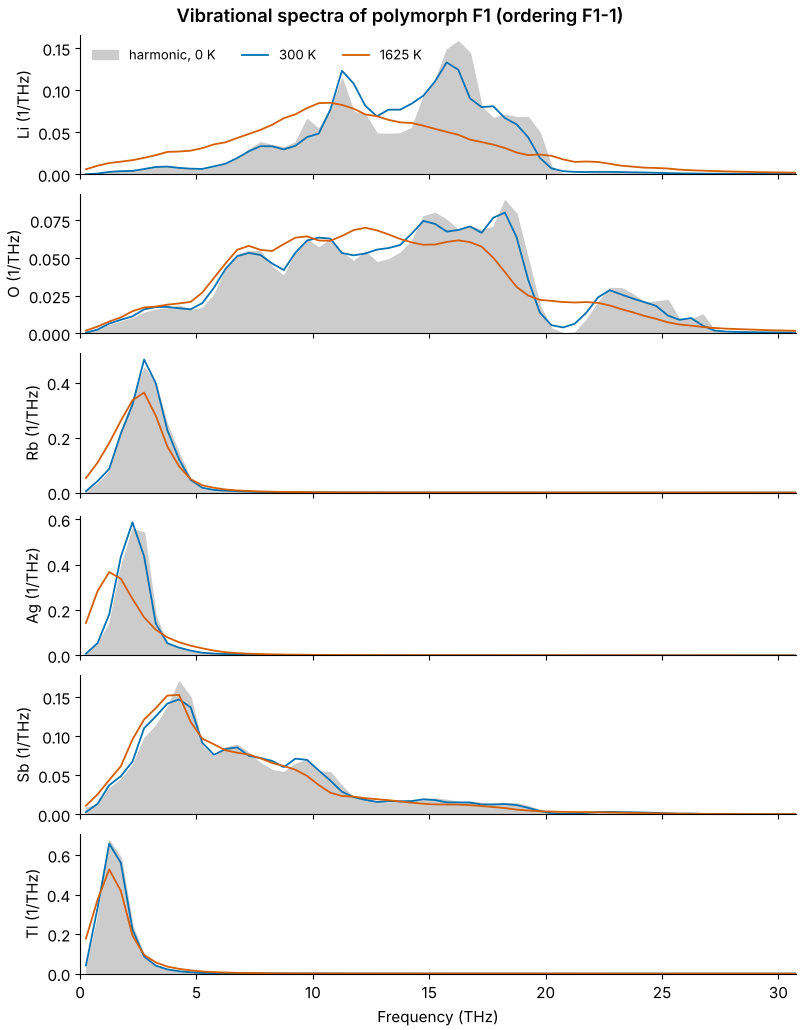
Each element's vibrational spectrum in polymorph F1 (ordering F1-1), from its velocities at 300 and 1625 K, over the harmonic spectrum of the same box at 0 K (grey). Each curve has an area of 1.

Each element's mean frequency is the first moment of its spectrum before smoothing, from 0.2 THz to a quarter above the highest harmonic mode. Broad tails count in it, so it can rise while the peaks fall. The table has it in THz, with the error from the scatter between parts of the run, and its change from the harmonic one.

| Element | Harmonic | 300 K | 625 K | 950 K | 1300 K | 1625 K |
| --- | --- | --- | --- | --- | --- | --- |
| Li | 13.95 | 13.81 ± 0.06 (−1.0%) | 13.62 ± 0.03 (−2.4%) | 13.39 ± 0.02 (−4.0%) | 13.23 ± 0.05 (−5.1%) | 12.24 ± 0.15 (−12.2%) |
| O | 13.82 | 13.60 ± 0.03 (−1.6%) | 13.45 ± 0.05 (−2.6%) | 13.28 ± 0.04 (−3.9%) | 13.14 ± 0.02 (−4.9%) | 12.94 ± 0.05 (−6.4%) |
| Rb | 2.92 | 2.91 ± 0.03 (−0.2%) | 2.89 ± 0.02 (−0.9%) | 2.84 ± 0.01 (−2.8%) | 2.82 ± 0.01 (−3.5%) | 2.70 ± 0.04 (−7.5%) |
| Ag | 2.44 | 2.41 ± 0.02 (−1.0%) | 2.32 ± 0.02 (−5.0%) | 2.21 ± 0.03 (−9.4%) | 2.18 ± 0.01 (−10.6%) | 2.23 ± 0.01 (−8.4%) |
| Sb | 7.23 | 7.15 ± 0.04 (−1.0%) | 7.00 ± 0.02 (−3.1%) | 6.85 ± 0.01 (−5.2%) | 6.77 ± 0.05 (−6.3%) | 6.67 ± 0.01 (−7.7%) |
| Tl | 1.64 | 1.62 ± 0.02 (−1.0%) | 1.62 ± 0.03 (−1.1%) | 1.59 ± 0.03 (−3.1%) | 1.57 ± 0.01 (−4.2%) | 1.66 ± 0.06 (+1.3%) |

### Ordering F1-12

#### The box

Relaxed again in the learned potential, the cell has 45 atoms, with a = 8.166, b = 8.185 and c = 10.358 Å, α = 84.9°, β = 72.6° and γ = 73.8°. Its volume is 14.098 Å³ per atom, 1.1% less than in r²SCAN+rVV10. This is the smallest cell with its shortest edges, and all directions below refer to it.

| Atom | Element | x | y | z |
| --- | --- | --- | --- | --- |
| 1 | Li | 0.2034 | 0.8974 | 0.9146 |
| 2 | Li | 0.8176 | 0.6792 | 0.5975 |
| 3 | O | 0.9808 | 0.8030 | 0.9465 |
| 4 | O | 0.1588 | 0.5624 | 0.7649 |
| 5 | O | 0.9162 | 0.4823 | 0.0026 |
| 6 | O | 0.1350 | 0.5432 | 0.1502 |
| 7 | O | 0.2583 | 0.3057 | 0.9649 |
| 8 | O | 0.0132 | 0.2800 | 0.2474 |
| 9 | O | 0.2781 | 0.3315 | 0.3436 |
| 10 | O | 0.3476 | 0.0525 | 0.2058 |
| 11 | O | 0.1030 | 0.1067 | 0.4830 |
| 12 | O | 0.3818 | 0.1348 | 0.5717 |
| 13 | O | 0.4318 | 0.8492 | 0.4513 |
| 14 | O | 0.2055 | 0.9018 | 0.7264 |
| 15 | O | 0.4666 | 0.9217 | 0.8203 |
| 16 | O | 0.5604 | 0.6537 | 0.6671 |
| 17 | O | 0.3228 | 0.6651 | 0.9310 |
| 18 | O | 0.5777 | 0.6651 | 0.0444 |
| 19 | O | 0.6874 | 0.4225 | 0.8639 |
| 20 | O | 0.5032 | 0.3066 | 0.0828 |
| 21 | O | 0.6623 | 0.4175 | 0.2520 |
| 22 | O | 0.8480 | 0.1749 | 0.0713 |
| 23 | O | 0.6164 | 0.0717 | 0.2994 |
| 24 | O | 0.7585 | 0.2187 | 0.4695 |
| 25 | O | 0.9564 | 0.9587 | 0.3144 |
| 26 | O | 0.7092 | 0.8898 | 0.5403 |
| 27 | O | 0.8576 | 0.0251 | 0.7125 |
| 28 | O | 0.0490 | 0.7691 | 0.5501 |
| 29 | O | 0.8087 | 0.6995 | 0.7749 |
| 30 | Rb | 0.0497 | 0.2557 | 0.7706 |
| 31 | Rb | 0.2880 | 0.7211 | 0.2663 |
| 32 | Rb | 0.4286 | 0.4692 | 0.5277 |
| 33 | Ag | 0.6762 | 0.9644 | 0.0664 |
| 34 | Ag | 0.5696 | 0.1774 | 0.8484 |
| 35 | Sb | 0.1290 | 0.5548 | 0.9608 |
| 36 | Sb | 0.2581 | 0.2972 | 0.1579 |
| 37 | Sb | 0.3623 | 0.0893 | 0.3913 |
| 38 | Sb | 0.4564 | 0.8970 | 0.6307 |
| 39 | Sb | 0.5704 | 0.6691 | 0.8555 |
| 40 | Sb | 0.6975 | 0.4160 | 0.0551 |
| 41 | Sb | 0.8111 | 0.1825 | 0.2686 |
| 42 | Sb | 0.9055 | 0.9977 | 0.5127 |
| 43 | Sb | 0.0097 | 0.7952 | 0.7482 |
| 44 | Tl | 0.9540 | 0.4060 | 0.4605 |
| 45 | Tl | 0.7789 | 0.7320 | 0.2820 |

It was repeated 2×2×2 times, which gives 360 atoms and a box 15.0 Å wide at its narrowest. The time step was 2 fs, set by the lightest atom.

#### Heating until it flows

Three independent runs began at 100 K and were heated at 20 K/ps at zero pressure, with the cell free to change size and shape. The first run's table has every element. Each row is a mean over 2 ps. An element's order is the projection of its 20 strongest Bragg amplitudes on those of the crystal at rest, Re Σ F(hkl) F₀(hkl)* / Σ |F₀(hkl)|². Vibration lowers it gently, and melting takes it to 0. Its move is the mean squared shift, in Å², of its atoms' mean positions since two rows before. The order counts as lost from where its mean over the atoms stays under 0.25, which sliding layers or turning groups can bring about too. The box flows from where every element's move stays over 1.5 Å².

| T (K) | Enthalpy (meV/atom) | V (Å³/atom) | Li order | O order | Rb order | Ag order | Sb order | Tl order | Mean order | Li move | O move | Rb move | Ag move | Sb move | Tl move |
| --- | --- | --- | --- | --- | --- | --- | --- | --- | --- | --- | --- | --- | --- | --- | --- |
| 120 | 0.0 | 14.126 | 1.00 | 0.99 | 0.99 | 0.99 | 1.00 | 0.99 | 0.99 | 0.00 | 0.00 | 0.00 | 0.00 | 0.00 | 0.00 |
| 160 | 8.3 | 14.177 | 0.99 | 0.99 | 0.99 | 0.99 | 1.00 | 0.99 | 0.99 | 0.00 | 0.00 | 0.00 | 0.00 | 0.00 | 0.00 |
| 200 | 18.5 | 14.203 | 0.99 | 0.99 | 0.98 | 0.98 | 1.00 | 0.99 | 0.99 | 0.00 | 0.00 | 0.00 | 0.00 | 0.00 | 0.00 |
| 240 | 29.1 | 14.193 | 0.99 | 0.98 | 0.98 | 0.98 | 0.99 | 0.98 | 0.99 | 0.00 | 0.00 | 0.00 | 0.00 | 0.00 | 0.00 |
| 280 | 41.3 | 14.260 | 0.98 | 0.98 | 0.98 | 0.98 | 0.99 | 0.98 | 0.98 | 0.00 | 0.00 | 0.00 | 0.00 | 0.00 | 0.00 |
| 320 | 49.8 | 14.215 | 0.99 | 0.98 | 0.97 | 0.97 | 0.99 | 0.98 | 0.98 | 0.00 | 0.00 | 0.00 | 0.00 | 0.00 | 0.00 |
| 360 | 64.0 | 14.274 | 0.98 | 0.98 | 0.97 | 0.97 | 0.99 | 0.98 | 0.98 | 0.00 | 0.00 | 0.00 | 0.00 | 0.00 | 0.00 |
| 400 | 69.3 | 14.256 | 0.98 | 0.97 | 0.96 | 0.97 | 0.99 | 0.97 | 0.97 | 0.00 | 0.00 | 0.00 | 0.00 | 0.00 | 0.00 |
| 440 | 78.4 | 14.229 | 0.98 | 0.97 | 0.96 | 0.96 | 0.98 | 0.96 | 0.97 | 0.00 | 0.00 | 0.00 | 0.00 | 0.00 | 0.00 |
| 480 | 88.9 | 14.326 | 0.98 | 0.96 | 0.96 | 0.96 | 0.99 | 0.96 | 0.97 | 0.00 | 0.00 | 0.00 | 0.00 | 0.00 | 0.00 |
| 520 | 103.4 | 14.283 | 0.97 | 0.96 | 0.95 | 0.96 | 0.98 | 0.97 | 0.96 | 0.00 | 0.00 | 0.00 | 0.00 | 0.00 | 0.00 |
| 560 | 115.3 | 14.357 | 0.97 | 0.96 | 0.95 | 0.96 | 0.98 | 0.96 | 0.96 | 0.00 | 0.00 | 0.00 | 0.00 | 0.00 | 0.00 |
| 600 | 129.3 | 14.470 | 0.97 | 0.95 | 0.94 | 0.95 | 0.98 | 0.94 | 0.96 | 0.00 | 0.00 | 0.00 | 0.01 | 0.00 | 0.00 |
| 640 | 129.1 | 14.397 | 0.97 | 0.96 | 0.93 | 0.95 | 0.98 | 0.93 | 0.96 | 0.00 | 0.00 | 0.00 | 0.01 | 0.00 | 0.01 |
| 680 | 147.5 | 14.505 | 0.96 | 0.95 | 0.93 | 0.93 | 0.98 | 0.94 | 0.96 | 0.00 | 0.00 | 0.00 | 0.01 | 0.00 | 0.01 |
| 720 | 157.1 | 14.406 | 0.96 | 0.95 | 0.94 | 0.94 | 0.98 | 0.95 | 0.96 | 0.00 | 0.00 | 0.00 | 0.01 | 0.00 | 0.01 |
| 760 | 164.4 | 14.433 | 0.95 | 0.95 | 0.94 | 0.94 | 0.98 | 0.95 | 0.95 | 0.00 | 0.00 | 0.00 | 0.01 | 0.00 | 0.01 |
| 800 | 181.0 | 14.563 | 0.96 | 0.94 | 0.92 | 0.92 | 0.98 | 0.93 | 0.95 | 0.01 | 0.00 | 0.00 | 0.01 | 0.00 | 0.01 |
| 840 | 190.3 | 14.571 | 0.95 | 0.94 | 0.92 | 0.93 | 0.97 | 0.93 | 0.94 | 0.01 | 0.00 | 0.00 | 0.01 | 0.00 | 0.01 |
| 880 | 195.6 | 14.473 | 0.95 | 0.94 | 0.90 | 0.93 | 0.97 | 0.93 | 0.94 | 0.01 | 0.00 | 0.00 | 0.01 | 0.00 | 0.01 |
| 920 | 210.2 | 14.463 | 0.95 | 0.94 | 0.90 | 0.91 | 0.97 | 0.93 | 0.94 | 0.01 | 0.00 | 0.00 | 0.01 | 0.00 | 0.01 |
| 960 | 221.6 | 14.529 | 0.95 | 0.93 | 0.90 | 0.92 | 0.97 | 0.92 | 0.94 | 0.01 | 0.00 | 0.00 | 0.01 | 0.00 | 0.01 |
| 1000 | 235.5 | 14.604 | 0.94 | 0.92 | 0.88 | 0.90 | 0.96 | 0.92 | 0.92 | 0.01 | 0.00 | 0.02 | 0.02 | 0.00 | 0.02 |
| 1040 | 241.3 | 14.616 | 0.94 | 0.93 | 0.87 | 0.89 | 0.97 | 0.90 | 0.93 | 0.01 | 0.00 | 0.01 | 0.01 | 0.00 | 0.01 |
| 1080 | 258.0 | 14.758 | 0.94 | 0.93 | 0.88 | 0.86 | 0.96 | 0.89 | 0.93 | 0.01 | 0.01 | 0.02 | 0.04 | 0.00 | 0.03 |
| 1120 | 267.5 | 14.686 | 0.93 | 0.90 | 0.89 | 0.87 | 0.95 | 0.90 | 0.91 | 0.01 | 0.01 | 0.01 | 0.03 | 0.00 | 0.01 |
| 1160 | 281.8 | 14.652 | 0.93 | 0.88 | 0.88 | 0.85 | 0.93 | 0.89 | 0.89 | 0.02 | 0.02 | 0.01 | 0.08 | 0.01 | 0.03 |
| 1200 | 295.9 | 14.746 | 0.92 | 0.89 | 0.86 | 0.80 | 0.95 | 0.88 | 0.90 | 0.01 | 0.01 | 0.01 | 0.14 | 0.00 | 0.05 |
| 1240 | 300.6 | 14.625 | 0.90 | 0.90 | 0.84 | 0.81 | 0.95 | 0.86 | 0.90 | 0.02 | 0.01 | 0.01 | 0.05 | 0.01 | 0.02 |
| 1280 | 319.6 | 14.741 | 0.90 | 0.90 | 0.81 | 0.84 | 0.95 | 0.84 | 0.90 | 0.02 | 0.01 | 0.01 | 0.12 | 0.00 | 0.05 |
| 1320 | 321.9 | 14.937 | 0.81 | 0.87 | 0.80 | 0.77 | 0.94 | 0.80 | 0.87 | 0.67 | 0.02 | 0.27 | 0.77 | 0.01 | 0.74 |
| 1360 | 345.1 | 14.985 | 0.78 | 0.88 | 0.76 | 0.75 | 0.94 | 0.74 | 0.87 | 1.54 | 0.02 | 0.68 | 0.65 | 0.01 | 0.37 |
| 1400 | 352.4 | 15.059 | 0.83 | 0.89 | 0.79 | 0.76 | 0.95 | 0.77 | 0.88 | 0.65 | 0.02 | 0.19 | 0.15 | 0.01 | 0.24 |
| 1440 | 370.7 | 15.052 | 0.70 | 0.79 | 0.76 | 0.72 | 0.89 | 0.73 | 0.80 | 0.80 | 0.04 | 0.03 | 0.19 | 0.03 | 0.31 |
| 1480 | 373.4 | 15.085 | 0.64 | 0.84 | 0.75 | 0.74 | 0.92 | 0.68 | 0.83 | 0.87 | 0.05 | 0.06 | 0.25 | 0.04 | 0.36 |
| 1520 | 385.9 | 15.019 | 0.72 | 0.87 | 0.72 | 0.77 | 0.94 | 0.76 | 0.86 | 0.66 | 0.03 | 0.15 | 0.34 | 0.02 | 0.32 |
| 1560 | 392.2 | 15.107 | 0.71 | 0.86 | 0.68 | 0.70 | 0.93 | 0.73 | 0.84 | 2.33 | 0.07 | 0.47 | 1.30 | 0.05 | 0.57 |
| 1600 | 408.8 | 15.344 | 0.54 | 0.57 | 0.68 | 0.62 | 0.74 | 0.70 | 0.62 | 2.08 | 0.22 | 0.30 | 1.04 | 0.16 | 0.10 |
| 1640 | 434.3 | 15.142 | 0.36 | 0.42 | 0.58 | 0.56 | 0.63 | 0.57 | 0.48 | 2.88 | 0.50 | 0.52 | 2.00 | 0.35 | 1.77 |
| 1680 | 433.8 | 15.011 | 0.29 | 0.56 | 0.56 | 0.57 | 0.76 | 0.49 | 0.58 | 4.75 | 0.11 | 0.88 | 2.14 | 0.02 | 1.33 |
| 1720 | 436.3 | 15.081 | 0.42 | 0.70 | 0.47 | 0.55 | 0.86 | 0.50 | 0.69 | 3.43 | 0.13 | 2.03 | 3.02 | 0.11 | 1.34 |
| 1760 | 448.6 | 15.075 | 0.34 | 0.45 | 0.52 | 0.49 | 0.67 | 0.38 | 0.49 | 3.07 | 0.04 | 2.29 | 3.09 | 0.03 | 1.77 |
| 1800 | 476.7 | 15.137 | 0.21 | 0.50 | 0.47 | 0.50 | 0.68 | 0.34 | 0.51 | 3.84 | 0.09 | 1.12 | 1.07 | 0.05 | 2.08 |
| 1840 | 495.3 | 15.472 | 0.14 | 0.73 | 0.46 | 0.36 | 0.86 | 0.36 | 0.68 | 5.78 | 0.60 | 2.29 | 4.46 | 0.58 | 2.99 |
| 1880 | 520.0 | 15.623 | 0.17 | 0.78 | 0.46 | 0.29 | 0.90 | 0.29 | 0.71 | 7.09 | 0.45 | 4.24 | 8.18 | 0.35 | 5.03 |
| 1920 | 525.2 | 15.460 | 0.10 | 0.26 | 0.41 | 0.20 | 0.39 | 0.26 | 0.29 | 9.44 | 0.66 | 3.78 | 10.00 | 0.55 | 5.62 |
| 1960 | 534.0 | 15.534 | 0.09 | 0.00 | 0.33 | 0.15 | 0.03 | 0.19 | 0.05 | 6.81 | 1.20 | 5.06 | 10.53 | 1.18 | 4.23 |
| 2000 | 548.0 | 15.441 | 0.10 | 0.07 | 0.38 | 0.16 | 0.17 | 0.24 | 0.12 | 7.68 | 0.16 | 2.75 | 5.02 | 0.09 | 2.63 |
| 2040 | 575.8 | 15.925 | 0.07 | 0.01 | 0.31 | 0.10 | 0.00 | 0.19 | 0.04 | 8.18 | 0.13 | 2.43 | 4.03 | 0.11 | 3.59 |
| 2080 | 572.1 | 15.783 | 0.12 | 0.36 | 0.28 | 0.09 | 0.51 | 0.29 | 0.36 | 5.68 | 0.25 | 2.76 | 6.01 | 0.21 | 2.43 |
| 2120 | 588.9 | 16.092 | 0.06 | 0.57 | 0.33 | 0.10 | 0.73 | 0.26 | 0.53 | 6.57 | 1.73 | 2.25 | 11.44 | 1.71 | 5.54 |
| 2160 | 629.2 | 16.344 | 0.07 | 0.41 | 0.33 | 0.08 | 0.57 | 0.30 | 0.40 | 9.44 | 1.32 | 3.76 | 12.42 | 1.23 | 8.53 |
| 2200 | 642.9 | 16.211 | 0.07 | 0.61 | 0.33 | 0.09 | 0.76 | 0.23 | 0.56 | 7.86 | 0.48 | 5.36 | 9.59 | 0.21 | 4.63 |
| 2240 | 653.0 | 16.770 | 0.06 | 0.33 | 0.24 | 0.10 | 0.51 | 0.21 | 0.33 | 12.79 | 1.96 | 5.94 | 14.74 | 1.63 | 6.51 |
| 2280 | 700.0 | 17.505 | 0.07 | 0.12 | 0.18 | 0.08 | 0.25 | 0.14 | 0.14 | 18.91 | 3.27 | 8.65 | 10.36 | 2.18 | 5.45 |
| 2320 | 728.7 | 18.240 | 0.03 | 0.00 | 0.12 | -0.01 | 0.04 | 0.14 | 0.02 | 15.16 | 6.05 | 9.74 | 9.61 | 3.51 | 9.74 |
| 2360 | 803.2 | 19.423 | 0.03 | 0.02 | 0.06 | -0.02 | 0.05 | 0.07 | 0.03 | 15.35 | 7.86 | 9.55 | 10.57 | 4.88 | 8.01 |
| 2400 | 848.6 | 20.529 | 0.04 | 0.04 | 0.04 | 0.02 | 0.01 | -0.01 | 0.03 | 28.99 | 9.46 | 19.14 | 27.34 | 6.20 | 14.08 |
| 2440 | 894.6 | 21.642 | 0.02 | -0.01 | -0.02 | 0.02 | 0.03 | 0.02 | 0.00 | 38.95 | 13.80 | 39.80 | 22.16 | 9.63 | 24.63 |

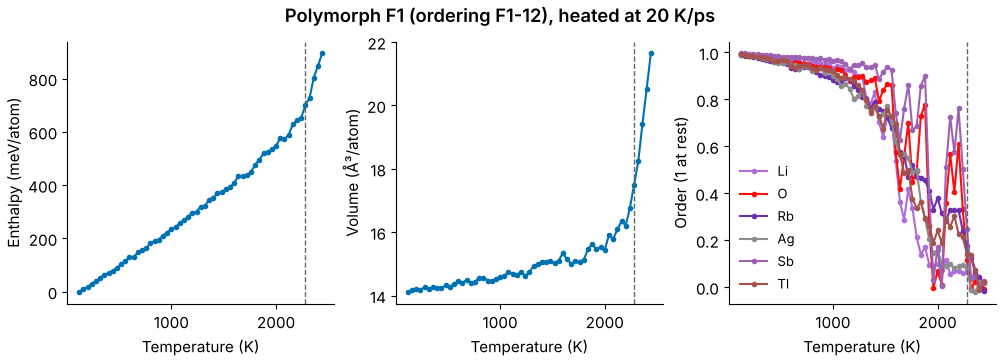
The enthalpy (from the first point), volume and each element's order as polymorph F1 (ordering F1-12) is heated at 20 K/ps in the learned potential. The dashed line, at 2280 K, is where the order's mean over the atoms falls under 0.25 for good.

Heated at 20 K/ps, the crystal lost its order at about 2280 K, and all its atoms flowed from about 2240 K. A perfect crystal with no surface superheats at this rate, so it would melt below where it flowed.

Another run, with the order's mean over the atoms, and the least move among the elements:

| T (K) | Enthalpy (meV/atom) | V (Å³/atom) | Mean order | Move |
| --- | --- | --- | --- | --- |
| 120 | 0.0 | 14.136 | 0.99 | 0.00 |
| 160 | 10.6 | 14.155 | 0.99 | 0.00 |
| 200 | 20.7 | 14.191 | 0.99 | 0.00 |
| 240 | 31.0 | 14.204 | 0.99 | 0.00 |
| 280 | 42.3 | 14.266 | 0.98 | 0.00 |
| 320 | 52.3 | 14.319 | 0.98 | 0.00 |
| 360 | 60.7 | 14.299 | 0.98 | 0.00 |
| 400 | 73.2 | 14.316 | 0.98 | 0.00 |
| 440 | 84.6 | 14.348 | 0.97 | 0.00 |
| 480 | 94.3 | 14.331 | 0.97 | 0.00 |
| 520 | 105.5 | 14.335 | 0.96 | 0.00 |
| 560 | 115.5 | 14.369 | 0.95 | 0.00 |
| 600 | 127.0 | 14.433 | 0.96 | 0.00 |
| 640 | 140.7 | 14.484 | 0.96 | 0.00 |
| 680 | 152.7 | 14.493 | 0.96 | 0.00 |
| 720 | 157.6 | 14.490 | 0.95 | 0.00 |
| 760 | 165.6 | 14.458 | 0.95 | 0.00 |
| 800 | 177.7 | 14.462 | 0.95 | 0.00 |
| 840 | 183.7 | 14.457 | 0.94 | 0.00 |
| 880 | 204.1 | 14.592 | 0.93 | 0.00 |
| 920 | 214.2 | 14.645 | 0.93 | 0.00 |
| 960 | 231.2 | 14.626 | 0.92 | 0.00 |
| 1000 | 235.7 | 14.706 | 0.93 | 0.00 |
| 1040 | 250.1 | 14.668 | 0.92 | 0.00 |
| 1080 | 262.4 | 14.675 | 0.92 | 0.00 |
| 1120 | 274.3 | 14.617 | 0.91 | 0.01 |
| 1160 | 279.2 | 14.723 | 0.89 | 0.00 |
| 1200 | 294.0 | 14.720 | 0.91 | 0.01 |
| 1240 | 312.7 | 14.826 | 0.90 | 0.01 |
| 1280 | 324.9 | 14.839 | 0.91 | 0.01 |
| 1320 | 335.4 | 14.932 | 0.90 | 0.01 |
| 1360 | 354.8 | 14.965 | 0.87 | 0.01 |
| 1400 | 374.7 | 15.154 | 0.83 | 0.03 |
| 1440 | 358.6 | 15.086 | 0.88 | 0.01 |
| 1480 | 387.6 | 15.080 | 0.87 | 0.05 |
| 1520 | 412.9 | 15.248 | 0.80 | 0.02 |
| 1560 | 411.4 | 15.135 | 0.85 | 0.01 |
| 1600 | 406.1 | 15.289 | 0.84 | 0.03 |
| 1640 | 432.1 | 15.328 | 0.73 | 0.04 |
| 1680 | 453.2 | 15.419 | 0.73 | 0.02 |
| 1720 | 458.7 | 15.251 | 0.68 | 0.03 |
| 1760 | 472.6 | 15.268 | 0.71 | 0.09 |
| 1800 | 471.5 | 15.368 | 0.31 | 0.65 |
| 1840 | 479.5 | 15.523 | 0.50 | 0.04 |
| 1880 | 522.0 | 15.572 | 0.59 | 1.03 |
| 1920 | 527.1 | 15.828 | 0.60 | 0.42 |
| 1960 | 553.6 | 16.028 | 0.46 | 0.15 |
| 2000 | 574.4 | 15.965 | 0.60 | 0.20 |
| 2040 | 599.2 | 16.405 | 0.52 | 0.38 |
| 2080 | 618.3 | 16.575 | 0.32 | 1.17 |
| 2120 | 634.0 | 16.842 | 0.19 | 1.61 |
| 2160 | 654.6 | 17.303 | 0.22 | 0.82 |
| 2200 | 709.2 | 17.847 | 0.14 | 1.20 |
| 2240 | 752.4 | 18.237 | 0.09 | 2.74 |
| 2280 | 756.4 | 18.838 | 0.03 | 4.96 |
| 2320 | 800.5 | 19.528 | 0.01 | 6.61 |
| 2360 | 821.2 | 19.859 | -0.01 | 7.31 |
| 2400 | 852.9 | 20.324 | 0.00 | 7.79 |

Another run, with the order's mean over the atoms, and the least move among the elements:

| T (K) | Enthalpy (meV/atom) | V (Å³/atom) | Mean order | Move |
| --- | --- | --- | --- | --- |
| 120 | 0.0 | 14.155 | 0.99 | 0.00 |
| 160 | 10.2 | 14.146 | 0.99 | 0.00 |
| 200 | 20.3 | 14.211 | 0.99 | 0.00 |
| 240 | 32.1 | 14.222 | 0.98 | 0.00 |
| 280 | 38.7 | 14.237 | 0.98 | 0.00 |
| 320 | 52.3 | 14.231 | 0.98 | 0.00 |
| 360 | 65.3 | 14.247 | 0.98 | 0.00 |
| 400 | 72.1 | 14.223 | 0.98 | 0.00 |
| 440 | 86.8 | 14.276 | 0.97 | 0.00 |
| 480 | 91.7 | 14.305 | 0.97 | 0.00 |
| 520 | 104.6 | 14.351 | 0.96 | 0.00 |
| 560 | 119.5 | 14.360 | 0.96 | 0.00 |
| 600 | 128.0 | 14.444 | 0.96 | 0.00 |
| 640 | 139.7 | 14.463 | 0.96 | 0.00 |
| 680 | 148.0 | 14.480 | 0.95 | 0.00 |
| 720 | 159.2 | 14.476 | 0.95 | 0.00 |
| 760 | 175.3 | 14.570 | 0.95 | 0.00 |
| 800 | 177.2 | 14.464 | 0.94 | 0.00 |
| 840 | 192.0 | 14.599 | 0.94 | 0.00 |
| 880 | 209.1 | 14.712 | 0.94 | 0.00 |
| 920 | 215.8 | 14.598 | 0.94 | 0.00 |
| 960 | 225.1 | 14.588 | 0.93 | 0.00 |
| 1000 | 232.9 | 14.653 | 0.93 | 0.00 |
| 1040 | 239.9 | 14.650 | 0.92 | 0.00 |
| 1080 | 253.3 | 14.613 | 0.92 | 0.00 |
| 1120 | 268.1 | 14.688 | 0.92 | 0.00 |
| 1160 | 282.2 | 14.793 | 0.91 | 0.01 |
| 1200 | 290.0 | 14.741 | 0.90 | 0.01 |
| 1240 | 301.5 | 14.802 | 0.90 | 0.01 |
| 1280 | 320.0 | 14.836 | 0.90 | 0.01 |
| 1320 | 332.9 | 14.804 | 0.89 | 0.01 |
| 1360 | 348.5 | 14.979 | 0.87 | 0.01 |
| 1400 | 361.1 | 15.124 | 0.87 | 0.01 |
| 1440 | 374.7 | 15.031 | 0.86 | 0.02 |
| 1480 | 375.5 | 15.000 | 0.84 | 0.01 |
| 1520 | 391.7 | 14.865 | 0.86 | 0.01 |
| 1560 | 416.9 | 14.849 | 0.82 | 0.01 |
| 1600 | 413.1 | 15.148 | 0.79 | 0.04 |
| 1640 | 449.1 | 15.208 | 0.75 | 0.04 |
| 1680 | 450.3 | 15.243 | 0.70 | 0.04 |
| 1720 | 468.3 | 15.177 | 0.73 | 0.05 |
| 1760 | 486.4 | 15.237 | 0.74 | 0.05 |
| 1800 | 496.7 | 15.462 | 0.70 | 0.12 |
| 1840 | 510.9 | 15.413 | 0.57 | 0.22 |
| 1880 | 511.5 | 15.345 | 0.70 | 0.11 |
| 1920 | 511.8 | 15.525 | 0.53 | 0.64 |
| 1960 | 512.7 | 15.678 | 0.71 | 0.05 |
| 2000 | 552.8 | 15.983 | 0.57 | 0.03 |
| 2040 | 537.7 | 15.653 | 0.54 | 0.17 |
| 2080 | 566.5 | 15.753 | 0.63 | 0.06 |
| 2120 | 583.3 | 15.578 | 0.65 | 0.10 |
| 2160 | 619.0 | 15.794 | 0.58 | 0.05 |
| 2200 | 648.1 | 16.174 | 0.53 | 0.25 |
| 2240 | 677.1 | 16.879 | 0.41 | 0.89 |
| 2280 | 747.8 | 17.926 | 0.17 | 1.71 |
| 2320 | 774.1 | 18.975 | 0.05 | 3.67 |
| 2360 | 813.2 | 19.346 | 0.02 | 6.48 |
| 2400 | 844.5 | 20.282 | 0.01 | 5.48 |
| 2440 | 894.8 | 21.336 | 0.01 | 6.29 |
| 2480 | 908.4 | 21.754 | 0.00 | 11.41 |

Read in the same way, the runs give:

| Run | Order lost (K) | Flows (K) |
| --- | --- | --- |
| 1 | 2280 | 2240 |
| 2 | 2120 | 2240 |
| 3 | 2280 | 2280 |

Over 3 independent heating runs the order was lost at 2227 ± 53 K. That error is the runs' scatter, and leaves out the potential's own. It is the standard error of the mean, or half the step between rows if that is larger.

#### The crystal beside its own melt

A second copy of the box was melted, and cooled to 1600 K. That melt and the crystal were each followed there for 8 ps at zero pressure. The enthalpy is from the crystal at rest. Errors are from five blocks, and are doubled, since blocks so short are correlated.

|  | Enthalpy (meV/atom) | V (Å³/atom) |
| --- | --- | --- |
| Crystal | 462.1 ± 13.8 | 15.194 ± 0.070 |
| Melt | 591.9 ± 10.3 | 19.116 ± 0.295 |

So the heat of melting at that temperature is 591.9 − 462.1 = 130 ± 17 meV per atom, and the volume changes by 19.116/15.194 − 1 = 26%. A melt that is thick at that temperature may not have had time to settle, which those errors leave out.

A surface takes away the barrier to melting, so such a melt was stacked on a slab of the crystal 40.7 Å thick, cut across the c axis where that leaves the least dipole. That gave 1080 atoms, 67.1 Å long, with two interfaces of 271 Å². Copies settled for 4 ps at each temperature and then ran for 40 ps at zero pressure. Melting takes up heat and freezing gives it out, so the enthalpy shows which side grows. The table has it in meV per atom, from the mean of each run's first three values.

| Time (ps) | 1280 K | 1440 K | 1600 K | 1760 K | 1920 K | 2070 K |
| --- | --- | --- | --- | --- | --- | --- |
| 1 | 4.6 | -0.8 | -2.1 | 0.1 | -1.6 | -8.8 |
| 3 | -1.4 | -2.8 | 2.3 | 0.8 | -1.0 | 4.0 |
| 5 | -3.2 | 3.5 | -0.2 | -0.9 | 2.6 | 4.8 |
| 7 | -8.1 | -11.4 | -4.6 | -2.3 | 16.2 | 11.6 |
| 9 | -4.3 | -18.0 | 3.3 | 10.5 | 27.5 | 38.9 |
| 11 | -7.2 | -6.8 | -2.2 | 15.4 | 21.4 | 26.8 |
| 13 | -5.0 | -6.3 | -9.7 | 8.1 | 29.9 | 39.4 |
| 15 | -7.7 | -10.2 | -8.0 | 11.3 | 31.5 | 44.7 |
| 17 | -3.0 | -18.0 | -8.8 | -2.9 | 28.2 | 50.4 |
| 19 | -2.8 | -7.7 | -8.2 | -5.6 | 25.9 | 50.6 |
| 21 | -1.4 | -8.4 | -3.0 | 2.1 | 36.4 | 54.8 |
| 23 | -7.7 | -5.0 | -0.6 | 12.1 | 33.0 | 62.8 |
| 25 | -8.8 | -21.4 | 1.6 | 10.7 | 36.4 | 60.5 |
| 27 | -12.4 | -16.7 | 0.5 | 17.8 | 43.8 | 59.9 |
| 29 | -10.1 | -18.2 | -3.6 | 12.4 | 45.3 | 62.8 |
| 31 | -6.0 | -15.5 | -7.6 | 16.1 | 40.4 | 75.2 |
| 33 | -12.4 | -16.8 | -0.5 | 13.0 | 52.9 | 67.5 |
| 35 | -0.2 | -18.0 | 2.7 | 9.8 | 56.8 | 75.1 |
| 37 | -8.3 | -15.7 | 7.0 | 14.0 | 54.8 | 75.4 |
| 39 | -2.4 | -21.3 | 4.4 | 3.0 | 55.5 | 66.2 |

The mean of the last three values, over the heat of melting of 130 meV per atom, is the run's rise, which is about the share of the box that melted between those times. It misses what melted sooner, so it can be small in a hot run whose slab has gone. Its error is from the scatter between successive values, taken 1.6 times since they are correlated. The table also gives the share of each element's atoms in the slab that ended within 1.5 Å of where they began, and the share of the melt's atoms within 0.7 Å of the crystal's lattice, carried on beyond its faces, at the start and at the end. A run melts if its rise is over 6% and over twice its error. If instead no element kept 30% of its places, its slab counts as gone, by melting while it settled, provided that a colder run melted. Otherwise it has only left its places, as sliding would do too. It grows if half the melt ends on the lattice, or if the enthalpy fell by 6% and the share on the lattice rose by 10 points, since a cold melt also gives out heat by relaxing.

| T (K) | Rise (%) | Li kept (%) | O kept (%) | Rb kept (%) | Ag kept (%) | Sb kept (%) | Tl kept (%) | Melt on the lattice (%) | Verdict |
| --- | --- | --- | --- | --- | --- | --- | --- | --- | --- |
| 1280 | -3 ± 4 | 41 | 91 | 56 | 38 | 90 | 41 | 2 to 3 | steady |
| 1440 | -14 ± 5 | 19 | 88 | 46 | 34 | 90 | 41 | 4 to 4 | steady |
| 1600 | 4 ± 3 | 19 | 69 | 46 | 25 | 74 | 16 | 3 to 4 | steady |
| 1760 | 7 ± 5 | 3 | 58 | 10 | 12 | 65 | 3 | 7 to 5 | steady |
| 1920 | 43 ± 4 | 0 | 4 | 2 | 0 | 2 | 0 | 4 to 5 | melts |
| 2070 | 56 ± 6 | 0 | 3 | 2 | 0 | 1 | 0 | 7 to 4 | melts |

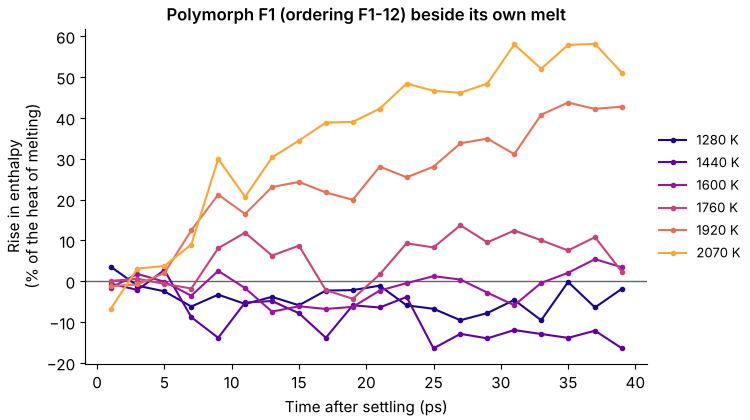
The enthalpy of a box of polymorph F1 (ordering F1-12) and its melt against time, at 6 temperatures, from each run's start and as a share of the heat of melting. A rising line is melting, and a falling one is growth or a relaxing melt. A level line is a slab that neither melts nor grows, or one that has already gone.

Beside its own melt it melted from 1920 K, and at 1760 K did not clearly melt in 40 ps. It was never seen to grow, so the melting point may be well below 1920 K, and below runs in which the slab stood. A complex crystal grows far more slowly than it melts, and a slab this thin can melt a little below the bulk. This is melting to a liquid of the same composition, and a real sample may first split into other compounds, which takes longer than any of these runs.

#### Runs at fixed temperatures

Independent runs began from the crystal at rest. Each settled for 10 ps and was measured for 20 ps at zero pressure, and then ran for 20 ps in its mean cell with a weak thermostat, so that the vibrations are undisturbed. The temperatures were chosen from the runs above. The enthalpy is measured from the crystal at rest, and errors are from five blocks.

| T set (K) | T found (K) | Enthalpy (meV/atom) | V (Å³/atom) | a (Å) | b (Å) | c (Å) | α (°) | β (°) | γ (°) |
| --- | --- | --- | --- | --- | --- | --- | --- | --- | --- |
| 300 | 299 | 78.1 ± 0.6 | 14.245 ± 0.007 | 8.185 ± 0.002 | 8.204 ± 0.008 | 10.409 ± 0.013 | 84.70 ± 0.06 | 72.64 ± 0.04 | 73.93 ± 0.09 |
| 625 | 625 | 165.2 ± 1.5 | 14.436 ± 0.021 | 8.210 ± 0.005 | 8.297 ± 0.017 | 10.393 ± 0.045 | 84.60 ± 0.26 | 72.60 ± 0.12 | 74.13 ± 0.23 |
| 950 | 954 | 254.6 ± 1.5 | 14.574 ± 0.025 | 8.235 ± 0.008 | 8.329 ± 0.034 | 10.397 ± 0.047 | 84.73 ± 0.21 | 72.73 ± 0.15 | 74.45 ± 0.25 |
| 1300 | 1296 | 355.3 ± 3.3 | 14.910 ± 0.015 | 8.256 ± 0.004 | 8.435 ± 0.012 | 10.506 ± 0.023 | 83.96 ± 0.20 | 72.46 ± 0.21 | 74.22 ± 0.27 |
| 1625 | 1639 | 461.0 ± 4.0 | 15.224 ± 0.046 | 8.249 ± 0.008 | 8.804 ± 0.071 | 10.130 ± 0.075 | 84.73 ± 0.20 | 73.08 ± 0.07 | 76.97 ± 0.42 |

A run that is still changing shows a drift. These are successive tenths of each measured stretch, as the enthalpy in meV per atom and V in Å³ per atom.

| Tenth | 300 K | 625 K | 950 K | 1300 K | 1625 K |
| --- | --- | --- | --- | --- | --- |
| 1 | 81.3, 14.233 | 161.1, 14.488 | 259.6, 14.581 | 353.1, 14.918 | 457.3, 15.190 |
| 2 | 78.3, 14.250 | 163.5, 14.476 | 255.9, 14.555 | 366.1, 14.899 | 444.5, 15.204 |
| 3 | 77.5, 14.252 | 165.5, 14.556 | 258.2, 14.611 | 364.9, 14.874 | 467.7, 15.150 |
| 4 | 76.8, 14.239 | 159.9, 14.425 | 253.7, 14.554 | 363.1, 15.005 | 459.0, 15.064 |
| 5 | 76.5, 14.242 | 171.7, 14.417 | 255.4, 14.614 | 355.1, 14.906 | 459.9, 15.155 |
| 6 | 76.0, 14.271 | 170.1, 14.383 | 258.5, 14.661 | 352.4, 14.799 | 469.1, 15.272 |
| 7 | 78.9, 14.246 | 165.8, 14.381 | 253.6, 14.622 | 347.4, 14.911 | 479.5, 15.475 |
| 8 | 77.7, 14.275 | 164.9, 14.441 | 252.4, 14.576 | 362.8, 14.937 | 466.3, 15.305 |
| 9 | 80.4, 14.200 | 163.0, 14.384 | 251.4, 14.501 | 347.4, 14.902 | 441.9, 15.149 |
| 10 | 77.5, 14.239 | 166.4, 14.406 | 247.4, 14.467 | 340.9, 14.952 | 464.8, 15.275 |

Straight lines were put through the runs at 300, 625, 950 and 1300 K. They take the two coldest runs, and further ones for as long as the framework stands, no element diffuses and the relaxed frame stays within 3 meV per atom of the coldest's (below). A line's slope is Σ (T − T̄) y / Σ (T − T̄)², where T is the temperature found and Σ (T − T̄)² = 551189 K². With y = ln V, the volume's expansion is 24.380/551189 = 44 ± 5 × 10⁻⁶/K. The same for a, b and c gives 9 ± 1, 26 ± 3 and 9 ± 6 × 10⁻⁶/K. With y the enthalpy in meV, the heat capacity is 152956/551189 = 0.2775 meV/K per atom, or 3.22 ± 0.05 k. The errors are from the blocks' errors, or from the points' scatter about the line where that is larger. These are means over that range with classical nuclei, and a classical harmonic crystal has exactly 3 k.

#### Whether it survives

The last frame of each run was relaxed at 0 K, cell and all. A crystal that only vibrated returns to its starting energy, one that gathered defects ends above it, and an end below it is a lower structure or distortion that this box can hold. The framework counts as standing if the order's mean over the atoms is over 0.2 and some element's is over 0.3.

| T (K) | Li order | O order | Rb order | Ag order | Sb order | Tl order | Mean order | Relaxed energy (meV/atom) | Relaxed V (Å³/atom) | Atoms off their sites |
| --- | --- | --- | --- | --- | --- | --- | --- | --- | --- | --- |
| 300 | 0.98 | 0.98 | 0.97 | 0.98 | 0.99 | 0.98 | 0.98 | 0.0 | 14.098 | 0 |
| 625 | 0.96 | 0.95 | 0.93 | 0.94 | 0.98 | 0.94 | 0.95 | 0.0 | 14.099 | 0 |
| 950 | 0.95 | 0.93 | 0.89 | 0.91 | 0.96 | 0.92 | 0.93 | 0.0 | 14.098 | 0 |
| 1300 | 0.77 | 0.89 | 0.81 | 0.74 | 0.95 | 0.77 | 0.88 | 2.0 | 14.134 | 2 Li, 1 Ag, 2 Tl |
| 1625 | 0.09 | 0.78 | 0.44 | 0.20 | 0.92 | 0.29 | 0.71 | 5.0 | 14.228 | 14 Li, 48 O, 17 Rb, 14 Ag, 14 Tl |

The framework stood for 50 ps at 300, 625, 950, 1300 and 1625 K. Relaxed at 0 K, the last frame from 300, 625 and 950 K returned to the starting structure. That from 1625 K ended 5.0 meV per atom above the starting structure, with 107 atoms more than 0.7 Å from any starting site of their element, and 1300 K gave a higher state too. Li diffused through the standing framework at 1625 K, with D = 1.5 × 10⁻⁵ cm²/s at 1625 K. Most Rb atoms were at some time over 1 Å from their first site at 1625 K, though no D was resolved. Wide swings, groups that turn or tilt, and a few hops can each do that. Ag diffused through the standing framework at 1625 K, with D = 2.0 × 10⁻⁵ cm²/s at 1625 K. Most Tl atoms were at some time over 1 Å from their first site at 1625 K, though no D was resolved. Wide swings, groups that turn or tilt, and a few hops can each do that.

#### Thermal motion

The atoms' paths were followed over the last 40 ps of each run.

The mean squared displacement of Li, in Å²:

| Time (ps) | 300 K | 625 K | 950 K | 1300 K | 1625 K |
| --- | --- | --- | --- | --- | --- |
| 0.05 | 0.070 | 0.146 | 0.239 | 0.347 | 0.514 |
| 0.10 | 0.050 | 0.115 | 0.197 | 0.335 | 0.653 |
| 0.15 | 0.074 | 0.159 | 0.265 | 0.414 | 0.846 |
| 0.25 | 0.073 | 0.160 | 0.275 | 0.474 | 1.089 |
| 0.45 | 0.068 | 0.159 | 0.285 | 0.552 | 1.544 |
| 0.75 | 0.064 | 0.151 | 0.264 | 0.593 | 2.104 |
| 1.35 | 0.064 | 0.150 | 0.262 | 0.690 | 3.099 |
| 2.30 | 0.065 | 0.153 | 0.269 | 0.797 | 4.453 |
| 4.00 | 0.065 | 0.147 | 0.272 | 0.900 | 6.506 |
| 6.00 | 0.065 | 0.145 | 0.267 | 1.064 | 8.663 |
| 8.00 | 0.065 | 0.146 | 0.283 | 1.129 | 10.585 |
| 10.00 | 0.067 | 0.156 | 0.269 | 1.177 | 11.963 |
| 12.00 | 0.073 | 0.141 | 0.257 | 1.409 | 14.459 |
| 14.00 | 0.068 | 0.149 | 0.270 | 1.402 | 15.321 |
| 16.00 | 0.071 | 0.151 | 0.277 | 1.600 | 18.045 |

The mean squared displacement of O, in Å²:

| Time (ps) | 300 K | 625 K | 950 K | 1300 K | 1625 K |
| --- | --- | --- | --- | --- | --- |
| 0.05 | 0.030 | 0.064 | 0.100 | 0.143 | 0.186 |
| 0.10 | 0.035 | 0.076 | 0.118 | 0.170 | 0.210 |
| 0.15 | 0.040 | 0.085 | 0.133 | 0.192 | 0.235 |
| 0.25 | 0.044 | 0.097 | 0.153 | 0.229 | 0.277 |
| 0.45 | 0.044 | 0.100 | 0.157 | 0.250 | 0.302 |
| 0.75 | 0.037 | 0.090 | 0.141 | 0.237 | 0.302 |
| 1.35 | 0.039 | 0.089 | 0.143 | 0.241 | 0.332 |
| 2.30 | 0.039 | 0.092 | 0.146 | 0.233 | 0.325 |
| 4.00 | 0.039 | 0.092 | 0.143 | 0.231 | 0.336 |
| 6.00 | 0.039 | 0.092 | 0.144 | 0.241 | 0.347 |
| 8.00 | 0.039 | 0.088 | 0.147 | 0.238 | 0.337 |
| 10.00 | 0.040 | 0.095 | 0.143 | 0.231 | 0.362 |
| 12.00 | 0.040 | 0.093 | 0.140 | 0.238 | 0.359 |
| 14.00 | 0.039 | 0.094 | 0.143 | 0.227 | 0.337 |
| 16.00 | 0.040 | 0.089 | 0.137 | 0.229 | 0.337 |

The mean squared displacement of Rb, in Å²:

| Time (ps) | 300 K | 625 K | 950 K | 1300 K | 1625 K |
| --- | --- | --- | --- | --- | --- |
| 0.05 | 0.021 | 0.042 | 0.064 | 0.088 | 0.112 |
| 0.10 | 0.066 | 0.136 | 0.207 | 0.289 | 0.366 |
| 0.15 | 0.105 | 0.220 | 0.337 | 0.482 | 0.616 |
| 0.25 | 0.109 | 0.244 | 0.386 | 0.604 | 0.833 |
| 0.45 | 0.083 | 0.180 | 0.302 | 0.538 | 0.932 |
| 0.75 | 0.070 | 0.156 | 0.256 | 0.496 | 1.149 |
| 1.35 | 0.077 | 0.163 | 0.266 | 0.519 | 1.472 |
| 2.30 | 0.072 | 0.180 | 0.292 | 0.537 | 1.830 |
| 4.00 | 0.082 | 0.183 | 0.279 | 0.527 | 2.333 |
| 6.00 | 0.072 | 0.181 | 0.293 | 0.543 | 2.845 |
| 8.00 | 0.077 | 0.181 | 0.293 | 0.516 | 3.547 |
| 10.00 | 0.079 | 0.190 | 0.299 | 0.543 | 4.042 |
| 12.00 | 0.077 | 0.179 | 0.298 | 0.530 | 4.200 |
| 14.00 | 0.077 | 0.189 | 0.299 | 0.568 | 4.623 |
| 16.00 | 0.085 | 0.187 | 0.268 | 0.502 | 5.600 |

The mean squared displacement of Ag, in Å²:

| Time (ps) | 300 K | 625 K | 950 K | 1300 K | 1625 K |
| --- | --- | --- | --- | --- | --- |
| 0.05 | 0.016 | 0.035 | 0.053 | 0.074 | 0.092 |
| 0.10 | 0.057 | 0.123 | 0.183 | 0.261 | 0.321 |
| 0.15 | 0.103 | 0.227 | 0.339 | 0.493 | 0.610 |
| 0.25 | 0.154 | 0.359 | 0.554 | 0.870 | 1.188 |
| 0.45 | 0.113 | 0.292 | 0.484 | 0.972 | 2.000 |
| 0.75 | 0.101 | 0.263 | 0.439 | 0.891 | 2.675 |
| 1.35 | 0.099 | 0.265 | 0.427 | 0.967 | 3.645 |
| 2.30 | 0.102 | 0.239 | 0.410 | 0.987 | 5.193 |
| 4.00 | 0.103 | 0.260 | 0.414 | 0.990 | 7.780 |
| 6.00 | 0.109 | 0.268 | 0.419 | 1.115 | 10.370 |
| 8.00 | 0.110 | 0.271 | 0.442 | 1.175 | 12.450 |
| 10.00 | 0.094 | 0.259 | 0.408 | 1.305 | 15.057 |
| 12.00 | 0.102 | 0.273 | 0.436 | 1.397 | 18.021 |
| 14.00 | 0.103 | 0.260 | 0.428 | 1.445 | 20.088 |
| 16.00 | 0.120 | 0.292 | 0.437 | 1.636 | 22.091 |

The mean squared displacement of Sb, in Å²:

| Time (ps) | 300 K | 625 K | 950 K | 1300 K | 1625 K |
| --- | --- | --- | --- | --- | --- |
| 0.05 | 0.010 | 0.021 | 0.032 | 0.045 | 0.056 |
| 0.10 | 0.021 | 0.044 | 0.067 | 0.095 | 0.122 |
| 0.15 | 0.025 | 0.053 | 0.082 | 0.118 | 0.155 |
| 0.25 | 0.024 | 0.053 | 0.082 | 0.122 | 0.164 |
| 0.45 | 0.026 | 0.059 | 0.091 | 0.143 | 0.190 |
| 0.75 | 0.020 | 0.052 | 0.080 | 0.136 | 0.191 |
| 1.35 | 0.021 | 0.050 | 0.080 | 0.141 | 0.218 |
| 2.30 | 0.022 | 0.053 | 0.082 | 0.130 | 0.205 |
| 4.00 | 0.021 | 0.053 | 0.079 | 0.129 | 0.217 |
| 6.00 | 0.022 | 0.052 | 0.081 | 0.138 | 0.224 |
| 8.00 | 0.022 | 0.051 | 0.083 | 0.133 | 0.209 |
| 10.00 | 0.022 | 0.054 | 0.081 | 0.137 | 0.231 |
| 12.00 | 0.022 | 0.056 | 0.080 | 0.135 | 0.223 |
| 14.00 | 0.022 | 0.053 | 0.082 | 0.131 | 0.210 |
| 16.00 | 0.022 | 0.051 | 0.075 | 0.128 | 0.211 |

The mean squared displacement of Tl, in Å²:

| Time (ps) | 300 K | 625 K | 950 K | 1300 K | 1625 K |
| --- | --- | --- | --- | --- | --- |
| 0.05 | 0.009 | 0.019 | 0.028 | 0.040 | 0.051 |
| 0.10 | 0.033 | 0.066 | 0.101 | 0.145 | 0.185 |
| 0.15 | 0.064 | 0.129 | 0.196 | 0.284 | 0.370 |
| 0.25 | 0.122 | 0.252 | 0.380 | 0.567 | 0.770 |
| 0.45 | 0.161 | 0.348 | 0.509 | 0.854 | 1.211 |
| 0.75 | 0.095 | 0.246 | 0.360 | 0.815 | 1.330 |
| 1.35 | 0.099 | 0.208 | 0.325 | 0.740 | 1.868 |
| 2.30 | 0.096 | 0.208 | 0.337 | 0.848 | 2.493 |
| 4.00 | 0.096 | 0.225 | 0.357 | 0.912 | 3.662 |
| 6.00 | 0.104 | 0.236 | 0.342 | 0.956 | 4.738 |
| 8.00 | 0.101 | 0.225 | 0.364 | 0.862 | 5.650 |
| 10.00 | 0.097 | 0.250 | 0.309 | 0.968 | 6.288 |
| 12.00 | 0.107 | 0.251 | 0.335 | 0.930 | 6.736 |
| 14.00 | 0.093 | 0.230 | 0.360 | 0.996 | 6.942 |
| 16.00 | 0.119 | 0.210 | 0.354 | 0.830 | 6.890 |

U is the variance of an atom's position along one direction, for the atoms that kept to one site, with their mean position over each picosecond within 1 Å of it, and B = 8π²U is the thermal factor that diffraction would measure. Their errors are from the scatter among copies of one site, and from how far the run was off its temperature, and are doubled, since the copies don't move independently. The counts and the furthest move compare an atom's mean position in the last picosecond with that in the first, so they leave out vibration and fast turning. D is a sixth of the slope of the mean squared displacement, between a tenth and four tenths of the run. It is resolved if it's over three times its error, from resampling the atoms, and ten atoms went beyond 2 Å, or if it's over twice its error and five went beyond 6 Å. The element then diffuses if two went beyond 6 Å, and otherwise D is an upper limit. Short of that, it changes place if any atom went beyond 2 Å, and strays if over a quarter of its atoms didn't keep to one site. Otherwise it vibrates, off its site if half its atoms ended over 0.5 Å from any.

| T (K) | Element | Atoms | Kept one site | Median from a site (Å) | U (Å²) | B (Å²) | Over 2 Å | Over 6 Å | Furthest (Å) | D (cm²/s) | Verdict |
| --- | --- | --- | --- | --- | --- | --- | --- | --- | --- | --- | --- |
| 300 | Li | 16 | 16 | 0.02 | 0.0110 ± 0.0003 | 0.87 ± 0.02 | 0 | 0 | 0.1 | not resolved | vibrates |
| 300 | O | 216 | 216 | 0.02 | 0.0065 ± 0.0001 | 0.52 ± 0.01 | 0 | 0 | 0.1 | not resolved | vibrates |
| 300 | Rb | 24 | 24 | 0.03 | 0.0132 ± 0.0005 | 1.04 ± 0.04 | 0 | 0 | 0.1 | not resolved | vibrates |
| 300 | Ag | 16 | 16 | 0.04 | 0.0174 ± 0.0007 | 1.37 ± 0.06 | 0 | 0 | 0.1 | not resolved | vibrates |
| 300 | Sb | 72 | 72 | 0.01 | 0.0036 ± 0.0001 | 0.29 ± 0.01 | 0 | 0 | 0.1 | not resolved | vibrates |
| 300 | Tl | 16 | 16 | 0.04 | 0.0172 ± 0.0010 | 1.36 ± 0.08 | 0 | 0 | 0.2 | not resolved | vibrates |
| 625 | Li | 16 | 16 | 0.05 | 0.0252 ± 0.0006 | 1.99 ± 0.05 | 0 | 0 | 0.1 | not resolved | vibrates |
| 625 | O | 216 | 216 | 0.06 | 0.0151 ± 0.0001 | 1.19 ± 0.01 | 0 | 0 | 0.2 | not resolved | vibrates |
| 625 | Rb | 24 | 24 | 0.06 | 0.0293 ± 0.0013 | 2.31 ± 0.10 | 0 | 0 | 0.2 | not resolved | vibrates |
| 625 | Ag | 16 | 16 | 0.09 | 0.0432 ± 0.0025 | 3.41 ± 0.20 | 0 | 0 | 0.2 | not resolved | vibrates |
| 625 | Sb | 72 | 72 | 0.05 | 0.0086 ± 0.0001 | 0.68 ± 0.01 | 0 | 0 | 0.1 | not resolved | vibrates |
| 625 | Tl | 16 | 16 | 0.09 | 0.0385 ± 0.0023 | 3.04 ± 0.18 | 0 | 0 | 0.2 | not resolved | vibrates |
| 950 | Li | 16 | 16 | 0.08 | 0.0444 ± 0.0020 | 3.51 ± 0.16 | 0 | 0 | 0.2 | not resolved | vibrates |
| 950 | O | 216 | 216 | 0.05 | 0.0239 ± 0.0003 | 1.89 ± 0.02 | 0 | 0 | 0.2 | not resolved | vibrates |
| 950 | Rb | 24 | 24 | 0.09 | 0.0479 ± 0.0024 | 3.78 ± 0.19 | 0 | 0 | 0.2 | not resolved | vibrates |
| 950 | Ag | 16 | 16 | 0.11 | 0.0706 ± 0.0033 | 5.58 ± 0.26 | 0 | 0 | 0.3 | not resolved | vibrates |
| 950 | Sb | 72 | 72 | 0.03 | 0.0134 ± 0.0002 | 1.06 ± 0.01 | 0 | 0 | 0.1 | not resolved | vibrates |
| 950 | Tl | 16 | 16 | 0.11 | 0.0586 ± 0.0026 | 4.63 ± 0.21 | 0 | 0 | 0.4 | not resolved | vibrates |
| 1300 | Li | 16 | 11 | 0.15 | 0.0665 ± 0.0035 | 5.25 ± 0.27 | 1 | 0 | 4.8 | not resolved | changes place |
| 1300 | O | 216 | 216 | 0.14 | 0.0395 ± 0.0006 | 3.12 ± 0.04 | 0 | 0 | 0.5 | not resolved | vibrates |
| 1300 | Rb | 24 | 21 | 0.14 | 0.0847 ± 0.0061 | 6.69 ± 0.48 | 0 | 0 | 0.7 | not resolved | vibrates |
| 1300 | Ag | 16 | 9 | 0.21 | 0.1220 ± 0.0078 | 9.63 ± 0.62 | 1 | 0 | 4.4 | not resolved | changes place |
| 1300 | Sb | 72 | 72 | 0.12 | 0.0225 ± 0.0004 | 1.77 ± 0.03 | 0 | 0 | 0.3 | not resolved | vibrates |
| 1300 | Tl | 16 | 10 | 0.21 | 0.1025 ± 0.0090 | 8.10 ± 0.71 | 0 | 0 | 0.9 | not resolved | strays |
| 1625 | Li | 16 | 0 | 3.18 | none | none | 14 | 2 | 10.9 | 1.54e-5 ± 3.64e-6 | diffuses |
| 1625 | O | 216 | 188 | 0.39 | 0.0544 ± 0.0014 | 4.29 ± 0.11 | 0 | 0 | 1.5 | not resolved | vibrates |
| 1625 | Rb | 24 | 1 | 0.99 | none | none | 9 | 0 | 5.9 | not resolved | changes place |
| 1625 | Ag | 16 | 0 | 2.71 | none | none | 16 | 8 | 16.8 | 2.02e-5 ± 4.58e-6 | diffuses |
| 1625 | Sb | 72 | 72 | 0.20 | 0.0366 ± 0.0013 | 2.89 ± 0.10 | 0 | 0 | 0.6 | not resolved | vibrates |
| 1625 | Tl | 16 | 0 | 1.61 | none | none | 10 | 2 | 7.5 | not resolved | changes place |

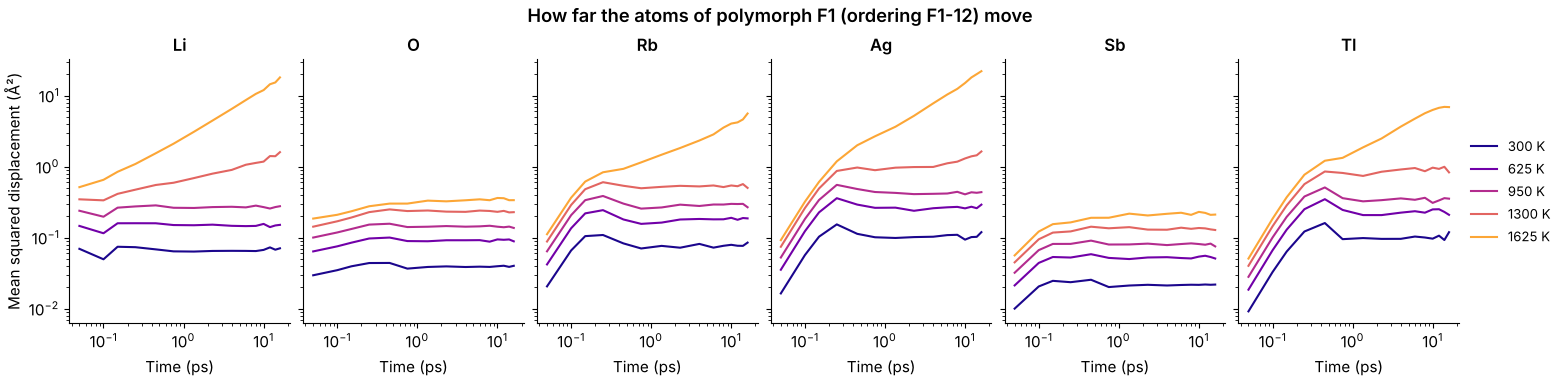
Each element's mean squared displacement against time in polymorph F1 (ordering F1-12), with no defects put in. A level line is bounded motion, such as vibration or a group's turning, and one that keeps rising is hopping, diffusion or the sliding of layers or chains.

#### Radial distributions

g(r) is the density of one element's atoms at a distance r from another's, over their mean density. It was gathered in the mean cell in steps of 0.05 Å, and is printed in steps of 0.1 Å from the first that isn't empty.

At 300 K:

| r (Å) | Li–Li | Li–O | Li–Rb | Li–Ag | Li–Sb | Li–Tl | O–O | O–Rb | O–Ag | O–Sb | O–Tl | Rb–Rb | Rb–Ag | Rb–Sb | Rb–Tl | Ag–Ag | Ag–Sb | Ag–Tl | Sb–Sb | Sb–Tl | Tl–Tl |
| --- | --- | --- | --- | --- | --- | --- | --- | --- | --- | --- | --- | --- | --- | --- | --- | --- | --- | --- | --- | --- | --- |
| 1.65 | 0 | 0.04 | 0 | 0 | 0 | 0 | 0 | 0 | 0 | 0 | 0 | 0 | 0 | 0 | 0 | 0 | 0 | 0 | 0 | 0 | 0 |
| 1.75 | 0 | 1.49 | 0 | 0 | 0 | 0 | 0 | 0 | 0 | 0 | 0 | 0 | 0 | 0 | 0 | 0 | 0 | 0 | 0 | 0 | 0 |
| 1.85 | 0 | 4.60 | 0 | 0 | 0 | 0 | 0 | 0 | 0 | 0.83 | 0 | 0 | 0 | 0 | 0 | 0 | 0 | 0 | 0 | 0 | 0 |
| 1.95 | 0 | 5.07 | 0 | 0 | 0 | 0 | 0 | 0 | 0 | 15.94 | 0 | 0 | 0 | 0 | 0 | 0 | 0 | 0 | 0 | 0 | 0 |
| 2.05 | 0 | 3.72 | 0 | 0 | 0 | 0 | 0 | 0 | 0 | 10.99 | 0 | 0 | 0 | 0 | 0 | 0 | 0 | 0 | 0 | 0 | 0 |
| 2.15 | 0 | 2.46 | 0 | 0 | 0 | 0 | 0 | 0 | 0.02 | 0.78 | 0.01 | 0 | 0 | 0 | 0 | 0 | 0 | 0 | 0 | 0 | 0 |
| 2.25 | 0 | 1.22 | 0 | 0 | 0 | 0 | 0 | 0 | 0.53 | 0.02 | 0.35 | 0 | 0 | 0 | 0 | 0 | 0 | 0 | 0 | 0 | 0 |
| 2.35 | 0 | 0.40 | 0 | 0 | 0 | 0.46 | 0 | 0 | 2.22 | 0 | 1.56 | 0 | 0 | 0 | 0 | 0 | 0 | 0 | 0 | 0 | 0 |
| 2.45 | 0 | 0.08 | 0 | 0 | 0 | 4.75 | 0.06 | 0.01 | 3.90 | 0 | 2.48 | 0 | 0 | 0 | 0 | 0 | 0 | 0 | 0 | 0 | 0 |
| 2.55 | 0 | 0 | 0 | 0 | 0 | 8.19 | 1.13 | 0.19 | 3.66 | 0 | 1.86 | 0 | 0 | 0 | 0 | 0 | 0 | 0 | 0 | 0 | 0 |
| 2.65 | 0 | 0 | 0 | 0 | 0.15 | 4.98 | 3.63 | 1.33 | 2.47 | 0 | 1.43 | 0 | 0 | 0 | 0 | 0.27 | 0 | 0.04 | 0 | 0 | 0 |
| 2.75 | 0 | 0 | 0 | 0 | 2.30 | 1.01 | 4.10 | 3.13 | 1.32 | 0 | 1.49 | 0 | 0 | 0 | 0 | 3.68 | 0 | 1.21 | 0 | 0 | 0 |
| 2.85 | 0 | 0.01 | 0 | 0 | 6.68 | 0.16 | 3.95 | 4.10 | 0.76 | 0 | 1.51 | 0 | 0 | 0 | 0 | 8.07 | 0 | 3.51 | 0.03 | 0 | 0 |
| 2.95 | 0 | 0.03 | 0.24 | 0 | 9.08 | 0 | 2.84 | 3.12 | 0.46 | 0 | 1.13 | 0 | 0 | 0 | 0 | 6.96 | 0 | 4.87 | 4.18 | 0 | 0 |
| 3.05 | 0 | 0.12 | 0.84 | 0 | 5.50 | 0.27 | 1.67 | 2.21 | 0.25 | 0 | 0.87 | 0 | 0 | 0 | 0 | 5.92 | 0 | 3.47 | 7.68 | 0 | 0.41 |
| 3.15 | 0 | 0.36 | 1.69 | 0 | 1.89 | 0.90 | 1.17 | 1.50 | 0.13 | 0 | 0.70 | 0.03 | 0 | 0 | 0.04 | 3.02 | 0.01 | 1.22 | 0.53 | 0 | 2.44 |
| 3.25 | 0 | 0.89 | 2.27 | 0 | 0.40 | 2.05 | 0.65 | 1.18 | 0.10 | 0.01 | 0.75 | 0.59 | 0 | 0.01 | 0.16 | 0.91 | 0.17 | 0.21 | 0 | 0.53 | 5.32 |
| 3.35 | 0 | 1.55 | 1.78 | 0 | 0.06 | 2.89 | 0.39 | 0.94 | 0.21 | 0.11 | 0.99 | 1.26 | 0 | 0.18 | 0.66 | 0.40 | 0.91 | 0.03 | 0 | 2.22 | 6.77 |
| 3.45 | 0 | 1.63 | 0.71 | 0 | 0.01 | 2.06 | 0.30 | 0.64 | 0.64 | 0.72 | 1.26 | 1.88 | 0 | 0.82 | 1.25 | 0 | 2.52 | 0 | 0 | 3.41 | 4.96 |
| 3.55 | 0 | 1.48 | 0.39 | 0 | 0 | 1.93 | 0.24 | 0.51 | 0.94 | 2.02 | 1.38 | 2.07 | 0 | 1.79 | 1.62 | 0 | 3.70 | 0 | 0 | 3.12 | 2.08 |
| 3.65 | 0 | 1.49 | 0.44 | 0.12 | 0 | 0.60 | 0.19 | 0.52 | 1.30 | 2.09 | 0.97 | 1.73 | 0.14 | 2.77 | 1.34 | 0 | 4.36 | 0 | 0.15 | 2.18 | 0.53 |
| 3.75 | 0 | 1.22 | 0.95 | 0.50 | 0 | 0.11 | 0.16 | 0.56 | 1.59 | 0.78 | 0.77 | 1.07 | 0.57 | 3.78 | 1.53 | 0 | 4.19 | 0 | 2.91 | 2.61 | 0.18 |
| 3.85 | 0 | 0.98 | 1.42 | 1.84 | 0 | 0.17 | 0.53 | 0.55 | 1.43 | 0.25 | 1.03 | 1.17 | 1.56 | 3.89 | 2.18 | 0 | 3.68 | 0 | 4.23 | 2.79 | 0.04 |
| 3.95 | 0 | 0.82 | 2.91 | 2.47 | 0 | 0.02 | 1.39 | 0.52 | 1.51 | 0.64 | 1.34 | 1.41 | 2.66 | 2.28 | 3.60 | 0 | 3.46 | 0 | 0.50 | 1.98 | 0 |
| 4.05 | 0 | 0.53 | 2.89 | 3.54 | 0.03 | 0 | 1.05 | 0.36 | 1.30 | 1.18 | 1.64 | 1.73 | 3.58 | 1.55 | 5.96 | 0 | 3.05 | 0 | 0 | 1.34 | 0 |
| 4.15 | 0 | 0.51 | 2.72 | 3.48 | 0.09 | 0.05 | 0.44 | 0.25 | 1.27 | 1.28 | 1.33 | 1.60 | 3.55 | 1.60 | 6.36 | 0 | 1.97 | 0 | 0 | 0.72 | 0 |
| 4.25 | 0 | 0.53 | 2.52 | 2.47 | 0.22 | 0.03 | 0.38 | 0.23 | 1.05 | 1.03 | 0.77 | 0.93 | 2.65 | 1.75 | 5.12 | 0 | 1.22 | 0 | 0 | 0.69 | 0 |
| 4.35 | 0 | 1.03 | 2.68 | 0.91 | 0.44 | 0.15 | 0.47 | 0.44 | 0.85 | 1.08 | 0.57 | 0.31 | 2.41 | 1.72 | 3.70 | 0 | 0.74 | 0.05 | 0 | 0.73 | 0 |
| 4.45 | 0 | 1.97 | 2.37 | 0.79 | 0.74 | 0.40 | 0.64 | 0.77 | 0.80 | 1.51 | 0.69 | 0.09 | 2.07 | 1.58 | 1.78 | 0 | 0.39 | 0.10 | 0 | 0.78 | 0 |
| 4.55 | 0 | 2.64 | 1.83 | 1.85 | 0.72 | 0.99 | 0.80 | 1.23 | 0.90 | 1.80 | 0.72 | 0 | 1.48 | 1.53 | 0.66 | 0 | 0.31 | 0.28 | 0 | 0.88 | 0 |
| 4.65 | 0.03 | 2.52 | 1.43 | 2.95 | 0.38 | 1.00 | 0.76 | 1.65 | 1.07 | 1.61 | 0.75 | 0 | 1.01 | 1.70 | 0.14 | 0 | 0.15 | 0.43 | 0.07 | 1.17 | 0 |
| 4.75 | 0.34 | 1.75 | 0.79 | 2.88 | 0.29 | 1.20 | 0.66 | 1.61 | 1.35 | 1.27 | 0.79 | 0 | 0.89 | 1.81 | 0.04 | 0 | 0.07 | 0.83 | 1.62 | 1.43 | 0 |
| 4.85 | 1.00 | 0.89 | 0.68 | 1.98 | 0.49 | 0.99 | 0.94 | 1.40 | 1.49 | 0.77 | 0.90 | 0 | 0.62 | 1.79 | 0.02 | 0 | 0.01 | 1.12 | 5.03 | 1.43 | 0 |
| 4.95 | 2.29 | 0.47 | 0.59 | 1.41 | 1.24 | 0.63 | 1.49 | 1.25 | 1.68 | 0.25 | 1.15 | 0 | 0.18 | 1.39 | 0 | 0 | 0.03 | 1.00 | 2.65 | 0.99 | 0 |
| 5.05 | 2.70 | 0.40 | 0.67 | 1.76 | 1.84 | 0.21 | 1.72 | 1.46 | 1.67 | 0.19 | 1.38 | 0 | 0.11 | 1.16 | 0 | 0 | 0.06 | 0.78 | 0.21 | 0.80 | 0 |
| 5.15 | 2.14 | 0.47 | 0.90 | 2.58 | 1.98 | 0.06 | 1.58 | 1.68 | 1.43 | 0.27 | 1.38 | 0 | 0.04 | 1.00 | 0 | 0 | 0.17 | 0.54 | 0 | 0.81 | 0 |
| 5.25 | 1.04 | 0.64 | 0.62 | 3.61 | 2.11 | 0.01 | 1.25 | 1.69 | 1.02 | 0.33 | 1.11 | 0 | 0.04 | 0.72 | 0 | 0 | 0.46 | 0.15 | 0 | 0.90 | 0 |
| 5.35 | 0.38 | 0.76 | 0.28 | 3.08 | 1.94 | 0 | 1.13 | 1.57 | 0.78 | 0.33 | 1.08 | 0 | 0.05 | 0.40 | 0 | 0 | 0.97 | 0.06 | 0 | 0.95 | 0 |
| 5.45 | 0.04 | 0.72 | 0.11 | 1.68 | 1.61 | 0 | 1.10 | 1.65 | 0.68 | 0.34 | 1.19 | 0 | 0.16 | 0.17 | 0.01 | 0 | 1.48 | 0.01 | 0 | 1.02 | 0 |
| 5.55 | 0.12 | 0.53 | 0.03 | 0.91 | 1.48 | 0 | 1.09 | 1.62 | 0.72 | 0.34 | 1.27 | 0.02 | 0.47 | 0.14 | 0.14 | 0 | 1.62 | 0.11 | 0.01 | 0.95 | 0 |
| 5.65 | 0.50 | 0.40 | 0.01 | 0.68 | 0.97 | 0 | 1.09 | 1.46 | 0.79 | 0.65 | 1.30 | 0.04 | 0.82 | 0.27 | 0.54 | 0 | 1.35 | 0.26 | 0.11 | 1.09 | 0 |
| 5.75 | 1.44 | 0.33 | 0.01 | 0.91 | 0.53 | 0 | 1.08 | 1.24 | 0.88 | 1.24 | 1.17 | 0.11 | 1.28 | 0.30 | 0.83 | 0 | 1.11 | 0.64 | 0.30 | 1.25 | 0 |
| 5.85 | 2.46 | 0.40 | 0.17 | 1.06 | 0.52 | 0 | 0.95 | 1.07 | 0.89 | 1.11 | 0.99 | 0.28 | 1.70 | 0.27 | 0.78 | 0 | 1.01 | 0.88 | 0.43 | 1.06 | 0 |
| 5.95 | 1.84 | 0.50 | 0.72 | 1.36 | 1.13 | 0.03 | 0.84 | 0.91 | 0.97 | 1.18 | 1.04 | 0.50 | 1.68 | 0.23 | 0.77 | 0 | 0.93 | 1.03 | 1.19 | 0.84 | 0 |

At 625 K:

| r (Å) | Li–Li | Li–O | Li–Rb | Li–Ag | Li–Sb | Li–Tl | O–O | O–Rb | O–Ag | O–Sb | O–Tl | Rb–Rb | Rb–Ag | Rb–Sb | Rb–Tl | Ag–Ag | Ag–Sb | Ag–Tl | Sb–Sb | Sb–Tl | Tl–Tl |
| --- | --- | --- | --- | --- | --- | --- | --- | --- | --- | --- | --- | --- | --- | --- | --- | --- | --- | --- | --- | --- | --- |
| 1.65 | 0 | 0.24 | 0 | 0 | 0 | 0 | 0 | 0 | 0 | 0 | 0 | 0 | 0 | 0 | 0 | 0 | 0 | 0 | 0 | 0 | 0 |
| 1.75 | 0 | 1.80 | 0 | 0 | 0 | 0 | 0 | 0 | 0 | 0.01 | 0 | 0 | 0 | 0 | 0 | 0 | 0 | 0 | 0 | 0 | 0 |
| 1.85 | 0 | 4.51 | 0 | 0 | 0 | 0 | 0 | 0 | 0 | 1.98 | 0 | 0 | 0 | 0 | 0 | 0 | 0 | 0 | 0 | 0 | 0 |
| 1.95 | 0 | 4.41 | 0 | 0 | 0 | 0 | 0 | 0 | 0 | 13.80 | 0 | 0 | 0 | 0 | 0 | 0 | 0 | 0 | 0 | 0 | 0 |
| 2.05 | 0 | 3.50 | 0 | 0 | 0 | 0 | 0 | 0 | 0.03 | 10.70 | 0 | 0 | 0 | 0 | 0 | 0 | 0 | 0 | 0 | 0 | 0 |
| 2.15 | 0 | 2.39 | 0 | 0 | 0 | 0 | 0 | 0 | 0.21 | 2.07 | 0.05 | 0 | 0 | 0 | 0 | 0 | 0 | 0 | 0 | 0 | 0 |
| 2.25 | 0 | 1.23 | 0 | 0 | 0 | 0.06 | 0 | 0 | 1.05 | 0.20 | 0.65 | 0 | 0 | 0 | 0 | 0 | 0 | 0 | 0 | 0 | 0 |
| 2.35 | 0 | 0.66 | 0 | 0 | 0 | 0.87 | 0.02 | 0.01 | 2.39 | 0.02 | 1.41 | 0 | 0 | 0 | 0 | 0 | 0 | 0 | 0 | 0 | 0 |
| 2.45 | 0 | 0.26 | 0 | 0 | 0.01 | 3.91 | 0.24 | 0.09 | 2.98 | 0 | 1.96 | 0 | 0 | 0 | 0 | 0 | 0 | 0 | 0 | 0 | 0 |
| 2.55 | 0 | 0.09 | 0 | 0 | 0.09 | 5.91 | 1.38 | 0.51 | 2.76 | 0 | 1.93 | 0 | 0 | 0 | 0 | 0.39 | 0 | 0 | 0 | 0 | 0 |
| 2.65 | 0 | 0.05 | 0 | 0 | 0.72 | 5.35 | 3.29 | 1.62 | 2.05 | 0 | 1.62 | 0 | 0 | 0 | 0 | 2.29 | 0 | 0.73 | 0 | 0 | 0 |
| 2.75 | 0 | 0.03 | 0.06 | 0 | 2.80 | 2.36 | 3.92 | 2.71 | 1.54 | 0 | 1.51 | 0 | 0 | 0 | 0 | 4.86 | 0 | 1.49 | 0 | 0 | 0 |
| 2.85 | 0 | 0.01 | 0.16 | 0 | 5.63 | 0.68 | 3.70 | 3.24 | 1.04 | 0 | 1.25 | 0 | 0 | 0 | 0 | 5.17 | 0 | 3.07 | 0.18 | 0 | 0.08 |
| 2.95 | 0 | 0.06 | 0.52 | 0 | 7.37 | 0.71 | 2.82 | 2.94 | 0.65 | 0 | 1.09 | 0 | 0 | 0 | 0.02 | 6.25 | 0 | 2.85 | 4.02 | 0 | 0.51 |
| 3.05 | 0 | 0.18 | 0.60 | 0 | 5.64 | 0.66 | 1.95 | 2.29 | 0.44 | 0 | 0.96 | 0.03 | 0 | 0 | 0.05 | 3.76 | 0.01 | 2.50 | 6.59 | 0.01 | 0.97 |
| 3.15 | 0 | 0.42 | 1.50 | 0 | 2.52 | 1.40 | 1.18 | 1.68 | 0.41 | 0 | 0.92 | 0.35 | 0.06 | 0.01 | 0.11 | 3.14 | 0.17 | 1.79 | 1.67 | 0.14 | 2.99 |
| 3.25 | 0 | 0.86 | 1.75 | 0 | 1.04 | 1.80 | 0.68 | 1.20 | 0.40 | 0.05 | 0.96 | 1.06 | 0.02 | 0.06 | 0.45 | 1.17 | 0.45 | 1.11 | 0.06 | 0.81 | 3.23 |
| 3.35 | 0 | 1.28 | 1.35 | 0 | 0.31 | 1.58 | 0.44 | 0.93 | 0.50 | 0.27 | 1.03 | 1.02 | 0.02 | 0.39 | 0.54 | 1.27 | 1.31 | 0.58 | 0 | 1.94 | 5.01 |
| 3.45 | 0 | 1.60 | 1.16 | 0.08 | 0.06 | 1.81 | 0.31 | 0.78 | 0.71 | 0.87 | 1.10 | 1.40 | 0.07 | 0.79 | 1.43 | 0.71 | 2.41 | 0.22 | 0 | 2.91 | 3.86 |
| 3.55 | 0 | 1.42 | 1.01 | 0.18 | 0.03 | 1.59 | 0.26 | 0.65 | 1.04 | 1.58 | 1.05 | 1.50 | 0.34 | 1.75 | 1.20 | 0.36 | 3.35 | 0.08 | 0.03 | 3.05 | 3.08 |
| 3.65 | 0 | 1.40 | 1.10 | 0.61 | 0.01 | 0.87 | 0.22 | 0.55 | 1.06 | 1.69 | 1.04 | 1.44 | 0.68 | 2.57 | 1.73 | 0.10 | 3.82 | 0.02 | 0.38 | 2.67 | 1.65 |
| 3.75 | 0 | 1.28 | 1.33 | 0.80 | 0 | 0.60 | 0.24 | 0.57 | 1.20 | 1.09 | 0.98 | 1.26 | 1.11 | 3.05 | 1.84 | 0 | 3.66 | 0 | 2.48 | 2.49 | 0.78 |
| 3.85 | 0 | 1.11 | 1.20 | 1.59 | 0.02 | 0.17 | 0.63 | 0.52 | 1.40 | 0.57 | 1.10 | 1.63 | 1.60 | 3.27 | 2.52 | 0 | 3.51 | 0 | 3.65 | 2.01 | 0.13 |
| 3.95 | 0 | 0.81 | 1.89 | 1.93 | 0.03 | 0.15 | 1.16 | 0.52 | 1.28 | 0.67 | 1.18 | 1.42 | 2.52 | 2.61 | 3.64 | 0 | 3.05 | 0.02 | 1.21 | 1.81 | 0.25 |
| 4.05 | 0 | 0.61 | 2.24 | 2.58 | 0.04 | 0.10 | 1.02 | 0.43 | 1.27 | 0.96 | 1.30 | 1.72 | 2.69 | 2.25 | 4.88 | 0 | 2.75 | 0 | 0.10 | 1.49 | 0.04 |
| 4.15 | 0 | 0.59 | 2.76 | 2.85 | 0.12 | 0.08 | 0.59 | 0.39 | 1.15 | 1.17 | 1.27 | 1.29 | 2.77 | 1.72 | 5.06 | 0 | 2.13 | 0.08 | 0 | 1.21 | 0 |
| 4.25 | 0 | 0.70 | 2.80 | 2.15 | 0.27 | 0.13 | 0.43 | 0.41 | 1.03 | 1.15 | 1.01 | 0.94 | 2.78 | 1.67 | 4.53 | 0 | 1.56 | 0.11 | 0 | 0.81 | 0 |
| 4.35 | 0 | 1.18 | 2.76 | 1.74 | 0.38 | 0.56 | 0.48 | 0.56 | 0.91 | 1.19 | 0.76 | 0.43 | 2.36 | 1.64 | 3.69 | 0 | 0.98 | 0.27 | 0 | 0.85 | 0 |
| 4.45 | 0.07 | 1.84 | 2.24 | 1.71 | 0.54 | 0.57 | 0.60 | 0.78 | 0.97 | 1.45 | 0.66 | 0.20 | 1.92 | 1.70 | 2.24 | 0 | 0.69 | 0.34 | 0 | 0.81 | 0 |
| 4.55 | 0 | 2.24 | 1.86 | 1.91 | 0.47 | 0.72 | 0.69 | 1.03 | 1.01 | 1.61 | 0.69 | 0.21 | 1.52 | 1.67 | 1.33 | 0 | 0.45 | 0.50 | 0.03 | 0.89 | 0 |
| 4.65 | 0.24 | 2.18 | 1.43 | 2.22 | 0.48 | 1.09 | 0.74 | 1.32 | 1.12 | 1.58 | 0.73 | 0.03 | 1.18 | 1.73 | 0.63 | 0 | 0.30 | 0.45 | 0.30 | 1.02 | 0 |
| 4.75 | 0.52 | 1.64 | 0.88 | 2.49 | 0.45 | 0.80 | 0.81 | 1.43 | 1.25 | 1.34 | 0.85 | 0.01 | 0.95 | 1.80 | 0.35 | 0 | 0.17 | 0.62 | 1.81 | 1.22 | 0 |
| 4.85 | 0.90 | 1.16 | 0.84 | 2.29 | 0.71 | 0.77 | 1.04 | 1.47 | 1.42 | 0.83 | 0.96 | 0 | 0.62 | 1.64 | 0.11 | 0 | 0.13 | 0.87 | 3.66 | 1.34 | 0 |
| 4.95 | 1.89 | 0.69 | 0.80 | 2.18 | 1.24 | 0.61 | 1.31 | 1.47 | 1.52 | 0.39 | 1.15 | 0 | 0.40 | 1.32 | 0.01 | 0 | 0.14 | 0.65 | 2.82 | 1.43 | 0 |
| 5.05 | 1.77 | 0.58 | 0.73 | 2.26 | 1.53 | 0.34 | 1.51 | 1.49 | 1.57 | 0.20 | 1.31 | 0 | 0.23 | 1.11 | 0.01 | 0 | 0.24 | 0.55 | 0.93 | 1.06 | 0 |
| 5.15 | 1.80 | 0.47 | 0.58 | 2.40 | 1.90 | 0.12 | 1.45 | 1.54 | 1.34 | 0.23 | 1.30 | 0 | 0.11 | 0.87 | 0 | 0 | 0.37 | 0.43 | 0.10 | 0.87 | 0 |
| 5.25 | 1.38 | 0.56 | 0.60 | 2.09 | 2.01 | 0.06 | 1.35 | 1.57 | 1.19 | 0.28 | 1.22 | 0 | 0.12 | 0.66 | 0 | 0 | 0.60 | 0.32 | 0 | 0.80 | 0 |
| 5.35 | 0.77 | 0.60 | 0.45 | 2.19 | 1.69 | 0 | 1.22 | 1.61 | 0.97 | 0.32 | 1.15 | 0 | 0.26 | 0.60 | 0.01 | 0 | 0.94 | 0.20 | 0 | 0.82 | 0 |
| 5.45 | 0.59 | 0.63 | 0.23 | 2.28 | 1.64 | 0 | 1.15 | 1.63 | 0.88 | 0.32 | 1.10 | 0.03 | 0.33 | 0.39 | 0.07 | 0 | 1.21 | 0.19 | 0 | 0.95 | 0 |
| 5.55 | 0.38 | 0.57 | 0.10 | 1.55 | 1.32 | 0 | 1.10 | 1.58 | 0.81 | 0.40 | 1.15 | 0.03 | 0.57 | 0.32 | 0.18 | 0 | 1.34 | 0.30 | 0.03 | 1.09 | 0 |
| 5.65 | 0.79 | 0.55 | 0.14 | 1.40 | 1.19 | 0 | 1.08 | 1.44 | 0.80 | 0.66 | 1.21 | 0.13 | 0.74 | 0.28 | 0.36 | 0 | 1.28 | 0.35 | 0.09 | 1.09 | 0 |
| 5.75 | 1.56 | 0.48 | 0.14 | 1.07 | 0.96 | 0.01 | 1.06 | 1.28 | 0.87 | 1.14 | 1.24 | 0.21 | 0.96 | 0.27 | 0.64 | 0 | 1.06 | 0.54 | 0.19 | 1.10 | 0 |
| 5.85 | 1.55 | 0.49 | 0.41 | 1.04 | 0.87 | 0.08 | 0.97 | 1.10 | 0.87 | 1.21 | 1.17 | 0.28 | 1.34 | 0.32 | 0.88 | 0 | 1.07 | 0.68 | 0.41 | 1.01 | 0 |
| 5.95 | 1.30 | 0.60 | 0.86 | 1.08 | 1.11 | 0.15 | 0.89 | 0.98 | 0.97 | 1.16 | 1.14 | 0.45 | 1.67 | 0.30 | 0.83 | 0 | 0.91 | 0.68 | 1.09 | 0.84 | 0 |

At 950 K:

| r (Å) | Li–Li | Li–O | Li–Rb | Li–Ag | Li–Sb | Li–Tl | O–O | O–Rb | O–Ag | O–Sb | O–Tl | Rb–Rb | Rb–Ag | Rb–Sb | Rb–Tl | Ag–Ag | Ag–Sb | Ag–Tl | Sb–Sb | Sb–Tl | Tl–Tl |
| --- | --- | --- | --- | --- | --- | --- | --- | --- | --- | --- | --- | --- | --- | --- | --- | --- | --- | --- | --- | --- | --- |
| 1.55 | 0 | 0.04 | 0 | 0 | 0 | 0 | 0 | 0 | 0 | 0 | 0 | 0 | 0 | 0 | 0 | 0 | 0 | 0 | 0 | 0 | 0 |
| 1.65 | 0 | 0.50 | 0 | 0 | 0 | 0 | 0 | 0 | 0 | 0 | 0 | 0 | 0 | 0 | 0 | 0 | 0 | 0 | 0 | 0 | 0 |
| 1.75 | 0 | 2.33 | 0 | 0 | 0 | 0 | 0 | 0 | 0 | 0.04 | 0 | 0 | 0 | 0 | 0 | 0 | 0 | 0 | 0 | 0 | 0 |
| 1.85 | 0 | 4.06 | 0 | 0 | 0 | 0 | 0 | 0 | 0 | 2.89 | 0 | 0 | 0 | 0 | 0 | 0 | 0 | 0 | 0 | 0 | 0 |
| 1.95 | 0 | 4.11 | 0 | 0 | 0 | 0 | 0 | 0 | 0 | 12.31 | 0 | 0 | 0 | 0 | 0 | 0 | 0 | 0 | 0 | 0 | 0 |
| 2.05 | 0 | 3.14 | 0 | 0 | 0 | 0 | 0 | 0 | 0.10 | 10.00 | 0.02 | 0 | 0 | 0 | 0 | 0 | 0 | 0 | 0 | 0 | 0 |
| 2.15 | 0 | 2.18 | 0 | 0 | 0 | 0 | 0 | 0 | 0.69 | 2.98 | 0.17 | 0 | 0 | 0 | 0 | 0 | 0 | 0 | 0 | 0 | 0 |
| 2.25 | 0 | 1.24 | 0 | 0 | 0 | 0.19 | 0 | 0 | 1.42 | 0.56 | 0.71 | 0 | 0 | 0 | 0 | 0 | 0 | 0 | 0 | 0 | 0 |
| 2.35 | 0 | 0.74 | 0 | 0 | 0 | 1.11 | 0.06 | 0.04 | 1.95 | 0.09 | 1.47 | 0 | 0 | 0 | 0 | 0 | 0 | 0 | 0 | 0 | 0 |
| 2.45 | 0 | 0.45 | 0 | 0 | 0.01 | 2.87 | 0.42 | 0.20 | 2.45 | 0.02 | 1.80 | 0 | 0 | 0 | 0 | 0.43 | 0 | 0.05 | 0 | 0 | 0 |
| 2.55 | 0 | 0.23 | 0 | 0 | 0.23 | 5.37 | 1.57 | 0.85 | 2.30 | 0 | 1.89 | 0 | 0 | 0 | 0 | 1.30 | 0 | 0.40 | 0 | 0 | 0 |
| 2.65 | 0 | 0.09 | 0.06 | 0 | 1.26 | 4.31 | 2.99 | 1.65 | 1.87 | 0 | 1.57 | 0 | 0 | 0 | 0 | 2.30 | 0 | 0.83 | 0 | 0 | 0 |
| 2.75 | 0 | 0.08 | 0.12 | 0 | 3.21 | 3.07 | 3.64 | 2.49 | 1.44 | 0 | 1.38 | 0 | 0 | 0 | 0 | 3.72 | 0 | 2.33 | 0.01 | 0 | 0 |
| 2.85 | 0 | 0.10 | 0.43 | 0 | 5.42 | 1.69 | 3.56 | 2.92 | 1.12 | 0 | 1.23 | 0 | 0 | 0 | 0 | 3.71 | 0 | 2.37 | 0.39 | 0 | 0.16 |
| 2.95 | 0 | 0.12 | 0.47 | 0.04 | 6.11 | 1.31 | 2.85 | 2.68 | 0.84 | 0 | 1.11 | 0.07 | 0 | 0 | 0 | 4.26 | 0.01 | 2.32 | 3.51 | 0 | 0.37 |
| 3.05 | 0 | 0.22 | 0.96 | 0.07 | 4.69 | 1.05 | 2.01 | 2.10 | 0.68 | 0.01 | 1.03 | 0.15 | 0.05 | 0 | 0.09 | 3.93 | 0.08 | 2.00 | 6.00 | 0.03 | 1.33 |
| 3.15 | 0 | 0.54 | 1.16 | 0.03 | 2.90 | 1.41 | 1.27 | 1.67 | 0.64 | 0.03 | 1.06 | 0.53 | 0.04 | 0.02 | 0.37 | 3.81 | 0.32 | 1.91 | 2.33 | 0.39 | 3.08 |
| 3.25 | 0 | 0.87 | 1.32 | 0.03 | 1.42 | 1.36 | 0.77 | 1.31 | 0.62 | 0.10 | 0.89 | 0.46 | 0.25 | 0.12 | 0.50 | 2.10 | 0.79 | 1.05 | 0.30 | 0.91 | 3.21 |
| 3.35 | 0 | 1.23 | 1.30 | 0.12 | 0.58 | 1.42 | 0.47 | 1.04 | 0.67 | 0.37 | 1.00 | 0.85 | 0.23 | 0.45 | 0.97 | 1.11 | 1.39 | 0.55 | 0.01 | 1.83 | 2.96 |
| 3.45 | 0 | 1.37 | 1.35 | 0.22 | 0.27 | 1.23 | 0.34 | 0.83 | 0.85 | 0.83 | 0.97 | 1.02 | 0.31 | 0.94 | 1.24 | 0.66 | 2.31 | 0.30 | 0 | 2.78 | 3.52 |
| 3.55 | 0 | 1.39 | 1.28 | 0.36 | 0.13 | 1.19 | 0.27 | 0.72 | 0.94 | 1.34 | 1.06 | 1.36 | 0.72 | 1.61 | 1.54 | 0.52 | 2.88 | 0.26 | 0.06 | 2.65 | 2.23 |
| 3.65 | 0 | 1.45 | 1.13 | 0.73 | 0.04 | 0.78 | 0.24 | 0.62 | 1.08 | 1.50 | 1.04 | 1.41 | 0.93 | 2.33 | 1.68 | 0.54 | 3.24 | 0.12 | 0.59 | 2.98 | 2.26 |
| 3.75 | 0 | 1.22 | 1.36 | 1.04 | 0.03 | 0.79 | 0.32 | 0.60 | 1.16 | 1.18 | 1.08 | 1.50 | 1.30 | 2.96 | 2.03 | 0.23 | 3.52 | 0.07 | 2.21 | 2.53 | 1.58 |
| 3.85 | 0 | 0.94 | 1.32 | 1.41 | 0.06 | 0.48 | 0.66 | 0.57 | 1.12 | 0.76 | 1.04 | 1.67 | 1.94 | 2.98 | 2.70 | 0.22 | 3.47 | 0.07 | 3.00 | 1.92 | 0.62 |
| 3.95 | 0 | 0.89 | 1.66 | 1.86 | 0.08 | 0.46 | 1.04 | 0.49 | 1.15 | 0.75 | 1.12 | 1.58 | 2.30 | 2.82 | 3.30 | 0.04 | 2.98 | 0 | 1.63 | 1.55 | 0.46 |
| 4.05 | 0 | 0.68 | 2.25 | 1.93 | 0.11 | 0.20 | 0.95 | 0.51 | 1.15 | 0.87 | 1.21 | 1.38 | 2.26 | 2.31 | 3.96 | 0 | 2.60 | 0.02 | 0.35 | 1.49 | 0.24 |
| 4.15 | 0 | 0.70 | 2.55 | 1.99 | 0.15 | 0.40 | 0.68 | 0.49 | 1.08 | 1.08 | 1.16 | 1.23 | 2.51 | 1.93 | 3.83 | 0.04 | 2.28 | 0.17 | 0.03 | 1.14 | 0.12 |
| 4.25 | 0 | 0.89 | 2.36 | 2.40 | 0.23 | 0.27 | 0.50 | 0.52 | 1.04 | 1.15 | 1.07 | 0.74 | 2.54 | 1.72 | 3.91 | 0 | 1.57 | 0.22 | 0 | 0.94 | 0.11 |
| 4.35 | 0.03 | 1.27 | 2.51 | 2.12 | 0.34 | 0.35 | 0.49 | 0.61 | 1.03 | 1.25 | 0.89 | 0.74 | 1.98 | 1.65 | 3.54 | 0 | 1.19 | 0.26 | 0 | 0.82 | 0 |
| 4.45 | 0.03 | 1.82 | 1.95 | 2.09 | 0.40 | 0.46 | 0.59 | 0.76 | 1.00 | 1.38 | 0.76 | 0.51 | 1.79 | 1.67 | 2.35 | 0 | 0.83 | 0.33 | 0.01 | 0.78 | 0 |
| 4.55 | 0.13 | 1.92 | 1.79 | 2.22 | 0.43 | 0.62 | 0.64 | 1.01 | 1.05 | 1.51 | 0.74 | 0.17 | 1.49 | 1.68 | 1.93 | 0 | 0.63 | 0.44 | 0.08 | 1.00 | 0 |
| 4.65 | 0.36 | 1.88 | 1.57 | 2.29 | 0.42 | 0.85 | 0.74 | 1.19 | 1.22 | 1.57 | 0.76 | 0.24 | 1.01 | 1.77 | 1.11 | 0 | 0.38 | 0.63 | 0.50 | 1.08 | 0 |
| 4.75 | 0.66 | 1.58 | 1.30 | 2.03 | 0.66 | 0.88 | 0.85 | 1.31 | 1.29 | 1.36 | 0.88 | 0.01 | 0.94 | 1.66 | 0.65 | 0 | 0.22 | 0.56 | 1.63 | 1.28 | 0 |
| 4.85 | 1.00 | 1.22 | 1.04 | 2.38 | 0.79 | 0.81 | 1.03 | 1.38 | 1.34 | 0.89 | 0.95 | 0.06 | 0.76 | 1.50 | 0.38 | 0 | 0.23 | 0.58 | 2.92 | 1.32 | 0 |
| 4.95 | 1.57 | 0.86 | 0.89 | 2.33 | 1.10 | 0.41 | 1.24 | 1.47 | 1.38 | 0.49 | 1.16 | 0.01 | 0.45 | 1.30 | 0.24 | 0 | 0.24 | 0.64 | 2.81 | 1.36 | 0 |
| 5.05 | 1.92 | 0.66 | 0.73 | 2.20 | 1.52 | 0.33 | 1.40 | 1.52 | 1.40 | 0.28 | 1.30 | 0.01 | 0.34 | 1.01 | 0.09 | 0 | 0.36 | 0.37 | 1.35 | 1.09 | 0 |
| 5.15 | 1.31 | 0.56 | 0.63 | 2.12 | 1.80 | 0.30 | 1.41 | 1.58 | 1.34 | 0.23 | 1.30 | 0.02 | 0.38 | 0.88 | 0.01 | 0 | 0.49 | 0.52 | 0.35 | 1.04 | 0 |
| 5.25 | 1.26 | 0.55 | 0.58 | 2.33 | 1.86 | 0.11 | 1.34 | 1.57 | 1.23 | 0.26 | 1.24 | 0.01 | 0.26 | 0.65 | 0.01 | 0 | 0.62 | 0.34 | 0.05 | 0.87 | 0 |
| 5.35 | 0.73 | 0.54 | 0.41 | 2.06 | 1.67 | 0.10 | 1.24 | 1.57 | 1.07 | 0.29 | 1.17 | 0.05 | 0.36 | 0.64 | 0.09 | 0 | 0.89 | 0.34 | 0.01 | 0.90 | 0 |
| 5.45 | 0.57 | 0.56 | 0.34 | 1.91 | 1.53 | 0.03 | 1.19 | 1.56 | 0.96 | 0.33 | 1.11 | 0.03 | 0.47 | 0.47 | 0.16 | 0 | 1.05 | 0.34 | 0.01 | 0.89 | 0 |
| 5.55 | 0.74 | 0.60 | 0.30 | 1.58 | 1.38 | 0.03 | 1.12 | 1.49 | 0.94 | 0.41 | 1.06 | 0.12 | 0.59 | 0.42 | 0.19 | 0 | 1.17 | 0.34 | 0.03 | 0.96 | 0 |
| 5.65 | 0.88 | 0.60 | 0.20 | 1.22 | 1.22 | 0.05 | 1.08 | 1.39 | 0.88 | 0.68 | 1.18 | 0.14 | 0.65 | 0.38 | 0.46 | 0 | 1.17 | 0.34 | 0.09 | 1.07 | 0 |
| 5.75 | 1.48 | 0.49 | 0.33 | 1.45 | 1.05 | 0.07 | 1.04 | 1.30 | 0.86 | 1.03 | 1.20 | 0.38 | 0.88 | 0.32 | 0.58 | 0 | 1.08 | 0.49 | 0.17 | 0.98 | 0 |
| 5.85 | 1.43 | 0.62 | 0.53 | 0.94 | 1.12 | 0.11 | 0.98 | 1.12 | 0.92 | 1.17 | 1.18 | 0.32 | 1.21 | 0.34 | 0.79 | 0 | 1.00 | 0.55 | 0.40 | 0.98 | 0 |
| 5.95 | 1.25 | 0.70 | 0.90 | 1.10 | 1.20 | 0.23 | 0.90 | 1.04 | 1.03 | 1.21 | 1.13 | 0.43 | 1.51 | 0.40 | 0.88 | 0 | 0.89 | 0.78 | 0.97 | 0.85 | 0.02 |

At 1300 K:

| r (Å) | Li–Li | Li–O | Li–Rb | Li–Ag | Li–Sb | Li–Tl | O–O | O–Rb | O–Ag | O–Sb | O–Tl | Rb–Rb | Rb–Ag | Rb–Sb | Rb–Tl | Ag–Ag | Ag–Sb | Ag–Tl | Sb–Sb | Sb–Tl | Tl–Tl |
| --- | --- | --- | --- | --- | --- | --- | --- | --- | --- | --- | --- | --- | --- | --- | --- | --- | --- | --- | --- | --- | --- |
| 1.55 | 0 | 0.13 | 0 | 0 | 0 | 0 | 0 | 0 | 0 | 0 | 0 | 0 | 0 | 0 | 0 | 0 | 0 | 0 | 0 | 0 | 0 |
| 1.65 | 0 | 0.78 | 0 | 0 | 0 | 0 | 0 | 0 | 0 | 0 | 0 | 0 | 0 | 0 | 0 | 0 | 0 | 0 | 0 | 0 | 0 |
| 1.75 | 0 | 2.44 | 0 | 0 | 0 | 0 | 0 | 0 | 0 | 0.16 | 0 | 0 | 0 | 0 | 0 | 0 | 0 | 0 | 0 | 0 | 0 |
| 1.85 | 0 | 3.71 | 0 | 0 | 0 | 0 | 0 | 0 | 0 | 3.68 | 0 | 0 | 0 | 0 | 0 | 0 | 0 | 0 | 0 | 0 | 0 |
| 1.95 | 0 | 3.92 | 0 | 0 | 0 | 0 | 0 | 0 | 0.05 | 11.09 | 0 | 0 | 0 | 0 | 0 | 0 | 0 | 0 | 0 | 0 | 0 |
| 2.05 | 0 | 2.94 | 0 | 0 | 0 | 0 | 0 | 0 | 0.32 | 9.29 | 0.03 | 0 | 0 | 0 | 0 | 0 | 0 | 0 | 0 | 0 | 0 |
| 2.15 | 0 | 2.05 | 0 | 0 | 0 | 0.15 | 0 | 0 | 0.91 | 3.75 | 0.28 | 0 | 0 | 0 | 0 | 0 | 0 | 0 | 0 | 0 | 0 |
| 2.25 | 0 | 1.34 | 0 | 0.07 | 0 | 0.33 | 0.01 | 0.01 | 1.39 | 0.99 | 0.76 | 0 | 0 | 0 | 0 | 0 | 0 | 0 | 0 | 0 | 0 |
| 2.35 | 0 | 0.82 | 0 | 0 | 0 | 1.03 | 0.12 | 0.12 | 1.90 | 0.25 | 1.34 | 0 | 0 | 0 | 0 | 0 | 0 | 0 | 0 | 0 | 0 |
| 2.45 | 0 | 0.54 | 0.11 | 0 | 0.14 | 2.26 | 0.58 | 0.37 | 1.87 | 0.05 | 1.64 | 0 | 0 | 0 | 0 | 0.11 | 0 | 0.06 | 0 | 0 | 0 |
| 2.55 | 0 | 0.34 | 0.10 | 0.05 | 0.55 | 5.29 | 1.66 | 0.90 | 1.83 | 0.03 | 1.59 | 0 | 0 | 0 | 0 | 1.53 | 0 | 0.46 | 0 | 0 | 0 |
| 2.65 | 0 | 0.17 | 0.16 | 0.14 | 1.41 | 3.71 | 2.87 | 1.63 | 1.60 | 0.01 | 1.67 | 0 | 0.06 | 0 | 0 | 2.38 | 0 | 0.85 | 0 | 0 | 0.10 |
| 2.75 | 0 | 0.12 | 0.35 | 0.31 | 3.27 | 3.32 | 3.46 | 2.05 | 1.29 | 0.01 | 1.37 | 0.04 | 0 | 0 | 0 | 2.64 | 0 | 1.24 | 0.03 | 0 | 0.09 |
| 2.85 | 0 | 0.15 | 0.66 | 0.25 | 5.25 | 2.31 | 3.33 | 2.47 | 1.06 | 0 | 1.27 | 0 | 0.14 | 0 | 0 | 3.61 | 0.01 | 2.06 | 0.53 | 0 | 0.49 |
| 2.95 | 0 | 0.21 | 0.72 | 0.43 | 5.14 | 1.81 | 2.81 | 2.40 | 1.09 | 0 | 1.15 | 0.14 | 0.15 | 0 | 0.05 | 4.22 | 0.07 | 1.65 | 3.30 | 0.03 | 0.84 |
| 3.05 | 0.07 | 0.37 | 0.86 | 0.57 | 4.21 | 1.37 | 2.06 | 2.04 | 0.87 | 0.01 | 1.07 | 0.19 | 0.38 | 0.01 | 0.24 | 3.08 | 0.15 | 1.90 | 5.02 | 0.16 | 1.93 |
| 3.15 | 0 | 0.60 | 1.05 | 0.27 | 3.14 | 1.38 | 1.41 | 1.74 | 0.88 | 0.05 | 1.06 | 0.57 | 0.36 | 0.03 | 0.54 | 2.22 | 0.51 | 1.69 | 3.11 | 0.37 | 2.49 |
| 3.25 | 0 | 0.73 | 0.74 | 0.79 | 1.59 | 1.48 | 0.89 | 1.37 | 0.85 | 0.17 | 0.97 | 0.67 | 0.72 | 0.18 | 0.84 | 1.53 | 0.90 | 1.07 | 0.64 | 1.04 | 1.96 |
| 3.35 | 0 | 1.13 | 1.03 | 0.83 | 0.90 | 1.34 | 0.54 | 1.24 | 0.87 | 0.43 | 1.07 | 1.00 | 0.61 | 0.54 | 0.85 | 1.32 | 1.42 | 0.69 | 0.09 | 1.82 | 2.86 |
| 3.45 | 0.11 | 1.21 | 0.88 | 0.53 | 0.42 | 0.81 | 0.35 | 0.92 | 0.90 | 0.82 | 0.92 | 1.02 | 0.77 | 0.86 | 1.44 | 1.40 | 1.96 | 0.51 | 0.01 | 2.28 | 2.19 |
| 3.55 | 0.16 | 1.32 | 1.20 | 0.82 | 0.25 | 0.98 | 0.29 | 0.81 | 0.93 | 1.19 | 1.04 | 1.02 | 0.97 | 1.52 | 1.48 | 1.06 | 2.61 | 0.42 | 0.10 | 2.35 | 2.33 |
| 3.65 | 0 | 1.29 | 1.13 | 0.73 | 0.23 | 1.07 | 0.28 | 0.76 | 1.01 | 1.34 | 1.08 | 1.18 | 1.20 | 1.92 | 1.70 | 0.65 | 2.79 | 0.17 | 0.72 | 2.59 | 1.70 |
| 3.75 | 0.28 | 1.21 | 1.23 | 1.18 | 0.06 | 0.93 | 0.37 | 0.67 | 0.94 | 1.15 | 1.00 | 1.31 | 1.54 | 2.63 | 2.41 | 0.85 | 3.11 | 0.21 | 2.00 | 2.25 | 1.05 |
| 3.85 | 0.27 | 0.97 | 1.49 | 1.15 | 0.08 | 0.74 | 0.66 | 0.56 | 1.07 | 0.94 | 1.10 | 1.40 | 1.81 | 2.76 | 2.67 | 0.50 | 3.06 | 0.16 | 2.72 | 1.91 | 1.17 |
| 3.95 | 0.17 | 0.88 | 1.37 | 1.30 | 0.10 | 0.79 | 0.95 | 0.56 | 1.04 | 0.80 | 1.05 | 1.47 | 1.93 | 2.64 | 3.12 | 0.55 | 2.83 | 0.28 | 1.69 | 1.66 | 0.99 |
| 4.05 | 0.24 | 0.85 | 1.76 | 1.64 | 0.10 | 0.43 | 0.88 | 0.53 | 1.04 | 0.87 | 1.04 | 1.17 | 2.02 | 2.33 | 3.69 | 0.24 | 2.40 | 0.34 | 0.62 | 1.39 | 0.69 |
| 4.15 | 0.11 | 0.81 | 2.10 | 1.40 | 0.18 | 0.64 | 0.69 | 0.56 | 1.14 | 1.01 | 1.09 | 0.95 | 1.85 | 2.11 | 3.16 | 0.70 | 2.06 | 0.39 | 0.14 | 1.37 | 0.43 |
| 4.25 | 0.29 | 1.03 | 2.51 | 1.77 | 0.20 | 0.59 | 0.55 | 0.57 | 1.06 | 1.22 | 1.03 | 0.89 | 2.06 | 2.03 | 3.21 | 0.22 | 1.68 | 0.37 | 0.02 | 1.23 | 0.26 |
| 4.35 | 0.03 | 1.33 | 2.09 | 1.83 | 0.19 | 0.42 | 0.51 | 0.65 | 0.99 | 1.25 | 1.01 | 0.97 | 1.93 | 1.83 | 2.87 | 0.21 | 1.42 | 0.37 | 0 | 1.13 | 0.28 |
| 4.45 | 0.20 | 1.66 | 2.04 | 1.77 | 0.31 | 0.51 | 0.57 | 0.70 | 1.08 | 1.38 | 0.87 | 0.47 | 1.43 | 1.63 | 2.20 | 0.03 | 1.22 | 0.41 | 0.03 | 1.15 | 0.10 |
| 4.55 | 0.33 | 1.85 | 1.88 | 1.58 | 0.37 | 0.60 | 0.64 | 0.92 | 1.08 | 1.42 | 0.85 | 0.57 | 1.31 | 1.80 | 2.02 | 0.06 | 0.77 | 0.27 | 0.17 | 1.11 | 0.03 |
| 4.65 | 0.49 | 1.74 | 1.81 | 1.73 | 0.42 | 0.59 | 0.75 | 1.01 | 1.19 | 1.49 | 0.81 | 0.22 | 1.27 | 1.58 | 1.23 | 0.16 | 0.65 | 0.32 | 0.68 | 1.12 | 0 |
| 4.75 | 0.71 | 1.49 | 1.43 | 1.98 | 0.58 | 0.50 | 0.86 | 1.24 | 1.23 | 1.31 | 0.89 | 0.32 | 0.92 | 1.69 | 0.91 | 0.21 | 0.53 | 0.65 | 1.49 | 1.13 | 0 |
| 4.85 | 1.11 | 1.17 | 1.12 | 1.86 | 0.82 | 0.48 | 1.03 | 1.41 | 1.28 | 0.97 | 1.00 | 0.15 | 0.70 | 1.41 | 0.74 | 0.14 | 0.50 | 0.68 | 2.42 | 1.23 | 0.03 |
| 4.95 | 1.17 | 0.93 | 0.93 | 1.73 | 1.08 | 0.50 | 1.22 | 1.42 | 1.31 | 0.60 | 1.10 | 0.07 | 0.67 | 1.32 | 0.58 | 0.11 | 0.44 | 0.53 | 2.48 | 1.19 | 0 |
| 5.05 | 1.55 | 0.75 | 0.89 | 1.75 | 1.55 | 0.27 | 1.32 | 1.52 | 1.26 | 0.36 | 1.17 | 0.07 | 0.58 | 1.10 | 0.24 | 0.24 | 0.50 | 0.42 | 1.67 | 1.24 | 0.03 |
| 5.15 | 1.03 | 0.58 | 1.06 | 1.86 | 1.70 | 0.31 | 1.35 | 1.57 | 1.26 | 0.27 | 1.21 | 0.11 | 0.48 | 0.91 | 0.20 | 0.13 | 0.55 | 0.44 | 0.69 | 1.02 | 0 |
| 5.25 | 0.99 | 0.60 | 0.71 | 1.78 | 1.78 | 0.28 | 1.29 | 1.58 | 1.25 | 0.24 | 1.22 | 0.06 | 0.47 | 0.84 | 0.23 | 0.07 | 0.65 | 0.41 | 0.20 | 0.93 | 0 |
| 5.35 | 0.61 | 0.55 | 0.54 | 1.84 | 1.58 | 0.29 | 1.24 | 1.64 | 1.15 | 0.27 | 1.23 | 0.12 | 0.44 | 0.69 | 0.19 | 0 | 0.80 | 0.50 | 0.03 | 0.93 | 0 |
| 5.45 | 0.70 | 0.59 | 0.43 | 1.71 | 1.45 | 0.18 | 1.18 | 1.48 | 1.12 | 0.31 | 1.21 | 0.21 | 0.49 | 0.59 | 0.19 | 0.07 | 0.86 | 0.56 | 0.02 | 0.96 | 0 |
| 5.55 | 0.69 | 0.60 | 0.45 | 1.36 | 1.31 | 0.25 | 1.10 | 1.50 | 1.12 | 0.44 | 1.17 | 0.23 | 0.55 | 0.52 | 0.33 | 0.11 | 0.97 | 0.52 | 0.03 | 0.89 | 0.02 |
| 5.65 | 0.71 | 0.57 | 0.40 | 1.66 | 1.16 | 0.26 | 1.05 | 1.35 | 1.01 | 0.63 | 1.16 | 0.20 | 0.69 | 0.42 | 0.40 | 0.04 | 1.03 | 0.67 | 0.06 | 0.95 | 0 |
| 5.75 | 0.77 | 0.59 | 0.65 | 1.29 | 1.22 | 0.35 | 1.02 | 1.22 | 1.02 | 0.90 | 1.13 | 0.35 | 0.69 | 0.41 | 0.62 | 0.10 | 1.04 | 0.65 | 0.11 | 0.96 | 0 |
| 5.85 | 1.35 | 0.62 | 0.67 | 1.15 | 1.14 | 0.49 | 0.98 | 1.17 | 1.06 | 1.08 | 1.17 | 0.33 | 1.05 | 0.39 | 0.83 | 0 | 1.11 | 0.59 | 0.29 | 0.89 | 0 |
| 5.95 | 1.06 | 0.75 | 0.88 | 1.05 | 1.35 | 0.62 | 0.96 | 1.07 | 1.01 | 1.16 | 1.20 | 0.39 | 0.87 | 0.40 | 0.86 | 0.06 | 1.10 | 0.71 | 0.75 | 0.97 | 0 |

At 1625 K:

| r (Å) | Li–Li | Li–O | Li–Rb | Li–Ag | Li–Sb | Li–Tl | O–O | O–Rb | O–Ag | O–Sb | O–Tl | Rb–Rb | Rb–Ag | Rb–Sb | Rb–Tl | Ag–Ag | Ag–Sb | Ag–Tl | Sb–Sb | Sb–Tl | Tl–Tl |
| --- | --- | --- | --- | --- | --- | --- | --- | --- | --- | --- | --- | --- | --- | --- | --- | --- | --- | --- | --- | --- | --- |
| 1.45 | 0 | 0.02 | 0 | 0 | 0 | 0 | 0 | 0 | 0 | 0 | 0 | 0 | 0 | 0 | 0 | 0 | 0 | 0 | 0 | 0 | 0 |
| 1.55 | 0 | 0.21 | 0 | 0 | 0 | 0 | 0 | 0 | 0 | 0 | 0 | 0 | 0 | 0 | 0 | 0 | 0 | 0 | 0 | 0 | 0 |
| 1.65 | 0 | 1.56 | 0 | 0 | 0 | 0 | 0 | 0 | 0 | 0 | 0 | 0 | 0 | 0 | 0 | 0 | 0 | 0 | 0 | 0 | 0 |
| 1.75 | 0 | 2.94 | 0 | 0 | 0 | 0 | 0 | 0 | 0 | 0.33 | 0 | 0 | 0 | 0 | 0 | 0 | 0 | 0 | 0 | 0 | 0 |
| 1.85 | 0 | 3.75 | 0 | 0 | 0 | 0 | 0 | 0 | 0.04 | 4.19 | 0 | 0 | 0 | 0 | 0 | 0 | 0 | 0 | 0 | 0 | 0 |
| 1.95 | 0 | 3.22 | 0 | 0 | 0 | 0 | 0 | 0 | 0.23 | 10.02 | 0 | 0 | 0 | 0 | 0 | 0 | 0 | 0 | 0 | 0 | 0 |
| 2.05 | 0 | 2.32 | 0 | 0 | 0 | 0 | 0 | 0 | 0.81 | 8.77 | 0.09 | 0 | 0 | 0 | 0 | 0 | 0 | 0 | 0 | 0 | 0 |
| 2.15 | 0 | 1.78 | 0 | 0.22 | 0 | 0.07 | 0 | 0 | 1.17 | 4.10 | 0.28 | 0 | 0 | 0 | 0 | 0 | 0 | 0 | 0 | 0 | 0 |
| 2.25 | 0 | 1.15 | 0 | 0.27 | 0.01 | 0.07 | 0.03 | 0.04 | 1.66 | 1.54 | 0.55 | 0 | 0 | 0 | 0 | 0 | 0 | 0 | 0 | 0 | 0 |
| 2.35 | 0 | 0.83 | 0.08 | 0.50 | 0.08 | 0.55 | 0.17 | 0.20 | 1.64 | 0.48 | 1.03 | 0 | 0 | 0 | 0 | 0.25 | 0 | 0.18 | 0 | 0 | 0 |
| 2.45 | 0.11 | 0.63 | 0.08 | 0.46 | 0.31 | 0.91 | 0.61 | 0.49 | 1.42 | 0.15 | 1.33 | 0 | 0 | 0 | 0 | 0.79 | 0 | 0.34 | 0 | 0 | 0 |
| 2.55 | 0 | 0.43 | 0.24 | 1.10 | 1.11 | 1.20 | 1.60 | 1.06 | 1.36 | 0.05 | 1.58 | 0 | 0 | 0 | 0 | 1.90 | 0 | 1.15 | 0 | 0 | 0 |
| 2.65 | 0.58 | 0.34 | 0.52 | 0.91 | 1.94 | 1.50 | 2.63 | 1.51 | 1.19 | 0.02 | 1.68 | 0 | 0.03 | 0 | 0 | 2.70 | 0.01 | 1.70 | 0 | 0 | 0 |
| 2.75 | 0.62 | 0.23 | 0.69 | 1.35 | 3.39 | 1.99 | 3.28 | 2.05 | 1.11 | 0.01 | 1.56 | 0.04 | 0.48 | 0 | 0 | 3.80 | 0.03 | 1.85 | 0.04 | 0 | 0 |
| 2.85 | 0.49 | 0.34 | 0.64 | 1.54 | 4.13 | 2.15 | 3.35 | 2.21 | 1.06 | 0.01 | 1.43 | 0.04 | 0.39 | 0 | 0.03 | 2.85 | 0.18 | 2.69 | 0.70 | 0 | 0.17 |
| 2.95 | 0.16 | 0.36 | 0.76 | 1.18 | 3.54 | 1.93 | 2.97 | 2.22 | 0.93 | 0.01 | 1.41 | 0.28 | 0.55 | 0 | 0.10 | 2.43 | 0.26 | 2.08 | 2.96 | 0.03 | 0.47 |
| 3.05 | 0.44 | 0.43 | 1.22 | 1.39 | 3.74 | 1.69 | 2.29 | 1.90 | 0.91 | 0.02 | 1.33 | 0.55 | 0.83 | 0.02 | 0.34 | 3.16 | 0.66 | 1.65 | 4.84 | 0.11 | 1.54 |
| 3.15 | 0.34 | 0.61 | 1.28 | 1.10 | 2.79 | 1.58 | 1.59 | 1.64 | 0.96 | 0.08 | 1.25 | 0.92 | 0.89 | 0.06 | 0.36 | 2.07 | 0.91 | 1.92 | 3.09 | 0.24 | 0.68 |
| 3.25 | 0.58 | 0.71 | 1.06 | 0.90 | 2.02 | 1.20 | 1.00 | 1.39 | 0.86 | 0.20 | 1.19 | 0.71 | 1.16 | 0.23 | 0.66 | 2.45 | 1.13 | 1.36 | 1.04 | 0.67 | 1.22 |
| 3.35 | 0.73 | 0.82 | 1.50 | 0.91 | 1.20 | 1.58 | 0.58 | 1.11 | 0.89 | 0.45 | 1.06 | 1.62 | 1.54 | 0.37 | 0.81 | 2.37 | 1.65 | 1.64 | 0.21 | 1.23 | 1.34 |
| 3.45 | 0.86 | 1.01 | 1.36 | 0.75 | 0.74 | 0.97 | 0.35 | 0.96 | 0.92 | 0.81 | 0.99 | 1.62 | 1.36 | 0.78 | 1.16 | 2.40 | 1.86 | 1.06 | 0.11 | 1.63 | 1.03 |
| 3.55 | 0.86 | 1.06 | 1.05 | 0.92 | 0.52 | 1.16 | 0.22 | 0.80 | 0.97 | 1.13 | 0.93 | 1.25 | 1.14 | 1.39 | 1.63 | 1.30 | 1.98 | 0.97 | 0.39 | 1.93 | 1.74 |
| 3.65 | 0.76 | 1.20 | 1.19 | 0.89 | 0.31 | 0.95 | 0.20 | 0.73 | 0.88 | 1.33 | 0.88 | 1.71 | 1.40 | 1.94 | 1.66 | 1.38 | 2.12 | 0.77 | 1.11 | 2.32 | 1.03 |
| 3.75 | 0.82 | 1.22 | 1.08 | 0.84 | 0.27 | 1.01 | 0.31 | 0.69 | 0.90 | 1.27 | 0.89 | 1.23 | 0.90 | 2.38 | 1.78 | 1.16 | 1.81 | 1.09 | 1.98 | 2.50 | 1.50 |
| 3.85 | 0.78 | 1.11 | 1.08 | 0.64 | 0.23 | 0.55 | 0.57 | 0.68 | 0.97 | 1.18 | 0.85 | 1.37 | 1.32 | 2.76 | 2.24 | 0.97 | 1.90 | 0.92 | 2.15 | 2.20 | 1.20 |
| 3.95 | 0.74 | 1.11 | 1.40 | 0.70 | 0.21 | 0.75 | 0.84 | 0.68 | 1.07 | 1.06 | 0.81 | 1.36 | 1.15 | 2.84 | 2.11 | 0.96 | 1.85 | 0.63 | 1.49 | 2.26 | 0.83 |
| 4.05 | 0.71 | 1.09 | 1.43 | 0.62 | 0.17 | 0.79 | 0.90 | 0.65 | 0.99 | 0.98 | 0.83 | 1.68 | 1.00 | 2.56 | 2.20 | 1.00 | 1.68 | 0.73 | 0.67 | 1.91 | 0.62 |
| 4.15 | 0.83 | 1.20 | 1.29 | 0.79 | 0.18 | 0.62 | 0.78 | 0.69 | 1.04 | 0.95 | 0.80 | 1.20 | 0.90 | 2.40 | 2.24 | 0.91 | 1.71 | 1.07 | 0.26 | 1.72 | 0.87 |
| 4.25 | 0.75 | 1.31 | 1.57 | 0.90 | 0.26 | 0.92 | 0.69 | 0.78 | 1.02 | 0.96 | 0.86 | 1.13 | 0.98 | 2.09 | 1.84 | 1.02 | 1.55 | 0.91 | 0.08 | 1.50 | 0.71 |
| 4.35 | 0.72 | 1.45 | 1.49 | 0.88 | 0.22 | 0.81 | 0.67 | 0.74 | 1.12 | 1.01 | 0.90 | 0.93 | 0.91 | 1.87 | 1.74 | 0.72 | 1.45 | 0.81 | 0.07 | 1.42 | 0.62 |
| 4.45 | 0.65 | 1.55 | 1.23 | 0.81 | 0.32 | 1.08 | 0.66 | 0.85 | 1.16 | 1.13 | 0.80 | 0.87 | 0.91 | 1.68 | 1.55 | 0.89 | 1.25 | 0.67 | 0.11 | 1.26 | 0.38 |
| 4.55 | 0.72 | 1.57 | 1.26 | 0.51 | 0.31 | 0.61 | 0.72 | 0.92 | 1.19 | 1.31 | 0.92 | 0.79 | 0.90 | 1.57 | 1.27 | 0.82 | 1.17 | 0.76 | 0.32 | 1.42 | 0.56 |
| 4.65 | 1.19 | 1.44 | 1.31 | 0.50 | 0.50 | 1.06 | 0.73 | 0.99 | 1.23 | 1.44 | 0.94 | 0.84 | 0.72 | 1.51 | 1.25 | 0.94 | 1.17 | 0.72 | 0.88 | 1.18 | 0.28 |
| 4.75 | 1.09 | 1.24 | 1.17 | 0.72 | 0.63 | 0.91 | 0.79 | 1.11 | 1.24 | 1.33 | 1.03 | 0.60 | 0.59 | 1.27 | 1.06 | 0.64 | 1.09 | 0.53 | 1.61 | 1.08 | 0.27 |
| 4.85 | 1.42 | 1.03 | 1.08 | 0.67 | 0.78 | 0.89 | 0.90 | 1.22 | 1.35 | 1.07 | 1.18 | 0.44 | 0.55 | 1.21 | 0.79 | 0.49 | 1.10 | 0.68 | 2.16 | 1.15 | 0.17 |
| 4.95 | 1.33 | 0.81 | 1.10 | 0.88 | 1.13 | 0.77 | 1.04 | 1.31 | 1.28 | 0.69 | 1.19 | 0.35 | 0.59 | 1.19 | 0.88 | 0.53 | 1.10 | 0.53 | 2.12 | 0.99 | 0.22 |
| 5.05 | 1.63 | 0.72 | 1.21 | 0.79 | 1.35 | 0.63 | 1.16 | 1.38 | 1.29 | 0.41 | 1.34 | 0.34 | 0.58 | 1.02 | 0.70 | 0.51 | 1.03 | 0.44 | 1.53 | 1.11 | 0.19 |
| 5.15 | 1.70 | 0.60 | 1.19 | 0.95 | 1.61 | 0.78 | 1.21 | 1.45 | 1.24 | 0.28 | 1.41 | 0.26 | 0.60 | 0.82 | 0.59 | 0.44 | 1.11 | 0.48 | 0.87 | 1.10 | 0.23 |
| 5.25 | 2.01 | 0.53 | 0.92 | 0.93 | 1.51 | 0.68 | 1.28 | 1.57 | 1.29 | 0.24 | 1.54 | 0.33 | 0.55 | 0.70 | 0.49 | 0.32 | 1.05 | 0.59 | 0.32 | 1.05 | 0.35 |
| 5.35 | 1.51 | 0.60 | 1.02 | 1.13 | 1.56 | 0.62 | 1.28 | 1.54 | 1.18 | 0.23 | 1.49 | 0.29 | 0.51 | 0.69 | 0.47 | 0.48 | 1.03 | 0.54 | 0.12 | 1.01 | 0.40 |
| 5.45 | 1.10 | 0.56 | 0.91 | 1.07 | 1.37 | 0.60 | 1.25 | 1.58 | 1.11 | 0.29 | 1.46 | 0.30 | 0.70 | 0.62 | 0.65 | 0.60 | 1.06 | 0.63 | 0.02 | 0.93 | 0.28 |
| 5.55 | 1.17 | 0.57 | 0.86 | 0.93 | 1.24 | 0.88 | 1.21 | 1.53 | 1.10 | 0.42 | 1.35 | 0.40 | 0.55 | 0.65 | 0.71 | 0.57 | 1.01 | 0.58 | 0.01 | 0.96 | 0.27 |
| 5.65 | 0.79 | 0.66 | 0.91 | 0.78 | 1.12 | 0.93 | 1.15 | 1.39 | 1.09 | 0.65 | 1.32 | 0.30 | 0.73 | 0.66 | 0.70 | 0.45 | 1.01 | 0.54 | 0.01 | 0.94 | 0.17 |
| 5.75 | 1.11 | 0.70 | 0.91 | 0.89 | 1.05 | 0.97 | 1.10 | 1.30 | 1.08 | 0.89 | 1.22 | 0.25 | 0.83 | 0.67 | 0.57 | 0.49 | 1.07 | 0.69 | 0.05 | 0.88 | 0.33 |
| 5.85 | 0.84 | 0.81 | 0.96 | 0.94 | 1.25 | 1.13 | 1.00 | 1.16 | 1.06 | 1.06 | 1.18 | 0.35 | 0.77 | 0.67 | 0.76 | 0.42 | 1.05 | 0.77 | 0.19 | 0.80 | 0.42 |
| 5.95 | 0.77 | 0.94 | 1.07 | 0.89 | 1.42 | 1.17 | 0.94 | 1.06 | 1.12 | 1.18 | 1.03 | 0.30 | 0.78 | 0.72 | 0.76 | 0.46 | 0.93 | 0.67 | 0.58 | 0.81 | 0.40 |

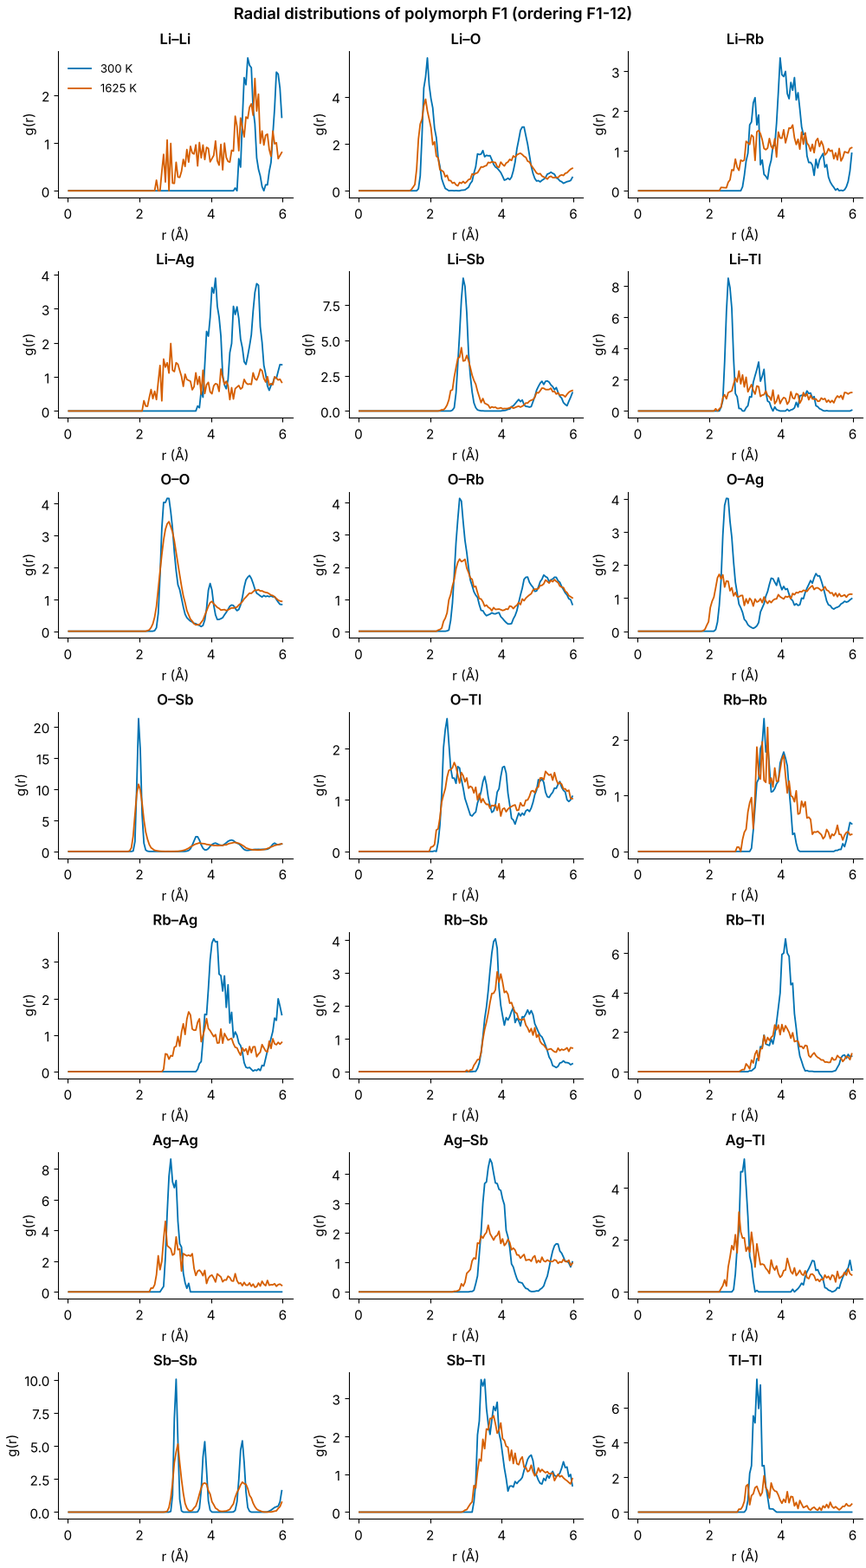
The radial distribution of each pair of elements in polymorph F1 (ordering F1-12), at 300 and 1625 K.

The number of neighbours is the integral of 4πr²ρ g(r) out to the minimum after the first peak, on the finer steps. A peak under 0.8 doesn't count, and a pair is left out unless g(r), smoothed, then falls to under 1 and under 0.6 of the peak within the range gathered.

| T (K) | Pair | Peak (Å) | Height | Minimum (Å) | Of the second round the first | Of the first round the second |
| --- | --- | --- | --- | --- | --- | --- |
| 300 | Li–Li | 5.03 | 2.8 | 5.50 | 1.00 | 1.00 |
| 625 | Li–Li | 4.98 | 2.3 | 5.55 | 1.01 | 1.01 |
| 950 | Li–Li | 5.03 | 2.0 | 5.45 | 0.90 | 0.90 |
| 1300 | Li–Li | 5.03 | 1.7 | 5.45 | 0.90 | 0.90 |
| 300 | Li–O | 1.93 | 5.6 | 2.75 | 4.00 | 0.30 |
| 625 | Li–O | 1.88 | 4.9 | 2.85 | 4.01 | 0.30 |
| 950 | Li–O | 1.88 | 4.4 | 2.75 | 3.98 | 0.29 |
| 1300 | Li–O | 1.93 | 4.1 | 2.80 | 3.96 | 0.29 |
| 1625 | Li–O | 1.88 | 3.9 | 2.80 | 3.86 | 0.29 |
| 300 | Li–Rb | 3.28 | 2.3 | 3.60 | 0.50 | 0.33 |
| 1300 | Li–Rb | 4.23 | 2.6 | 5.60 | 3.47 | 2.31 |
| 300 | Li–Ag | 4.12 | 3.9 | 4.45 | 1.02 | 1.02 |
| 1625 | Li–Ag | 2.88 | 2.0 | 4.65 | 0.92 | 0.92 |
| 300 | Li–Sb | 2.93 | 9.4 | 3.65 | 4.00 | 0.89 |
| 625 | Li–Sb | 2.98 | 7.6 | 3.75 | 4.00 | 0.89 |
| 950 | Li–Sb | 2.93 | 6.1 | 3.75 | 3.99 | 0.89 |
| 1300 | Li–Sb | 2.88 | 5.9 | 3.85 | 3.98 | 0.88 |
| 1625 | Li–Sb | 2.88 | 4.5 | 4.10 | 4.01 | 0.89 |
| 300 | Li–Tl | 2.53 | 8.5 | 2.95 | 0.50 | 0.50 |
| 625 | Li–Tl | 2.62 | 6.3 | 3.00 | 0.52 | 0.52 |
| 950 | Li–Tl | 2.53 | 5.4 | 4.10 | 1.00 | 1.00 |
| 1300 | Li–Tl | 2.53 | 5.7 | 4.45 | 1.17 | 1.17 |
| 1625 | Li–Tl | 2.83 | 2.6 | 4.20 | 0.86 | 0.86 |
| 300 | O–O | 2.78 | 4.2 | 3.70 | 8.93 | 8.93 |
| 625 | O–O | 2.78 | 4.0 | 3.70 | 8.86 | 8.86 |
| 950 | O–O | 2.83 | 3.7 | 3.65 | 8.74 | 8.74 |
| 1300 | O–O | 2.78 | 3.5 | 3.65 | 8.65 | 8.65 |
| 1625 | O–O | 2.83 | 3.4 | 3.65 | 8.61 | 8.61 |
| 300 | O–Rb | 2.83 | 4.1 | 4.20 | 1.23 | 11.04 |
| 625 | O–Rb | 2.88 | 3.4 | 4.20 | 1.23 | 11.04 |
| 950 | O–Rb | 2.83 | 3.0 | 4.20 | 1.23 | 11.09 |
| 1300 | O–Rb | 2.83 | 2.5 | 4.10 | 1.17 | 10.50 |
| 1625 | O–Rb | 2.83 | 2.2 | 4.05 | 1.11 | 10.01 |
| 300 | O–Ag | 2.48 | 4.0 | 3.25 | 0.41 | 5.49 |
| 625 | O–Ag | 2.48 | 3.1 | 3.20 | 0.40 | 5.42 |
| 950 | O–Ag | 2.48 | 2.6 | 3.25 | 0.41 | 5.55 |
| 1300 | O–Ag | 2.33 | 2.0 | 3.25 | 0.40 | 5.38 |
| 1625 | O–Ag | 2.27 | 1.7 | 3.25 | 0.37 | 4.95 |
| 300 | O–Sb | 1.98 | 21.3 | 2.40 | 2.00 | 6.00 |
| 625 | O–Sb | 1.98 | 16.6 | 2.60 | 2.00 | 6.00 |
| 950 | O–Sb | 1.98 | 13.8 | 2.75 | 2.00 | 6.00 |
| 1300 | O–Sb | 1.98 | 12.3 | 2.90 | 2.00 | 6.00 |
| 1625 | O–Sb | 1.98 | 10.8 | 2.90 | 2.00 | 6.00 |
| 300 | O–Tl | 2.48 | 2.6 | 3.20 | 0.38 | 5.07 |
| 625 | O–Tl | 2.48 | 2.0 | 3.15 | 0.35 | 4.78 |
| 950 | O–Tl | 2.58 | 1.9 | 4.55 | 1.16 | 15.68 |
| 1300 | O–Tl | 2.62 | 1.8 | 4.55 | 1.13 | 15.29 |
| 1625 | O–Tl | 2.68 | 1.7 | 4.00 | 0.73 | 9.81 |
| 625 | Rb–Rb | 3.68 | 1.5 | 4.95 | 1.33 | 1.33 |
| 950 | Rb–Rb | 3.83 | 1.9 | 5.15 | 1.34 | 1.34 |
| 1300 | Rb–Rb | 3.88 | 1.6 | 5.05 | 1.34 | 1.34 |
| 1625 | Rb–Rb | 3.62 | 2.2 | 5.75 | 2.19 | 2.19 |
| 300 | Rb–Ag | 4.08 | 3.6 | 5.25 | 1.67 | 2.50 |
| 625 | Rb–Ag | 4.12 | 2.9 | 5.20 | 1.66 | 2.50 |
| 950 | Rb–Ag | 4.28 | 2.6 | 5.30 | 1.69 | 2.54 |
| 1300 | Rb–Ag | 4.08 | 2.2 | 5.40 | 1.75 | 2.63 |
| 1625 | Rb–Ag | 3.38 | 1.6 | 5.35 | 1.36 | 2.03 |
| 300 | Rb–Sb | 3.83 | 4.0 | 5.55 | 11.40 | 3.80 |
| 625 | Rb–Sb | 3.88 | 3.4 | 5.75 | 11.65 | 3.88 |
| 950 | Rb–Sb | 3.83 | 3.1 | 5.80 | 11.69 | 3.90 |
| 1300 | Rb–Sb | 3.93 | 2.8 | 5.85 | 11.75 | 3.92 |
| 1625 | Rb–Sb | 3.88 | 3.0 | 5.50 | 10.32 | 3.44 |
| 300 | Rb–Tl | 4.12 | 6.7 | 5.05 | 2.33 | 3.50 |
| 625 | Rb–Tl | 4.17 | 5.3 | 5.20 | 2.33 | 3.50 |
| 950 | Rb–Tl | 4.08 | 4.3 | 5.20 | 2.33 | 3.49 |
| 1300 | Rb–Tl | 4.03 | 4.0 | 5.40 | 2.33 | 3.49 |
| 1625 | Rb–Tl | 4.03 | 2.4 | 5.30 | 1.86 | 2.79 |
| 300 | Ag–Ag | 2.88 | 8.6 | 3.55 | 1.00 | 1.00 |
| 625 | Ag–Ag | 2.93 | 7.3 | 3.80 | 1.00 | 1.00 |
| 950 | Ag–Ag | 2.98 | 5.0 | 4.30 | 1.00 | 1.00 |
| 1300 | Ag–Ag | 2.93 | 4.4 | 4.50 | 1.07 | 1.07 |
| 1625 | Ag–Ag | 2.73 | 4.6 | 4.90 | 1.71 | 1.71 |
| 300 | Ag–Sb | 3.68 | 4.5 | 4.90 | 8.00 | 1.78 |
| 625 | Ag–Sb | 3.62 | 4.1 | 4.90 | 7.99 | 1.78 |
| 950 | Ag–Sb | 3.83 | 3.7 | 4.85 | 7.94 | 1.76 |
| 1300 | Ag–Sb | 3.78 | 3.3 | 4.95 | 7.99 | 1.78 |
| 300 | Ag–Tl | 2.98 | 5.1 | 3.50 | 0.50 | 0.50 |
| 625 | Ag–Tl | 2.98 | 3.6 | 3.80 | 0.50 | 0.50 |
| 950 | Ag–Tl | 2.98 | 2.5 | 4.00 | 0.50 | 0.50 |
| 1300 | Ag–Tl | 3.12 | 2.1 | 3.85 | 0.45 | 0.45 |
| 1625 | Ag–Tl | 2.83 | 3.1 | 4.00 | 0.80 | 0.80 |
| 300 | Sb–Sb | 3.03 | 10.0 | 3.35 | 2.00 | 2.00 |
| 625 | Sb–Sb | 3.03 | 7.5 | 3.45 | 2.00 | 2.00 |
| 950 | Sb–Sb | 3.03 | 6.5 | 3.45 | 2.00 | 2.00 |
| 1300 | Sb–Sb | 3.08 | 5.1 | 3.45 | 2.00 | 2.00 |
| 1625 | Sb–Sb | 3.08 | 5.1 | 3.45 | 2.00 | 2.00 |
| 300 | Sb–Tl | 3.53 | 3.5 | 4.25 | 1.13 | 5.09 |
| 625 | Sb–Tl | 3.58 | 3.1 | 4.40 | 1.20 | 5.39 |
| 950 | Sb–Tl | 3.62 | 3.2 | 4.45 | 1.20 | 5.39 |
| 1300 | Sb–Tl | 3.62 | 2.7 | 5.60 | 2.34 | 10.52 |
| 300 | Tl–Tl | 3.33 | 7.6 | 4.00 | 1.00 | 1.00 |
| 625 | Tl–Tl | 3.38 | 5.1 | 4.20 | 1.00 | 1.00 |
| 950 | Tl–Tl | 3.43 | 4.1 | 4.40 | 1.00 | 1.00 |
| 1300 | Tl–Tl | 3.33 | 3.4 | 4.70 | 0.99 | 0.99 |
| 1625 | Tl–Tl | 3.53 | 2.1 | 5.05 | 0.90 | 0.90 |

#### Vibrational spectra

Each element's spectrum is the power of the Fourier transform of its velocities, in overlapping windows of 4 ps, with the frequencies corrected for the time step. For comparison the 1080 harmonic modes of the same box were found at 0 K by finite displacements, up to 26.9 THz, and none is imaginary beyond 0.3i THz. The difference between the two is from expansion and anharmonic motion.

The spectrum of Li in 1/THz, smoothed by a Gaussian of σ = 0.30 THz, up to 30.8 THz and without the empty rows:

| THz | Harmonic | 300 K | 625 K | 950 K | 1300 K | 1625 K |
| --- | --- | --- | --- | --- | --- | --- |
| 0.25 | 0.000 | 0.000 | 0.000 | 0.000 | 0.002 | 0.006 |
| 0.75 | 0.001 | 0.001 | 0.001 | 0.002 | 0.004 | 0.009 |
| 1.25 | 0.003 | 0.003 | 0.004 | 0.005 | 0.007 | 0.012 |
| 1.75 | 0.005 | 0.004 | 0.005 | 0.007 | 0.009 | 0.015 |
| 2.25 | 0.005 | 0.006 | 0.006 | 0.008 | 0.009 | 0.017 |
| 2.75 | 0.006 | 0.008 | 0.008 | 0.009 | 0.011 | 0.020 |
| 3.25 | 0.008 | 0.009 | 0.009 | 0.011 | 0.014 | 0.022 |
| 3.75 | 0.009 | 0.009 | 0.010 | 0.012 | 0.016 | 0.025 |
| 4.25 | 0.008 | 0.009 | 0.009 | 0.011 | 0.017 | 0.027 |
| 4.75 | 0.007 | 0.008 | 0.008 | 0.012 | 0.018 | 0.029 |
| 5.25 | 0.006 | 0.009 | 0.009 | 0.014 | 0.022 | 0.032 |
| 5.75 | 0.009 | 0.012 | 0.014 | 0.020 | 0.027 | 0.033 |
| 6.25 | 0.017 | 0.018 | 0.020 | 0.026 | 0.033 | 0.037 |
| 6.75 | 0.024 | 0.022 | 0.026 | 0.030 | 0.038 | 0.046 |
| 7.25 | 0.028 | 0.028 | 0.032 | 0.037 | 0.044 | 0.054 |
| 7.75 | 0.044 | 0.040 | 0.041 | 0.044 | 0.050 | 0.057 |
| 8.25 | 0.047 | 0.047 | 0.046 | 0.050 | 0.056 | 0.061 |
| 8.75 | 0.076 | 0.057 | 0.056 | 0.060 | 0.066 | 0.068 |
| 9.25 | 0.106 | 0.071 | 0.069 | 0.072 | 0.078 | 0.076 |
| 9.75 | 0.108 | 0.084 | 0.083 | 0.094 | 0.089 | 0.082 |
| 10.25 | 0.102 | 0.108 | 0.106 | 0.117 | 0.097 | 0.091 |
| 10.75 | 0.128 | 0.155 | 0.149 | 0.136 | 0.098 | 0.097 |
| 11.25 | 0.150 | 0.163 | 0.161 | 0.131 | 0.094 | 0.097 |
| 11.75 | 0.095 | 0.105 | 0.122 | 0.111 | 0.093 | 0.083 |
| 12.25 | 0.057 | 0.071 | 0.083 | 0.098 | 0.088 | 0.076 |
| 12.75 | 0.039 | 0.058 | 0.070 | 0.081 | 0.086 | 0.067 |
| 13.25 | 0.044 | 0.057 | 0.068 | 0.073 | 0.080 | 0.057 |
| 13.75 | 0.045 | 0.062 | 0.068 | 0.067 | 0.073 | 0.059 |
| 14.25 | 0.054 | 0.077 | 0.066 | 0.058 | 0.072 | 0.061 |
| 14.75 | 0.077 | 0.069 | 0.055 | 0.055 | 0.071 | 0.057 |
| 15.25 | 0.089 | 0.047 | 0.053 | 0.062 | 0.072 | 0.051 |
| 15.75 | 0.038 | 0.040 | 0.064 | 0.070 | 0.065 | 0.045 |
| 16.25 | 0.029 | 0.043 | 0.081 | 0.076 | 0.057 | 0.042 |
| 16.75 | 0.028 | 0.062 | 0.092 | 0.068 | 0.048 | 0.037 |
| 17.25 | 0.050 | 0.102 | 0.078 | 0.050 | 0.043 | 0.033 |
| 17.75 | 0.121 | 0.108 | 0.054 | 0.040 | 0.039 | 0.031 |
| 18.25 | 0.139 | 0.072 | 0.038 | 0.034 | 0.032 | 0.026 |
| 18.75 | 0.092 | 0.048 | 0.030 | 0.027 | 0.026 | 0.023 |
| 19.25 | 0.051 | 0.038 | 0.024 | 0.020 | 0.020 | 0.021 |
| 19.75 | 0.035 | 0.022 | 0.014 | 0.014 | 0.016 | 0.019 |
| 20.25 | 0.008 | 0.009 | 0.009 | 0.011 | 0.013 | 0.018 |
| 20.75 | 0.001 | 0.005 | 0.007 | 0.009 | 0.011 | 0.018 |
| 21.25 | 0.001 | 0.004 | 0.005 | 0.007 | 0.009 | 0.017 |
| 21.75 | 0.001 | 0.003 | 0.005 | 0.006 | 0.008 | 0.015 |
| 22.25 | 0.002 | 0.003 | 0.004 | 0.005 | 0.007 | 0.013 |
| 22.75 | 0.001 | 0.002 | 0.004 | 0.005 | 0.006 | 0.011 |
| 23.25 | 0.001 | 0.002 | 0.004 | 0.005 | 0.006 | 0.012 |
| 23.75 | 0.001 | 0.002 | 0.003 | 0.004 | 0.005 | 0.011 |
| 24.25 | 0.001 | 0.002 | 0.003 | 0.004 | 0.005 | 0.009 |
| 24.75 | 0.002 | 0.002 | 0.003 | 0.003 | 0.004 | 0.008 |
| 25.25 | 0.001 | 0.002 | 0.002 | 0.003 | 0.004 | 0.006 |
| 25.75 | 0.000 | 0.001 | 0.002 | 0.002 | 0.003 | 0.005 |
| 26.25 | 0.000 | 0.001 | 0.002 | 0.002 | 0.003 | 0.005 |
| 26.75 | 0.000 | 0.001 | 0.001 | 0.002 | 0.003 | 0.004 |
| 27.25 | 0.000 | 0.001 | 0.001 | 0.002 | 0.002 | 0.004 |
| 27.75 | 0.000 | 0.001 | 0.001 | 0.002 | 0.002 | 0.004 |
| 28.25 | 0.000 | 0.001 | 0.001 | 0.001 | 0.002 | 0.003 |
| 28.75 | 0.000 | 0.001 | 0.001 | 0.001 | 0.002 | 0.003 |
| 29.25 | 0.000 | 0.000 | 0.001 | 0.001 | 0.002 | 0.003 |
| 29.75 | 0.000 | 0.000 | 0.001 | 0.001 | 0.002 | 0.002 |
| 30.25 | 0.000 | 0.000 | 0.001 | 0.001 | 0.001 | 0.002 |
| 30.75 | 0.000 | 0.000 | 0.001 | 0.001 | 0.001 | 0.002 |

The spectrum of O in 1/THz, smoothed by a Gaussian of σ = 0.30 THz, up to 30.8 THz and without the empty rows:

| THz | Harmonic | 300 K | 625 K | 950 K | 1300 K | 1625 K |
| --- | --- | --- | --- | --- | --- | --- |
| 0.25 | 0.001 | 0.000 | 0.001 | 0.001 | 0.001 | 0.001 |
| 0.75 | 0.002 | 0.002 | 0.003 | 0.003 | 0.004 | 0.004 |
| 1.25 | 0.006 | 0.006 | 0.006 | 0.007 | 0.008 | 0.007 |
| 1.75 | 0.008 | 0.008 | 0.008 | 0.009 | 0.010 | 0.009 |
| 2.25 | 0.009 | 0.010 | 0.011 | 0.012 | 0.013 | 0.012 |
| 2.75 | 0.013 | 0.015 | 0.015 | 0.015 | 0.016 | 0.015 |
| 3.25 | 0.015 | 0.017 | 0.016 | 0.016 | 0.017 | 0.017 |
| 3.75 | 0.016 | 0.017 | 0.018 | 0.018 | 0.019 | 0.018 |
| 4.25 | 0.019 | 0.018 | 0.019 | 0.018 | 0.020 | 0.019 |
| 4.75 | 0.020 | 0.020 | 0.020 | 0.019 | 0.021 | 0.020 |
| 5.25 | 0.022 | 0.023 | 0.022 | 0.023 | 0.026 | 0.024 |
| 5.75 | 0.025 | 0.027 | 0.029 | 0.031 | 0.035 | 0.032 |
| 6.25 | 0.030 | 0.034 | 0.040 | 0.040 | 0.043 | 0.043 |
| 6.75 | 0.046 | 0.041 | 0.048 | 0.048 | 0.053 | 0.055 |
| 7.25 | 0.046 | 0.046 | 0.051 | 0.052 | 0.055 | 0.059 |
| 7.75 | 0.049 | 0.049 | 0.052 | 0.050 | 0.051 | 0.057 |
| 8.25 | 0.043 | 0.045 | 0.049 | 0.048 | 0.051 | 0.058 |
| 8.75 | 0.050 | 0.051 | 0.051 | 0.052 | 0.058 | 0.063 |
| 9.25 | 0.066 | 0.065 | 0.062 | 0.062 | 0.063 | 0.064 |
| 9.75 | 0.064 | 0.060 | 0.060 | 0.063 | 0.062 | 0.061 |
| 10.25 | 0.053 | 0.054 | 0.056 | 0.060 | 0.058 | 0.060 |
| 10.75 | 0.057 | 0.056 | 0.054 | 0.055 | 0.056 | 0.062 |
| 11.25 | 0.052 | 0.048 | 0.050 | 0.053 | 0.058 | 0.065 |
| 11.75 | 0.045 | 0.046 | 0.054 | 0.057 | 0.063 | 0.068 |
| 12.25 | 0.049 | 0.055 | 0.059 | 0.065 | 0.066 | 0.071 |
| 12.75 | 0.055 | 0.062 | 0.065 | 0.069 | 0.066 | 0.072 |
| 13.25 | 0.062 | 0.068 | 0.068 | 0.070 | 0.066 | 0.069 |
| 13.75 | 0.060 | 0.069 | 0.067 | 0.071 | 0.066 | 0.067 |
| 14.25 | 0.068 | 0.069 | 0.066 | 0.068 | 0.067 | 0.064 |
| 14.75 | 0.063 | 0.063 | 0.065 | 0.065 | 0.063 | 0.061 |
| 15.25 | 0.065 | 0.066 | 0.066 | 0.063 | 0.062 | 0.060 |
| 15.75 | 0.068 | 0.066 | 0.063 | 0.061 | 0.062 | 0.062 |
| 16.25 | 0.065 | 0.064 | 0.063 | 0.062 | 0.062 | 0.062 |
| 16.75 | 0.064 | 0.065 | 0.064 | 0.062 | 0.063 | 0.062 |
| 17.25 | 0.063 | 0.066 | 0.067 | 0.066 | 0.066 | 0.059 |
| 17.75 | 0.066 | 0.071 | 0.075 | 0.073 | 0.063 | 0.052 |
| 18.25 | 0.088 | 0.087 | 0.075 | 0.064 | 0.051 | 0.041 |
| 18.75 | 0.095 | 0.077 | 0.057 | 0.045 | 0.036 | 0.031 |
| 19.25 | 0.056 | 0.049 | 0.034 | 0.027 | 0.024 | 0.026 |
| 19.75 | 0.032 | 0.024 | 0.017 | 0.017 | 0.019 | 0.023 |
| 20.25 | 0.008 | 0.009 | 0.012 | 0.015 | 0.017 | 0.022 |
| 20.75 | 0.003 | 0.009 | 0.013 | 0.016 | 0.018 | 0.022 |
| 21.25 | 0.013 | 0.012 | 0.017 | 0.020 | 0.020 | 0.023 |
| 21.75 | 0.011 | 0.017 | 0.023 | 0.023 | 0.021 | 0.023 |
| 22.25 | 0.024 | 0.025 | 0.026 | 0.024 | 0.021 | 0.021 |
| 22.75 | 0.029 | 0.026 | 0.026 | 0.022 | 0.021 | 0.019 |
| 23.25 | 0.031 | 0.023 | 0.021 | 0.020 | 0.018 | 0.015 |
| 23.75 | 0.021 | 0.019 | 0.020 | 0.018 | 0.016 | 0.012 |
| 24.25 | 0.023 | 0.020 | 0.017 | 0.014 | 0.014 | 0.010 |
| 24.75 | 0.025 | 0.015 | 0.012 | 0.012 | 0.011 | 0.008 |
| 25.25 | 0.010 | 0.007 | 0.011 | 0.010 | 0.008 | 0.006 |
| 25.75 | 0.001 | 0.008 | 0.010 | 0.007 | 0.007 | 0.005 |
| 26.25 | 0.005 | 0.012 | 0.006 | 0.005 | 0.005 | 0.004 |
| 26.75 | 0.014 | 0.005 | 0.004 | 0.004 | 0.004 | 0.004 |
| 27.25 | 0.004 | 0.002 | 0.002 | 0.003 | 0.003 | 0.003 |
| 27.75 | 0.000 | 0.001 | 0.002 | 0.002 | 0.003 | 0.003 |
| 28.25 | 0.000 | 0.001 | 0.002 | 0.002 | 0.003 | 0.003 |
| 28.75 | 0.000 | 0.001 | 0.001 | 0.002 | 0.002 | 0.002 |
| 29.25 | 0.000 | 0.001 | 0.001 | 0.002 | 0.002 | 0.002 |
| 29.75 | 0.000 | 0.001 | 0.001 | 0.002 | 0.002 | 0.002 |
| 30.25 | 0.000 | 0.001 | 0.001 | 0.001 | 0.002 | 0.002 |
| 30.75 | 0.000 | 0.001 | 0.001 | 0.001 | 0.002 | 0.002 |

The spectrum of Rb in 1/THz, smoothed by a Gaussian of σ = 0.30 THz, up to 30.8 THz and without the empty rows:

| THz | Harmonic | 300 K | 625 K | 950 K | 1300 K | 1625 K |
| --- | --- | --- | --- | --- | --- | --- |
| 0.25 | 0.006 | 0.003 | 0.004 | 0.006 | 0.016 | 0.039 |
| 0.75 | 0.019 | 0.027 | 0.030 | 0.041 | 0.072 | 0.088 |
| 1.25 | 0.090 | 0.091 | 0.116 | 0.140 | 0.175 | 0.161 |
| 1.75 | 0.230 | 0.187 | 0.233 | 0.245 | 0.269 | 0.271 |
| 2.25 | 0.330 | 0.348 | 0.387 | 0.392 | 0.397 | 0.373 |
| 2.75 | 0.496 | 0.521 | 0.486 | 0.449 | 0.425 | 0.370 |
| 3.25 | 0.384 | 0.392 | 0.334 | 0.317 | 0.277 | 0.272 |
| 3.75 | 0.202 | 0.208 | 0.187 | 0.178 | 0.159 | 0.173 |
| 4.25 | 0.136 | 0.117 | 0.108 | 0.099 | 0.086 | 0.099 |
| 4.75 | 0.055 | 0.049 | 0.047 | 0.052 | 0.043 | 0.052 |
| 5.25 | 0.015 | 0.019 | 0.021 | 0.025 | 0.023 | 0.028 |
| 5.75 | 0.007 | 0.010 | 0.012 | 0.014 | 0.015 | 0.017 |
| 6.25 | 0.005 | 0.007 | 0.009 | 0.010 | 0.010 | 0.011 |
| 6.75 | 0.005 | 0.005 | 0.007 | 0.007 | 0.007 | 0.008 |
| 7.25 | 0.003 | 0.004 | 0.004 | 0.005 | 0.005 | 0.006 |
| 7.75 | 0.002 | 0.002 | 0.003 | 0.003 | 0.003 | 0.004 |
| 8.25 | 0.001 | 0.002 | 0.002 | 0.002 | 0.003 | 0.003 |
| 8.75 | 0.001 | 0.001 | 0.002 | 0.002 | 0.002 | 0.002 |
| 9.25 | 0.001 | 0.001 | 0.001 | 0.002 | 0.002 | 0.002 |
| 9.75 | 0.001 | 0.001 | 0.001 | 0.001 | 0.001 | 0.001 |
| 10.25 | 0.001 | 0.001 | 0.001 | 0.001 | 0.001 | 0.001 |
| 10.75 | 0.001 | 0.001 | 0.001 | 0.001 | 0.001 | 0.001 |
| 11.25 | 0.001 | 0.001 | 0.001 | 0.001 | 0.001 | 0.001 |
| 11.75 | 0.000 | 0.000 | 0.001 | 0.001 | 0.001 | 0.001 |
| 12.25 | 0.000 | 0.000 | 0.000 | 0.001 | 0.001 | 0.001 |
| 12.75 | 0.000 | 0.000 | 0.000 | 0.000 | 0.001 | 0.001 |
| 13.25 | 0.000 | 0.000 | 0.000 | 0.000 | 0.000 | 0.001 |

The spectrum of Ag in 1/THz, smoothed by a Gaussian of σ = 0.30 THz, up to 30.8 THz and without the empty rows:

| THz | Harmonic | 300 K | 625 K | 950 K | 1300 K | 1625 K |
| --- | --- | --- | --- | --- | --- | --- |
| 0.25 | 0.010 | 0.012 | 0.014 | 0.021 | 0.045 | 0.169 |
| 0.75 | 0.069 | 0.089 | 0.095 | 0.130 | 0.190 | 0.308 |
| 1.25 | 0.223 | 0.236 | 0.272 | 0.323 | 0.412 | 0.355 |
| 1.75 | 0.421 | 0.436 | 0.511 | 0.493 | 0.489 | 0.295 |
| 2.25 | 0.518 | 0.555 | 0.512 | 0.456 | 0.355 | 0.228 |
| 2.75 | 0.447 | 0.387 | 0.320 | 0.280 | 0.196 | 0.163 |
| 3.25 | 0.186 | 0.138 | 0.110 | 0.108 | 0.102 | 0.111 |
| 3.75 | 0.048 | 0.050 | 0.050 | 0.058 | 0.063 | 0.077 |
| 4.25 | 0.030 | 0.035 | 0.039 | 0.040 | 0.041 | 0.064 |
| 4.75 | 0.014 | 0.021 | 0.023 | 0.025 | 0.026 | 0.046 |
| 5.25 | 0.007 | 0.011 | 0.012 | 0.015 | 0.017 | 0.032 |
| 5.75 | 0.004 | 0.006 | 0.008 | 0.011 | 0.012 | 0.024 |
| 6.25 | 0.003 | 0.005 | 0.007 | 0.008 | 0.009 | 0.018 |
| 6.75 | 0.003 | 0.003 | 0.005 | 0.006 | 0.007 | 0.013 |
| 7.25 | 0.002 | 0.002 | 0.004 | 0.005 | 0.005 | 0.009 |
| 7.75 | 0.001 | 0.002 | 0.003 | 0.003 | 0.004 | 0.006 |
| 8.25 | 0.001 | 0.001 | 0.002 | 0.002 | 0.003 | 0.005 |
| 8.75 | 0.001 | 0.001 | 0.002 | 0.002 | 0.002 | 0.003 |
| 9.25 | 0.001 | 0.001 | 0.001 | 0.002 | 0.002 | 0.003 |
| 9.75 | 0.001 | 0.001 | 0.001 | 0.002 | 0.002 | 0.002 |
| 10.25 | 0.001 | 0.001 | 0.001 | 0.001 | 0.001 | 0.002 |
| 10.75 | 0.001 | 0.001 | 0.001 | 0.001 | 0.001 | 0.002 |
| 11.25 | 0.001 | 0.001 | 0.001 | 0.001 | 0.001 | 0.002 |
| 11.75 | 0.000 | 0.000 | 0.001 | 0.001 | 0.001 | 0.001 |
| 12.25 | 0.000 | 0.000 | 0.001 | 0.001 | 0.001 | 0.001 |
| 12.75 | 0.000 | 0.000 | 0.001 | 0.001 | 0.001 | 0.001 |
| 13.25 | 0.000 | 0.000 | 0.000 | 0.001 | 0.001 | 0.001 |
| 13.75 | 0.000 | 0.000 | 0.000 | 0.001 | 0.001 | 0.001 |
| 14.25 | 0.000 | 0.000 | 0.000 | 0.000 | 0.001 | 0.001 |
| 14.75 | 0.000 | 0.000 | 0.000 | 0.000 | 0.001 | 0.001 |
| 15.25 | 0.000 | 0.000 | 0.000 | 0.000 | 0.000 | 0.001 |
| 15.75 | 0.000 | 0.000 | 0.000 | 0.000 | 0.000 | 0.001 |
| 16.25 | 0.000 | 0.000 | 0.000 | 0.000 | 0.000 | 0.001 |
| 16.75 | 0.000 | 0.000 | 0.000 | 0.000 | 0.000 | 0.001 |
| 17.25 | 0.000 | 0.000 | 0.000 | 0.000 | 0.000 | 0.001 |
| 17.75 | 0.000 | 0.000 | 0.000 | 0.000 | 0.000 | 0.001 |
| 18.25 | 0.000 | 0.000 | 0.000 | 0.000 | 0.000 | 0.001 |

The spectrum of Sb in 1/THz, smoothed by a Gaussian of σ = 0.30 THz, up to 30.8 THz and without the empty rows:

| THz | Harmonic | 300 K | 625 K | 950 K | 1300 K | 1625 K |
| --- | --- | --- | --- | --- | --- | --- |
| 0.25 | 0.008 | 0.002 | 0.003 | 0.004 | 0.006 | 0.007 |
| 0.75 | 0.016 | 0.014 | 0.016 | 0.020 | 0.023 | 0.024 |
| 1.25 | 0.037 | 0.036 | 0.035 | 0.040 | 0.043 | 0.044 |
| 1.75 | 0.046 | 0.044 | 0.045 | 0.049 | 0.055 | 0.060 |
| 2.25 | 0.059 | 0.064 | 0.069 | 0.072 | 0.082 | 0.091 |
| 2.75 | 0.094 | 0.103 | 0.103 | 0.103 | 0.110 | 0.122 |
| 3.25 | 0.112 | 0.123 | 0.122 | 0.126 | 0.129 | 0.145 |
| 3.75 | 0.144 | 0.149 | 0.151 | 0.153 | 0.154 | 0.155 |
| 4.25 | 0.168 | 0.162 | 0.175 | 0.153 | 0.158 | 0.159 |
| 4.75 | 0.150 | 0.156 | 0.144 | 0.130 | 0.133 | 0.127 |
| 5.25 | 0.098 | 0.110 | 0.094 | 0.096 | 0.096 | 0.100 |
| 5.75 | 0.075 | 0.082 | 0.084 | 0.093 | 0.088 | 0.091 |
| 6.25 | 0.080 | 0.084 | 0.089 | 0.093 | 0.088 | 0.083 |
| 6.75 | 0.088 | 0.078 | 0.087 | 0.086 | 0.088 | 0.078 |
| 7.25 | 0.075 | 0.069 | 0.074 | 0.074 | 0.078 | 0.072 |
| 7.75 | 0.063 | 0.063 | 0.070 | 0.067 | 0.072 | 0.065 |
| 8.25 | 0.059 | 0.058 | 0.068 | 0.065 | 0.068 | 0.061 |
| 8.75 | 0.063 | 0.060 | 0.063 | 0.063 | 0.065 | 0.060 |
| 9.25 | 0.061 | 0.062 | 0.063 | 0.063 | 0.061 | 0.056 |
| 9.75 | 0.063 | 0.058 | 0.059 | 0.061 | 0.052 | 0.048 |
| 10.25 | 0.052 | 0.050 | 0.046 | 0.048 | 0.041 | 0.037 |
| 10.75 | 0.048 | 0.045 | 0.035 | 0.033 | 0.028 | 0.028 |
| 11.25 | 0.040 | 0.032 | 0.025 | 0.024 | 0.022 | 0.024 |
| 11.75 | 0.022 | 0.021 | 0.021 | 0.021 | 0.020 | 0.021 |
| 12.25 | 0.019 | 0.019 | 0.018 | 0.021 | 0.019 | 0.020 |
| 12.75 | 0.018 | 0.018 | 0.018 | 0.020 | 0.018 | 0.019 |
| 13.25 | 0.019 | 0.018 | 0.017 | 0.018 | 0.017 | 0.019 |
| 13.75 | 0.015 | 0.016 | 0.015 | 0.018 | 0.017 | 0.018 |
| 14.25 | 0.015 | 0.017 | 0.016 | 0.017 | 0.017 | 0.016 |
| 14.75 | 0.014 | 0.015 | 0.016 | 0.017 | 0.016 | 0.014 |
| 15.25 | 0.015 | 0.017 | 0.017 | 0.017 | 0.015 | 0.013 |
| 15.75 | 0.018 | 0.018 | 0.016 | 0.015 | 0.014 | 0.013 |
| 16.25 | 0.018 | 0.017 | 0.015 | 0.013 | 0.013 | 0.013 |
| 16.75 | 0.016 | 0.016 | 0.014 | 0.012 | 0.012 | 0.012 |
| 17.25 | 0.015 | 0.014 | 0.013 | 0.012 | 0.012 | 0.011 |
| 17.75 | 0.012 | 0.012 | 0.013 | 0.013 | 0.011 | 0.010 |
| 18.25 | 0.013 | 0.015 | 0.014 | 0.012 | 0.010 | 0.008 |
| 18.75 | 0.017 | 0.015 | 0.012 | 0.010 | 0.008 | 0.007 |
| 19.25 | 0.012 | 0.012 | 0.008 | 0.007 | 0.005 | 0.005 |
| 19.75 | 0.008 | 0.007 | 0.004 | 0.004 | 0.004 | 0.004 |
| 20.25 | 0.003 | 0.003 | 0.003 | 0.003 | 0.003 | 0.004 |
| 20.75 | 0.001 | 0.002 | 0.002 | 0.003 | 0.003 | 0.004 |
| 21.25 | 0.002 | 0.002 | 0.003 | 0.003 | 0.003 | 0.004 |
| 21.75 | 0.002 | 0.002 | 0.003 | 0.003 | 0.003 | 0.003 |
| 22.25 | 0.003 | 0.003 | 0.003 | 0.003 | 0.003 | 0.003 |
| 22.75 | 0.003 | 0.003 | 0.003 | 0.003 | 0.003 | 0.003 |
| 23.25 | 0.003 | 0.003 | 0.003 | 0.002 | 0.002 | 0.002 |
| 23.75 | 0.003 | 0.002 | 0.002 | 0.002 | 0.002 | 0.002 |
| 24.25 | 0.003 | 0.002 | 0.002 | 0.002 | 0.002 | 0.002 |
| 24.75 | 0.003 | 0.002 | 0.001 | 0.002 | 0.002 | 0.001 |
| 25.25 | 0.001 | 0.001 | 0.001 | 0.001 | 0.001 | 0.001 |
| 25.75 | 0.000 | 0.001 | 0.001 | 0.001 | 0.001 | 0.001 |
| 26.25 | 0.000 | 0.001 | 0.001 | 0.001 | 0.001 | 0.001 |
| 26.75 | 0.002 | 0.001 | 0.001 | 0.001 | 0.001 | 0.001 |
| 27.25 | 0.001 | 0.000 | 0.000 | 0.001 | 0.001 | 0.001 |
| 27.75 | 0.000 | 0.000 | 0.000 | 0.000 | 0.001 | 0.001 |
| 28.25 | 0.000 | 0.000 | 0.000 | 0.000 | 0.001 | 0.001 |
| 28.75 | 0.000 | 0.000 | 0.000 | 0.000 | 0.000 | 0.001 |

The spectrum of Tl in 1/THz, smoothed by a Gaussian of σ = 0.30 THz, up to 30.8 THz and without the empty rows:

| THz | Harmonic | 300 K | 625 K | 950 K | 1300 K | 1625 K |
| --- | --- | --- | --- | --- | --- | --- |
| 0.25 | 0.029 | 0.047 | 0.051 | 0.049 | 0.104 | 0.149 |
| 0.75 | 0.261 | 0.330 | 0.321 | 0.300 | 0.351 | 0.361 |
| 1.25 | 0.567 | 0.554 | 0.516 | 0.555 | 0.532 | 0.563 |
| 1.75 | 0.450 | 0.398 | 0.430 | 0.441 | 0.416 | 0.438 |
| 2.25 | 0.268 | 0.252 | 0.272 | 0.255 | 0.231 | 0.200 |
| 2.75 | 0.143 | 0.145 | 0.159 | 0.150 | 0.126 | 0.089 |
| 3.25 | 0.082 | 0.085 | 0.082 | 0.081 | 0.072 | 0.050 |
| 3.75 | 0.059 | 0.064 | 0.055 | 0.056 | 0.052 | 0.034 |
| 4.25 | 0.060 | 0.052 | 0.041 | 0.038 | 0.035 | 0.024 |
| 4.75 | 0.028 | 0.026 | 0.022 | 0.021 | 0.020 | 0.015 |
| 5.25 | 0.010 | 0.011 | 0.011 | 0.011 | 0.011 | 0.009 |
| 5.75 | 0.005 | 0.006 | 0.007 | 0.007 | 0.008 | 0.007 |
| 6.25 | 0.004 | 0.004 | 0.005 | 0.006 | 0.006 | 0.006 |
| 6.75 | 0.004 | 0.003 | 0.004 | 0.004 | 0.004 | 0.004 |
| 7.25 | 0.003 | 0.003 | 0.004 | 0.003 | 0.003 | 0.003 |
| 7.75 | 0.002 | 0.002 | 0.003 | 0.002 | 0.002 | 0.002 |
| 8.25 | 0.002 | 0.002 | 0.002 | 0.002 | 0.002 | 0.002 |
| 8.75 | 0.002 | 0.001 | 0.001 | 0.001 | 0.001 | 0.001 |
| 9.25 | 0.001 | 0.001 | 0.001 | 0.001 | 0.001 | 0.001 |
| 9.75 | 0.001 | 0.001 | 0.001 | 0.001 | 0.001 | 0.001 |
| 10.25 | 0.001 | 0.001 | 0.001 | 0.001 | 0.001 | 0.001 |
| 10.75 | 0.001 | 0.001 | 0.001 | 0.001 | 0.001 | 0.001 |
| 11.25 | 0.001 | 0.001 | 0.001 | 0.001 | 0.001 | 0.001 |
| 11.75 | 0.001 | 0.001 | 0.001 | 0.001 | 0.001 | 0.001 |
| 12.25 | 0.001 | 0.001 | 0.001 | 0.001 | 0.001 | 0.001 |
| 12.75 | 0.001 | 0.001 | 0.001 | 0.001 | 0.001 | 0.001 |
| 13.25 | 0.001 | 0.001 | 0.001 | 0.001 | 0.001 | 0.000 |
| 13.75 | 0.001 | 0.001 | 0.001 | 0.001 | 0.001 | 0.000 |
| 17.25 | 0.000 | 0.001 | 0.000 | 0.000 | 0.000 | 0.000 |
| 17.75 | 0.001 | 0.000 | 0.000 | 0.000 | 0.000 | 0.000 |

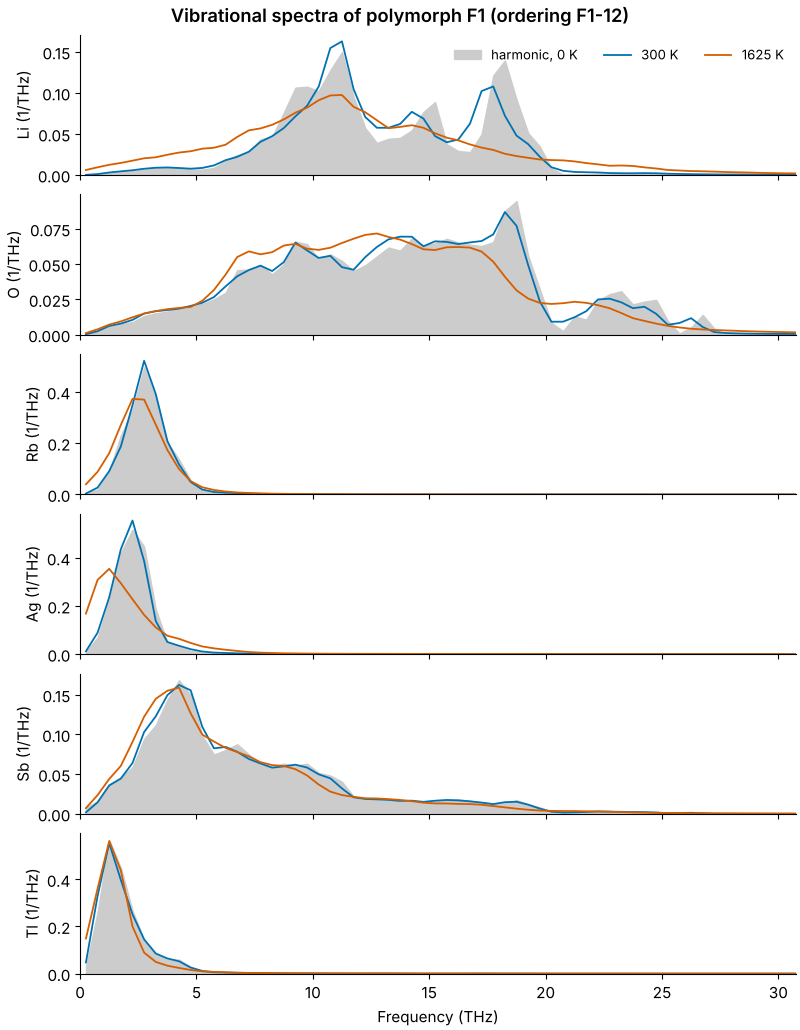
Each element's vibrational spectrum in polymorph F1 (ordering F1-12), from its velocities at 300 and 1625 K, over the harmonic spectrum of the same box at 0 K (grey). Each curve has an area of 1.

Each element's mean frequency is the first moment of its spectrum before smoothing, from 0.2 THz to a quarter above the highest harmonic mode. Broad tails count in it, so it can rise while the peaks fall. The table has it in THz, with the error from the scatter between parts of the run, and its change from the harmonic one.

| Element | Harmonic | 300 K | 625 K | 950 K | 1300 K | 1625 K |
| --- | --- | --- | --- | --- | --- | --- |
| Li | 12.97 | 12.92 ± 0.05 (−0.4%) | 12.73 ± 0.05 (−1.8%) | 12.48 ± 0.07 (−3.8%) | 12.35 ± 0.06 (−4.8%) | 12.07 ± 0.12 (−6.9%) |
| O | 13.87 | 13.73 ± 0.06 (−1.0%) | 13.56 ± 0.06 (−2.2%) | 13.42 ± 0.06 (−3.2%) | 13.17 ± 0.03 (−5.1%) | 13.00 ± 0.02 (−6.2%) |
| Rb | 2.91 | 2.93 ± 0.03 (+0.8%) | 2.87 ± 0.04 (−1.4%) | 2.84 ± 0.02 (−2.4%) | 2.72 ± 0.02 (−6.4%) | 2.75 ± 0.04 (−5.7%) |
| Ag | 2.33 | 2.32 ± 0.03 (−0.6%) | 2.28 ± 0.01 (−2.1%) | 2.26 ± 0.02 (−2.9%) | 2.16 ± 0.01 (−7.1%) | 2.26 ± 0.06 (−3.2%) |
| Sb | 7.21 | 7.14 ± 0.05 (−0.9%) | 7.03 ± 0.06 (−2.5%) | 7.01 ± 0.03 (−2.8%) | 6.80 ± 0.03 (−5.7%) | 6.66 ± 0.06 (−7.6%) |
| Tl | 1.96 | 1.92 ± 0.03 (−1.9%) | 1.93 ± 0.02 (−1.7%) | 1.92 ± 0.03 (−2.1%) | 1.82 ± 0.01 (−7.2%) | 1.67 ± 0.01 (−14.9%) |

### Over the orderings

Averaged over these orderings, with their spread and their mean error in quadrature, the volume at 300 K is 14.201 ± 0.026 Å³ per atom, the volume's expansion is 45 ± 3 × 10⁻⁶/K and the heat capacity is 3.21 ± 0.06 k per atom.

## The melt of Rb3Li2Tl2Ag2Sb9O27

Classical molecular dynamics of the melt in a learned interatomic potential, with diffusion from mean squared displacements and viscosity from the Green–Kubo relation. A melt has no memory of a polymorph, so this holds for the composition. The box holds 360 atoms for 82 ps, so the melt cannot part into two liquids or lose a gas as a real one might, and diffusion in so small a box is somewhat too slow. The nuclei are classical, and the potential has no explicit electrons.

A box of 360 atoms was melted at 2440 K and drawn out into a cube. Copies were run at 1.05, 1.2 and 1.35 times 1760 K, from which a slab of polymorph F1 showed signs of melting beside its melt in the runs on the crystal. The melting point may lie well below that. Each settled for 12 ps and was measured for 20 ps at zero pressure, and then ran for 50 ps at its mean volume with a weak thermostat. The time step was 2 fs.

A run is left out if it swelled to over 2.5 times the volume of the crystal at rest, as when something boils off, or if its volume drifted steadily by over 6% from the first three tenths of the measured stretch to the last three. So is any run hotter than one that swelled.

| T (K) | Volume over the crystal's | Drift (%) | Kept |
| --- | --- | --- | --- |
| 1850 | 1.43 ± 0.02 | -1.2 | yes |
| 2110 | 1.58 ± 0.03 | 2.9 | yes |
| 2380 | 1.92 ± 0.05 | 1.8 | yes |

### Density and heat capacity

The enthalpy is measured from the crystal at rest, whose volume is 14.06 Å³ per atom. Errors are from five blocks, and are doubled, since a melt's blocks are correlated. The density is 1.66054 × 53.835/V, where 53.835 is the mean atomic mass.

| T set (K) | T found (K) | Enthalpy (meV/atom) | V (Å³/atom) | Density (g/cm³) |
| --- | --- | --- | --- | --- |
| 1850 | 1838 | 693.1 ± 13.2 | 20.14 ± 0.22 | 4.439 ± 0.049 |
| 2110 | 2098 | 836.7 ± 10.5 | 22.27 ± 0.36 | 4.014 ± 0.065 |
| 2380 | 2433 | 1012.4 ± 11.0 | 27.03 ± 0.66 | 3.307 ± 0.081 |

A melt that is still settling, or boiling, shows a drift. These are successive tenths of each measured stretch, as the enthalpy and V.

| Tenth | 1850 K | 2110 K | 2380 K |
| --- | --- | --- | --- |
| 1 | 688.2, 20.13 | 834.6, 21.64 | 1026.1, 26.39 |
| 2 | 686.0, 20.59 | 841.7, 21.65 | 1025.2, 26.60 |
| 3 | 666.5, 20.23 | 822.7, 22.19 | 1030.7, 26.25 |
| 4 | 687.3, 20.30 | 821.9, 21.98 | 1013.3, 26.58 |
| 5 | 688.2, 20.51 | 828.2, 22.19 | 997.8, 27.80 |
| 6 | 686.1, 19.87 | 829.0, 23.03 | 1011.6, 27.45 |
| 7 | 683.9, 19.55 | 842.0, 22.63 | 1007.4, 28.65 |
| 8 | 714.0, 19.87 | 841.4, 22.43 | 1020.2, 27.41 |
| 9 | 716.5, 19.99 | 855.3, 22.51 | 983.0, 26.99 |
| 10 | 714.7, 20.35 | 849.8, 22.44 | 1008.8, 26.23 |

A straight line's slope is Σ (T − T̄) y / Σ (T − T̄)², with the temperatures found, and its error is from the points' errors or their scatter, whichever is larger. With y = ln V the expansion is 88.76/177950 = 499 ± 54 × 10⁻⁶/K, and with y the enthalpy the heat capacity is 95393/177950 = 0.5361 meV/K per atom, or 6.22 ± 0.33 k.

### Structure

g(r) is the density of one element's atoms at a distance r from another's, over their mean density. It was gathered in steps of 0.05 Å, and is printed in steps of 0.1 Å from the first that isn't empty.

At 1850 K:

| r (Å) | Li–Li | Li–O | Li–Rb | Li–Ag | Li–Sb | Li–Tl | O–O | O–Rb | O–Ag | O–Sb | O–Tl | Rb–Rb | Rb–Ag | Rb–Sb | Rb–Tl | Ag–Ag | Ag–Sb | Ag–Tl | Sb–Sb | Sb–Tl | Tl–Tl |
| --- | --- | --- | --- | --- | --- | --- | --- | --- | --- | --- | --- | --- | --- | --- | --- | --- | --- | --- | --- | --- | --- |
| 1.15 | 0 | 0 | 0 | 0 | 0 | 0 | 0.27 | 0 | 0 | 0 | 0 | 0 | 0 | 0 | 0 | 0 | 0 | 0 | 0 | 0 | 0 |
| 1.25 | 0 | 0 | 0 | 0 | 0 | 0 | 0.34 | 0 | 0 | 0 | 0 | 0 | 0 | 0 | 0 | 0 | 0 | 0 | 0 | 0 | 0 |
| 1.35 | 0 | 0 | 0 | 0 | 0 | 0 | 0.06 | 0 | 0 | 0 | 0 | 0 | 0 | 0 | 0 | 0 | 0 | 0 | 0 | 0 | 0 |
| 1.45 | 0 | 0.03 | 0 | 0 | 0 | 0 | 0 | 0 | 0 | 0 | 0 | 0 | 0 | 0 | 0 | 0 | 0 | 0 | 0 | 0 | 0 |
| 1.55 | 0 | 0.34 | 0 | 0 | 0 | 0 | 0 | 0 | 0 | 0 | 0 | 0 | 0 | 0 | 0 | 0 | 0 | 0 | 0 | 0 | 0 |
| 1.65 | 0 | 1.29 | 0 | 0 | 0 | 0 | 0 | 0 | 0 | 0.05 | 0 | 0 | 0 | 0 | 0 | 0 | 0 | 0 | 0 | 0 | 0 |
| 1.75 | 0 | 2.82 | 0 | 0 | 0 | 0 | 0 | 0 | 0 | 1.95 | 0 | 0 | 0 | 0 | 0 | 0 | 0 | 0 | 0 | 0 | 0 |
| 1.85 | 0 | 3.46 | 0 | 0 | 0 | 0 | 0 | 0 | 0.09 | 8.26 | 0.01 | 0 | 0 | 0 | 0 | 0 | 0 | 0 | 0 | 0 | 0 |
| 1.95 | 0 | 3.14 | 0 | 0 | 0 | 0 | 0 | 0 | 0.67 | 10.11 | 0.14 | 0 | 0 | 0 | 0 | 0 | 0 | 0 | 0 | 0 | 0 |
| 2.05 | 0.09 | 2.72 | 0 | 0 | 0 | 0 | 0 | 0 | 1.52 | 6.57 | 0.48 | 0 | 0 | 0 | 0 | 0 | 0 | 0 | 0 | 0 | 0 |
| 2.15 | 0.24 | 2.07 | 0 | 0.16 | 0 | 0 | 0.02 | 0.01 | 2.26 | 3.22 | 0.88 | 0 | 0 | 0 | 0 | 0 | 0 | 0 | 0 | 0 | 0 |
| 2.25 | 0.42 | 1.61 | 0.02 | 0.25 | 0 | 0 | 0.10 | 0.06 | 2.33 | 1.40 | 1.15 | 0 | 0 | 0 | 0 | 0 | 0 | 0 | 0 | 0 | 0 |
| 2.35 | 0.71 | 1.24 | 0.06 | 0.13 | 0.04 | 0.07 | 0.36 | 0.28 | 2.03 | 0.66 | 1.37 | 0 | 0 | 0 | 0 | 0.13 | 0 | 0.10 | 0 | 0 | 0 |
| 2.45 | 1.13 | 1.04 | 0.04 | 0.54 | 0.11 | 0.03 | 0.88 | 0.65 | 1.81 | 0.36 | 1.53 | 0 | 0 | 0 | 0 | 0.24 | 0.03 | 0.15 | 0 | 0 | 0 |
| 2.55 | 1.61 | 0.90 | 0.13 | 0.80 | 0.30 | 0.22 | 1.44 | 1.08 | 1.38 | 0.25 | 1.54 | 0 | 0.02 | 0 | 0 | 1.06 | 0.10 | 0.61 | 0.01 | 0.01 | 0 |
| 2.65 | 1.54 | 0.76 | 0.20 | 0.72 | 0.74 | 0.36 | 1.93 | 1.38 | 1.21 | 0.21 | 1.29 | 0 | 0.09 | 0 | 0 | 1.38 | 0.16 | 1.10 | 0.01 | 0.01 | 0.15 |
| 2.75 | 1.68 | 0.75 | 0.32 | 1.24 | 1.08 | 0.50 | 2.26 | 1.64 | 1.04 | 0.19 | 1.33 | 0.02 | 0.13 | 0 | 0 | 1.85 | 0.28 | 1.00 | 0.06 | 0.02 | 0.05 |
| 2.85 | 1.55 | 0.70 | 0.41 | 1.50 | 1.54 | 0.66 | 2.35 | 1.68 | 1.00 | 0.19 | 1.16 | 0.04 | 0.24 | 0 | 0.03 | 1.74 | 0.48 | 1.53 | 0.36 | 0.03 | 0.13 |
| 2.95 | 1.78 | 0.70 | 0.61 | 1.28 | 2.07 | 0.81 | 2.31 | 1.55 | 0.93 | 0.23 | 1.12 | 0.07 | 0.39 | 0.02 | 0.11 | 1.82 | 0.81 | 1.60 | 1.21 | 0.10 | 0.33 |
| 3.05 | 1.36 | 0.74 | 0.71 | 1.51 | 2.38 | 0.99 | 2.08 | 1.46 | 0.82 | 0.25 | 1.00 | 0.05 | 0.51 | 0.06 | 0.31 | 2.13 | 1.22 | 1.37 | 2.14 | 0.26 | 0.73 |
| 3.15 | 1.60 | 0.72 | 1.02 | 1.27 | 2.73 | 1.00 | 1.77 | 1.38 | 0.86 | 0.30 | 1.03 | 0.26 | 0.82 | 0.11 | 0.38 | 1.74 | 1.68 | 1.24 | 2.30 | 0.55 | 0.69 |
| 3.25 | 2.01 | 0.74 | 0.96 | 1.62 | 2.78 | 1.31 | 1.46 | 1.24 | 0.83 | 0.36 | 0.89 | 0.40 | 0.75 | 0.33 | 0.59 | 1.47 | 1.94 | 1.77 | 2.11 | 0.90 | 0.79 |
| 3.35 | 1.51 | 0.76 | 1.11 | 1.40 | 2.74 | 1.19 | 1.18 | 1.17 | 0.90 | 0.44 | 0.87 | 0.51 | 1.07 | 0.50 | 0.50 | 1.42 | 2.33 | 1.61 | 2.19 | 1.24 | 0.77 |
| 3.45 | 1.67 | 0.86 | 1.22 | 1.12 | 2.39 | 1.20 | 0.99 | 1.09 | 0.82 | 0.53 | 0.92 | 0.42 | 1.18 | 0.76 | 0.79 | 1.37 | 2.41 | 1.53 | 2.36 | 1.52 | 1.42 |
| 3.55 | 1.43 | 0.90 | 1.18 | 1.41 | 2.37 | 1.16 | 0.84 | 0.98 | 0.84 | 0.61 | 0.85 | 0.78 | 1.10 | 1.14 | 1.14 | 1.29 | 2.32 | 1.57 | 2.36 | 1.74 | 1.60 |
| 3.65 | 1.35 | 0.97 | 1.34 | 1.27 | 1.97 | 1.31 | 0.77 | 0.97 | 0.88 | 0.73 | 0.84 | 0.70 | 1.25 | 1.42 | 0.96 | 1.67 | 2.20 | 1.51 | 2.21 | 1.95 | 1.22 |
| 3.75 | 0.95 | 0.99 | 1.19 | 1.25 | 1.64 | 1.51 | 0.78 | 0.89 | 0.86 | 0.80 | 0.81 | 0.84 | 1.30 | 1.70 | 1.18 | 1.52 | 1.98 | 1.81 | 1.69 | 2.00 | 1.36 |
| 3.85 | 1.44 | 1.07 | 1.22 | 0.97 | 1.39 | 1.31 | 0.83 | 0.88 | 0.93 | 0.92 | 0.87 | 1.08 | 1.38 | 1.88 | 1.35 | 1.24 | 1.89 | 1.43 | 1.28 | 1.92 | 1.48 |
| 3.95 | 1.13 | 1.11 | 1.26 | 0.97 | 1.25 | 1.06 | 0.84 | 0.87 | 0.88 | 0.97 | 0.88 | 1.06 | 1.34 | 2.03 | 1.22 | 1.43 | 1.64 | 1.39 | 0.79 | 2.03 | 1.69 |
| 4.05 | 0.97 | 1.14 | 1.29 | 1.04 | 0.98 | 1.11 | 0.80 | 0.85 | 0.94 | 1.04 | 0.93 | 1.02 | 1.09 | 2.10 | 1.34 | 1.25 | 1.39 | 1.30 | 0.58 | 1.87 | 1.38 |
| 4.15 | 0.92 | 1.21 | 1.27 | 0.92 | 0.93 | 1.11 | 0.75 | 0.86 | 1.04 | 1.11 | 0.90 | 1.34 | 1.19 | 2.13 | 1.16 | 1.13 | 1.29 | 1.24 | 0.44 | 1.63 | 1.32 |
| 4.25 | 0.96 | 1.31 | 1.30 | 0.98 | 0.83 | 1.04 | 0.72 | 0.84 | 1.00 | 1.21 | 0.96 | 1.13 | 1.06 | 2.05 | 1.26 | 1.08 | 1.14 | 1.06 | 0.41 | 1.54 | 1.44 |
| 4.35 | 0.61 | 1.31 | 1.12 | 0.78 | 0.72 | 0.90 | 0.70 | 0.87 | 1.13 | 1.30 | 0.96 | 1.28 | 1.07 | 1.94 | 1.34 | 1.16 | 1.08 | 1.19 | 0.37 | 1.38 | 1.30 |
| 4.45 | 0.73 | 1.38 | 1.22 | 0.85 | 0.73 | 0.96 | 0.70 | 0.85 | 1.15 | 1.39 | 0.96 | 1.20 | 1.02 | 1.78 | 1.24 | 0.95 | 0.97 | 1.10 | 0.40 | 1.25 | 1.18 |
| 4.55 | 0.85 | 1.40 | 1.01 | 0.91 | 0.77 | 0.75 | 0.73 | 0.94 | 1.19 | 1.39 | 1.04 | 1.25 | 0.88 | 1.59 | 1.24 | 0.78 | 0.89 | 0.79 | 0.39 | 1.24 | 1.43 |
| 4.65 | 0.57 | 1.32 | 0.97 | 0.73 | 0.66 | 0.91 | 0.76 | 0.98 | 1.28 | 1.35 | 1.07 | 1.02 | 0.88 | 1.43 | 1.00 | 0.65 | 0.78 | 0.93 | 0.44 | 1.09 | 1.20 |
| 4.75 | 0.69 | 1.27 | 0.99 | 0.87 | 0.73 | 0.88 | 0.82 | 1.00 | 1.23 | 1.27 | 1.10 | 1.08 | 0.97 | 1.33 | 0.97 | 0.93 | 0.88 | 0.96 | 0.50 | 1.01 | 0.88 |
| 4.85 | 0.78 | 1.24 | 0.94 | 0.96 | 0.75 | 0.89 | 0.89 | 1.05 | 1.25 | 1.17 | 1.18 | 0.91 | 0.79 | 1.17 | 1.12 | 1.00 | 0.76 | 0.76 | 0.53 | 0.98 | 1.26 |
| 4.95 | 0.71 | 1.16 | 0.82 | 0.79 | 0.71 | 0.77 | 0.95 | 1.11 | 1.24 | 1.04 | 1.22 | 0.99 | 0.86 | 1.10 | 0.93 | 0.93 | 0.79 | 0.80 | 0.59 | 0.95 | 0.99 |
| 5.05 | 0.93 | 1.10 | 0.85 | 0.87 | 0.75 | 1.00 | 1.03 | 1.12 | 1.26 | 0.95 | 1.19 | 1.14 | 0.84 | 0.99 | 0.92 | 0.65 | 0.76 | 0.79 | 0.63 | 0.87 | 0.79 |
| 5.15 | 0.98 | 1.03 | 0.80 | 1.03 | 0.72 | 0.76 | 1.08 | 1.20 | 1.15 | 0.89 | 1.18 | 1.01 | 0.74 | 0.90 | 0.89 | 0.87 | 0.80 | 0.87 | 0.71 | 0.83 | 0.73 |
| 5.25 | 1.11 | 0.97 | 0.83 | 0.86 | 0.91 | 0.80 | 1.12 | 1.24 | 1.12 | 0.85 | 1.20 | 1.03 | 0.87 | 0.88 | 0.83 | 0.85 | 0.78 | 0.68 | 0.80 | 0.85 | 1.01 |
| 5.35 | 0.87 | 0.95 | 0.81 | 0.97 | 0.95 | 0.91 | 1.15 | 1.25 | 1.12 | 0.83 | 1.16 | 0.94 | 0.76 | 0.81 | 0.79 | 0.94 | 0.88 | 0.83 | 0.83 | 0.84 | 0.92 |
| 5.45 | 0.92 | 0.91 | 0.83 | 0.93 | 0.96 | 0.87 | 1.16 | 1.23 | 1.04 | 0.82 | 1.14 | 0.97 | 0.74 | 0.79 | 0.77 | 0.86 | 0.89 | 0.67 | 0.92 | 0.88 | 1.01 |
| 5.55 | 1.00 | 0.86 | 0.83 | 1.10 | 1.03 | 0.78 | 1.14 | 1.21 | 1.01 | 0.84 | 1.08 | 1.04 | 0.82 | 0.80 | 0.73 | 0.81 | 0.90 | 0.84 | 0.99 | 0.84 | 0.83 |
| 5.65 | 1.05 | 0.87 | 0.87 | 1.27 | 1.02 | 1.01 | 1.12 | 1.22 | 0.94 | 0.83 | 1.10 | 0.77 | 0.85 | 0.80 | 0.84 | 1.09 | 0.93 | 0.99 | 1.04 | 0.81 | 1.03 |
| 5.75 | 1.23 | 0.87 | 0.75 | 1.12 | 1.08 | 0.86 | 1.08 | 1.21 | 0.97 | 0.82 | 1.05 | 0.83 | 0.79 | 0.82 | 0.86 | 0.88 | 1.01 | 0.81 | 1.11 | 0.87 | 0.91 |
| 5.85 | 1.18 | 0.87 | 0.92 | 1.06 | 1.13 | 1.00 | 1.06 | 1.11 | 0.92 | 0.84 | 1.03 | 0.85 | 0.76 | 0.81 | 0.66 | 1.16 | 0.99 | 0.82 | 1.13 | 0.86 | 0.90 |
| 5.95 | 0.91 | 0.86 | 0.97 | 1.21 | 1.17 | 1.21 | 1.04 | 1.10 | 0.94 | 0.83 | 1.01 | 0.76 | 0.71 | 0.80 | 0.75 | 1.24 | 1.03 | 0.96 | 1.18 | 0.95 | 1.08 |

At 2110 K:

| r (Å) | Li–Li | Li–O | Li–Rb | Li–Ag | Li–Sb | Li–Tl | O–O | O–Rb | O–Ag | O–Sb | O–Tl | Rb–Rb | Rb–Ag | Rb–Sb | Rb–Tl | Ag–Ag | Ag–Sb | Ag–Tl | Sb–Sb | Sb–Tl | Tl–Tl |
| --- | --- | --- | --- | --- | --- | --- | --- | --- | --- | --- | --- | --- | --- | --- | --- | --- | --- | --- | --- | --- | --- |
| 1.15 | 0 | 0 | 0 | 0 | 0 | 0 | 0.49 | 0 | 0 | 0 | 0 | 0 | 0 | 0 | 0 | 0 | 0 | 0 | 0 | 0 | 0 |
| 1.25 | 0 | 0 | 0 | 0 | 0 | 0 | 0.70 | 0 | 0 | 0 | 0 | 0 | 0 | 0 | 0 | 0 | 0 | 0 | 0 | 0 | 0 |
| 1.35 | 0 | 0.01 | 0 | 0 | 0 | 0 | 0.08 | 0 | 0 | 0 | 0 | 0 | 0 | 0 | 0 | 0 | 0 | 0 | 0 | 0 | 0 |
| 1.45 | 0 | 0.05 | 0 | 0 | 0 | 0 | 0.01 | 0 | 0 | 0 | 0 | 0 | 0 | 0 | 0 | 0 | 0 | 0 | 0 | 0 | 0 |
| 1.55 | 0 | 0.59 | 0 | 0 | 0 | 0 | 0 | 0 | 0 | 0 | 0 | 0 | 0 | 0 | 0 | 0 | 0 | 0 | 0 | 0 | 0 |
| 1.65 | 0 | 1.47 | 0 | 0 | 0 | 0 | 0 | 0 | 0 | 0.14 | 0 | 0 | 0 | 0 | 0 | 0 | 0 | 0 | 0 | 0 | 0 |
| 1.75 | 0 | 2.88 | 0 | 0 | 0 | 0 | 0 | 0 | 0 | 2.73 | 0 | 0 | 0 | 0 | 0 | 0 | 0 | 0 | 0 | 0 | 0 |
| 1.85 | 0 | 3.40 | 0 | 0 | 0 | 0 | 0 | 0 | 0.13 | 8.71 | 0.02 | 0 | 0 | 0 | 0 | 0 | 0 | 0 | 0 | 0 | 0 |
| 1.95 | 0 | 3.39 | 0 | 0 | 0 | 0 | 0 | 0 | 0.74 | 9.60 | 0.14 | 0 | 0 | 0 | 0 | 0 | 0 | 0 | 0 | 0 | 0 |
| 2.05 | 0 | 2.82 | 0 | 0 | 0 | 0 | 0.01 | 0 | 1.62 | 6.25 | 0.48 | 0 | 0 | 0 | 0 | 0 | 0 | 0 | 0 | 0 | 0 |
| 2.15 | 0.08 | 2.16 | 0 | 0.04 | 0.01 | 0 | 0.03 | 0.03 | 2.34 | 3.13 | 0.87 | 0 | 0 | 0 | 0 | 0 | 0 | 0 | 0 | 0 | 0 |
| 2.25 | 0.40 | 1.69 | 0.03 | 0.16 | 0.03 | 0 | 0.11 | 0.12 | 2.48 | 1.45 | 1.24 | 0 | 0 | 0 | 0 | 0.08 | 0 | 0 | 0 | 0 | 0 |
| 2.35 | 0.43 | 1.35 | 0 | 0.32 | 0.04 | 0.07 | 0.35 | 0.41 | 2.19 | 0.77 | 1.53 | 0 | 0 | 0 | 0 | 0.14 | 0.02 | 0 | 0 | 0 | 0 |
| 2.45 | 0.40 | 1.03 | 0.02 | 0.36 | 0.25 | 0.07 | 0.74 | 0.70 | 1.86 | 0.45 | 1.65 | 0 | 0.02 | 0 | 0 | 0.34 | 0.07 | 0.33 | 0 | 0 | 0 |
| 2.55 | 1.04 | 0.92 | 0.06 | 0.40 | 0.52 | 0.15 | 1.24 | 1.11 | 1.59 | 0.32 | 1.42 | 0 | 0.04 | 0 | 0 | 0.49 | 0.14 | 0.55 | 0 | 0 | 0 |
| 2.65 | 0.80 | 0.81 | 0.17 | 0.93 | 0.72 | 0.37 | 1.66 | 1.43 | 1.33 | 0.27 | 1.37 | 0 | 0.02 | 0 | 0.02 | 1.25 | 0.32 | 1.00 | 0 | 0.01 | 0 |
| 2.75 | 1.10 | 0.83 | 0.35 | 1.18 | 1.39 | 0.45 | 2.03 | 1.57 | 1.16 | 0.24 | 1.20 | 0.02 | 0.21 | 0 | 0.02 | 1.30 | 0.53 | 1.21 | 0.08 | 0.02 | 0 |
| 2.85 | 1.13 | 0.75 | 0.44 | 0.91 | 1.81 | 0.47 | 2.17 | 1.49 | 1.01 | 0.24 | 1.16 | 0.11 | 0.26 | 0 | 0.08 | 1.42 | 0.66 | 1.55 | 0.34 | 0.07 | 0.05 |
| 2.95 | 1.47 | 0.80 | 0.56 | 1.37 | 2.24 | 0.76 | 2.19 | 1.57 | 0.86 | 0.25 | 1.11 | 0.02 | 0.32 | 0.04 | 0.05 | 1.14 | 1.09 | 1.49 | 0.91 | 0.18 | 0.32 |
| 3.05 | 1.41 | 0.74 | 0.56 | 1.22 | 2.47 | 1.16 | 2.05 | 1.42 | 0.92 | 0.29 | 1.06 | 0.21 | 0.60 | 0.07 | 0.26 | 1.20 | 1.47 | 1.61 | 1.62 | 0.37 | 0.47 |
| 3.15 | 1.29 | 0.82 | 0.76 | 1.33 | 2.78 | 0.86 | 1.89 | 1.28 | 0.91 | 0.35 | 0.96 | 0.41 | 0.52 | 0.29 | 0.43 | 1.05 | 1.73 | 1.49 | 2.08 | 0.57 | 0.77 |
| 3.25 | 1.48 | 0.77 | 0.86 | 1.32 | 2.98 | 1.06 | 1.60 | 1.20 | 0.85 | 0.37 | 0.96 | 0.48 | 0.83 | 0.33 | 0.53 | 1.21 | 2.19 | 1.66 | 2.03 | 0.94 | 1.10 |
| 3.35 | 1.24 | 0.80 | 1.22 | 1.22 | 2.73 | 1.33 | 1.29 | 1.13 | 0.81 | 0.45 | 0.93 | 0.43 | 0.84 | 0.62 | 0.79 | 1.03 | 2.28 | 1.71 | 2.07 | 1.23 | 1.28 |
| 3.45 | 0.94 | 0.88 | 0.95 | 1.34 | 2.49 | 1.70 | 1.13 | 1.05 | 0.86 | 0.53 | 0.92 | 0.69 | 1.21 | 0.83 | 0.90 | 1.21 | 2.25 | 1.57 | 2.26 | 1.52 | 0.60 |
| 3.55 | 1.08 | 0.92 | 0.98 | 1.34 | 2.43 | 1.16 | 0.95 | 0.99 | 0.90 | 0.61 | 0.86 | 0.68 | 1.04 | 1.14 | 0.90 | 1.23 | 2.33 | 1.39 | 2.39 | 1.84 | 1.24 |
| 3.65 | 0.84 | 0.94 | 1.09 | 0.97 | 2.07 | 1.17 | 0.86 | 0.93 | 0.90 | 0.68 | 0.86 | 0.72 | 1.43 | 1.41 | 0.97 | 1.14 | 2.21 | 1.12 | 2.18 | 1.79 | 1.35 |
| 3.75 | 1.02 | 1.03 | 1.22 | 1.22 | 1.75 | 1.36 | 0.82 | 0.91 | 0.89 | 0.78 | 0.86 | 0.82 | 1.32 | 1.56 | 1.14 | 1.28 | 2.10 | 1.42 | 1.84 | 1.92 | 1.33 |
| 3.85 | 0.83 | 1.10 | 1.08 | 1.15 | 1.52 | 1.29 | 0.82 | 0.86 | 0.92 | 0.87 | 0.89 | 0.88 | 1.09 | 1.76 | 1.22 | 1.24 | 1.92 | 1.50 | 1.44 | 1.95 | 1.19 |
| 3.95 | 0.81 | 1.09 | 1.23 | 1.02 | 1.27 | 1.23 | 0.79 | 0.84 | 0.87 | 0.92 | 0.88 | 0.98 | 1.52 | 1.91 | 1.38 | 1.00 | 1.75 | 1.27 | 1.06 | 1.87 | 1.31 |
| 4.05 | 1.05 | 1.18 | 0.98 | 0.86 | 1.16 | 1.14 | 0.79 | 0.85 | 1.00 | 1.04 | 0.90 | 1.09 | 1.27 | 1.89 | 1.32 | 0.83 | 1.52 | 1.01 | 0.82 | 1.86 | 1.07 |
| 4.15 | 0.65 | 1.28 | 1.20 | 1.16 | 1.00 | 1.11 | 0.76 | 0.86 | 0.95 | 1.12 | 0.95 | 1.11 | 1.26 | 1.99 | 1.06 | 0.83 | 1.34 | 1.15 | 0.58 | 1.60 | 1.11 |
| 4.25 | 0.90 | 1.28 | 1.15 | 1.09 | 0.83 | 1.26 | 0.73 | 0.90 | 1.04 | 1.17 | 0.95 | 1.07 | 1.00 | 1.95 | 1.35 | 0.97 | 1.09 | 1.11 | 0.51 | 1.54 | 1.44 |
| 4.35 | 0.57 | 1.32 | 1.14 | 0.83 | 0.79 | 0.95 | 0.75 | 0.85 | 1.12 | 1.29 | 1.00 | 1.12 | 1.23 | 1.68 | 1.15 | 0.97 | 1.08 | 1.07 | 0.50 | 1.41 | 0.97 |
| 4.45 | 0.70 | 1.35 | 0.97 | 0.75 | 0.79 | 0.87 | 0.75 | 0.86 | 1.20 | 1.33 | 0.98 | 1.38 | 1.01 | 1.75 | 1.21 | 0.79 | 1.02 | 1.09 | 0.48 | 1.32 | 1.13 |
| 4.55 | 1.04 | 1.33 | 1.12 | 0.94 | 0.71 | 0.96 | 0.76 | 0.94 | 1.23 | 1.35 | 1.05 | 1.05 | 0.94 | 1.41 | 1.16 | 0.90 | 0.83 | 1.01 | 0.51 | 1.16 | 0.98 |
| 4.65 | 0.66 | 1.29 | 0.85 | 0.92 | 0.72 | 1.00 | 0.78 | 0.96 | 1.22 | 1.32 | 1.08 | 1.12 | 0.96 | 1.37 | 1.03 | 0.63 | 0.86 | 1.02 | 0.53 | 1.13 | 0.98 |
| 4.75 | 0.71 | 1.29 | 1.01 | 0.73 | 0.78 | 0.97 | 0.83 | 0.99 | 1.28 | 1.27 | 1.15 | 1.31 | 0.97 | 1.27 | 1.14 | 0.72 | 0.83 | 0.87 | 0.56 | 1.06 | 1.08 |
| 4.85 | 0.68 | 1.23 | 0.80 | 0.96 | 0.74 | 0.85 | 0.90 | 1.02 | 1.22 | 1.19 | 1.15 | 0.94 | 0.92 | 1.10 | 1.12 | 0.61 | 0.87 | 1.00 | 0.62 | 0.98 | 0.90 |
| 4.95 | 0.70 | 1.15 | 0.84 | 0.87 | 0.77 | 1.11 | 0.93 | 1.06 | 1.26 | 1.12 | 1.18 | 1.01 | 0.92 | 0.99 | 0.99 | 0.67 | 0.83 | 0.80 | 0.66 | 0.92 | 0.98 |
| 5.05 | 0.86 | 1.06 | 0.94 | 0.92 | 0.84 | 0.81 | 0.99 | 1.09 | 1.22 | 1.01 | 1.17 | 1.13 | 0.87 | 0.94 | 0.87 | 0.75 | 0.83 | 0.99 | 0.70 | 0.92 | 0.94 |
| 5.15 | 0.66 | 1.02 | 0.82 | 1.10 | 0.74 | 1.06 | 1.04 | 1.17 | 1.23 | 0.96 | 1.24 | 1.00 | 0.89 | 0.97 | 0.94 | 0.63 | 0.83 | 0.92 | 0.73 | 0.89 | 0.81 |
| 5.25 | 1.08 | 0.97 | 0.72 | 1.01 | 0.83 | 0.80 | 1.08 | 1.17 | 1.11 | 0.92 | 1.22 | 0.93 | 0.83 | 0.89 | 0.84 | 0.58 | 0.90 | 0.83 | 0.81 | 0.89 | 0.95 |
| 5.35 | 1.09 | 0.92 | 0.74 | 0.98 | 0.93 | 0.83 | 1.11 | 1.17 | 1.10 | 0.89 | 1.19 | 0.93 | 1.07 | 0.81 | 0.76 | 0.70 | 0.84 | 0.74 | 0.86 | 0.92 | 0.95 |
| 5.45 | 0.99 | 0.87 | 0.79 | 1.06 | 0.94 | 0.91 | 1.13 | 1.20 | 1.08 | 0.89 | 1.15 | 0.89 | 0.83 | 0.80 | 0.82 | 0.55 | 0.85 | 0.91 | 0.87 | 0.86 | 0.89 |
| 5.55 | 0.81 | 0.89 | 0.85 | 1.11 | 0.94 | 0.98 | 1.12 | 1.22 | 1.00 | 0.86 | 1.12 | 1.02 | 0.86 | 0.79 | 0.69 | 0.85 | 0.92 | 0.96 | 1.05 | 0.85 | 0.97 |
| 5.65 | 0.90 | 0.87 | 0.90 | 0.97 | 0.96 | 1.03 | 1.12 | 1.18 | 0.97 | 0.85 | 1.08 | 1.06 | 0.92 | 0.78 | 0.85 | 0.82 | 1.05 | 0.90 | 1.04 | 0.91 | 0.97 |
| 5.75 | 0.86 | 0.90 | 0.93 | 1.07 | 1.02 | 1.01 | 1.11 | 1.10 | 0.93 | 0.88 | 1.03 | 1.05 | 0.84 | 0.77 | 0.82 | 0.78 | 1.03 | 0.99 | 1.07 | 0.88 | 0.81 |
| 5.85 | 1.14 | 0.89 | 0.96 | 1.31 | 1.07 | 0.99 | 1.09 | 1.07 | 0.93 | 0.86 | 0.99 | 0.83 | 0.84 | 0.85 | 0.85 | 0.78 | 0.99 | 0.92 | 1.07 | 0.96 | 0.65 |
| 5.95 | 0.73 | 0.88 | 1.09 | 1.12 | 1.00 | 1.08 | 1.05 | 1.06 | 0.95 | 0.86 | 0.99 | 0.83 | 0.95 | 0.78 | 0.85 | 1.07 | 1.00 | 0.95 | 1.13 | 0.90 | 0.87 |

At 2380 K:

| r (Å) | Li–Li | Li–O | Li–Rb | Li–Ag | Li–Sb | Li–Tl | O–O | O–Rb | O–Ag | O–Sb | O–Tl | Rb–Rb | Rb–Ag | Rb–Sb | Rb–Tl | Ag–Ag | Ag–Sb | Ag–Tl | Sb–Sb | Sb–Tl | Tl–Tl |
| --- | --- | --- | --- | --- | --- | --- | --- | --- | --- | --- | --- | --- | --- | --- | --- | --- | --- | --- | --- | --- | --- |
| 1.05 | 0 | 0 | 0 | 0 | 0 | 0 | 0.04 | 0 | 0 | 0 | 0 | 0 | 0 | 0 | 0 | 0 | 0 | 0 | 0 | 0 | 0 |
| 1.15 | 0 | 0 | 0 | 0 | 0 | 0 | 0.96 | 0 | 0 | 0 | 0 | 0 | 0 | 0 | 0 | 0 | 0 | 0 | 0 | 0 | 0 |
| 1.25 | 0 | 0 | 0 | 0 | 0 | 0 | 1.40 | 0 | 0 | 0 | 0 | 0 | 0 | 0 | 0 | 0 | 0 | 0 | 0 | 0 | 0 |
| 1.35 | 0 | 0.01 | 0 | 0 | 0 | 0 | 0.37 | 0 | 0 | 0 | 0 | 0 | 0 | 0 | 0 | 0 | 0 | 0 | 0 | 0 | 0 |
| 1.45 | 0 | 0.08 | 0 | 0 | 0 | 0 | 0.04 | 0 | 0 | 0 | 0 | 0 | 0 | 0 | 0 | 0 | 0 | 0 | 0 | 0 | 0 |
| 1.55 | 0 | 0.79 | 0 | 0 | 0 | 0 | 0.01 | 0 | 0 | 0 | 0 | 0 | 0 | 0 | 0 | 0 | 0 | 0 | 0 | 0 | 0 |
| 1.65 | 0 | 2.03 | 0 | 0 | 0 | 0 | 0 | 0 | 0 | 0.18 | 0 | 0 | 0 | 0 | 0 | 0 | 0 | 0 | 0 | 0 | 0 |
| 1.75 | 0 | 3.18 | 0 | 0 | 0 | 0 | 0 | 0 | 0.02 | 3.30 | 0 | 0 | 0 | 0 | 0 | 0 | 0 | 0 | 0 | 0 | 0 |
| 1.85 | 0 | 3.85 | 0 | 0 | 0 | 0 | 0 | 0 | 0.21 | 9.55 | 0.04 | 0 | 0 | 0 | 0 | 0 | 0 | 0 | 0 | 0 | 0 |
| 1.95 | 0 | 3.44 | 0 | 0 | 0 | 0 | 0 | 0 | 0.94 | 10.33 | 0.26 | 0 | 0 | 0 | 0 | 0 | 0 | 0 | 0 | 0 | 0 |
| 2.05 | 0.23 | 2.99 | 0 | 0.06 | 0 | 0 | 0.01 | 0 | 1.97 | 6.53 | 0.58 | 0 | 0 | 0 | 0 | 0 | 0 | 0 | 0 | 0 | 0 |
| 2.15 | 0.51 | 2.51 | 0 | 0.16 | 0 | 0 | 0.04 | 0.06 | 2.65 | 3.33 | 1.10 | 0 | 0 | 0 | 0 | 0 | 0 | 0 | 0 | 0 | 0 |
| 2.25 | 0.86 | 1.91 | 0.03 | 0.43 | 0.03 | 0.05 | 0.14 | 0.15 | 2.79 | 1.66 | 1.62 | 0 | 0 | 0 | 0 | 0 | 0.01 | 0 | 0 | 0 | 0 |
| 2.35 | 0.44 | 1.62 | 0.03 | 0.57 | 0.17 | 0.04 | 0.35 | 0.52 | 2.52 | 0.93 | 1.69 | 0 | 0 | 0 | 0 | 0.18 | 0.07 | 0.09 | 0 | 0 | 0 |
| 2.45 | 0.65 | 1.15 | 0.13 | 0.84 | 0.31 | 0.16 | 0.70 | 0.85 | 2.16 | 0.56 | 1.70 | 0 | 0 | 0 | 0 | 1.05 | 0.16 | 0.24 | 0 | 0 | 0 |
| 2.55 | 1.57 | 1.09 | 0.30 | 1.00 | 0.55 | 0.11 | 1.12 | 1.19 | 1.66 | 0.41 | 1.62 | 0 | 0.03 | 0 | 0 | 1.04 | 0.25 | 0.56 | 0 | 0 | 0.15 |
| 2.65 | 1.52 | 0.97 | 0.30 | 1.10 | 1.13 | 0.48 | 1.55 | 1.47 | 1.45 | 0.33 | 1.45 | 0 | 0.07 | 0 | 0 | 2.20 | 0.45 | 0.96 | 0.02 | 0.02 | 0.07 |
| 2.75 | 1.15 | 0.96 | 0.30 | 1.66 | 1.76 | 0.38 | 1.92 | 1.69 | 1.31 | 0.33 | 1.28 | 0.03 | 0.17 | 0.01 | 0.02 | 2.37 | 0.85 | 1.18 | 0.08 | 0.04 | 0.07 |
| 2.85 | 1.84 | 0.85 | 0.26 | 1.82 | 2.07 | 0.39 | 2.11 | 1.66 | 1.13 | 0.32 | 1.13 | 0.03 | 0.34 | 0.03 | 0.02 | 2.03 | 0.95 | 1.52 | 0.38 | 0.11 | 0.18 |
| 2.95 | 1.78 | 0.90 | 0.57 | 1.70 | 2.46 | 1.03 | 2.20 | 1.50 | 1.06 | 0.33 | 1.11 | 0.15 | 0.32 | 0.07 | 0.24 | 2.06 | 1.28 | 1.67 | 0.96 | 0.28 | 0.17 |
| 3.05 | 1.87 | 0.81 | 0.49 | 1.79 | 2.80 | 0.98 | 2.11 | 1.51 | 1.05 | 0.37 | 0.98 | 0.09 | 0.59 | 0.13 | 0.16 | 2.56 | 1.99 | 1.23 | 1.57 | 0.50 | 0.57 |
| 3.15 | 1.41 | 0.84 | 0.78 | 1.85 | 2.86 | 1.10 | 1.94 | 1.38 | 0.98 | 0.41 | 0.96 | 0.22 | 0.68 | 0.29 | 0.49 | 2.29 | 2.21 | 0.98 | 1.99 | 0.88 | 0.54 |
| 3.25 | 1.70 | 0.87 | 1.07 | 1.83 | 3.20 | 0.87 | 1.77 | 1.28 | 0.97 | 0.43 | 0.96 | 0.45 | 0.70 | 0.48 | 0.58 | 2.56 | 2.34 | 1.40 | 1.96 | 1.14 | 0.91 |
| 3.35 | 1.69 | 0.91 | 0.86 | 1.80 | 2.67 | 0.79 | 1.44 | 1.18 | 0.92 | 0.49 | 0.95 | 0.54 | 1.02 | 0.82 | 0.77 | 1.99 | 2.51 | 1.23 | 2.29 | 1.49 | 0.73 |
| 3.45 | 2.28 | 0.90 | 0.89 | 1.91 | 2.97 | 1.22 | 1.21 | 1.07 | 0.93 | 0.57 | 0.85 | 0.49 | 1.11 | 0.94 | 0.86 | 2.24 | 2.56 | 1.26 | 2.41 | 1.69 | 1.18 |
| 3.55 | 1.19 | 0.98 | 1.01 | 1.71 | 2.51 | 1.00 | 1.06 | 1.02 | 0.96 | 0.60 | 0.88 | 0.61 | 1.29 | 1.42 | 0.91 | 1.85 | 2.75 | 1.19 | 2.34 | 1.96 | 1.16 |
| 3.65 | 1.45 | 1.09 | 1.14 | 1.56 | 2.33 | 1.17 | 0.90 | 0.99 | 1.01 | 0.73 | 0.84 | 0.44 | 1.07 | 1.53 | 1.27 | 2.06 | 2.40 | 1.14 | 2.29 | 1.82 | 1.09 |
| 3.75 | 1.55 | 1.11 | 1.14 | 1.70 | 2.11 | 1.06 | 0.85 | 0.91 | 1.00 | 0.78 | 0.89 | 0.81 | 1.18 | 1.76 | 0.95 | 1.86 | 2.18 | 1.38 | 2.08 | 1.94 | 1.24 |
| 3.85 | 0.95 | 1.18 | 1.27 | 1.61 | 1.83 | 0.95 | 0.81 | 0.90 | 0.92 | 0.89 | 0.87 | 0.81 | 1.17 | 1.88 | 1.22 | 1.60 | 2.02 | 1.23 | 1.55 | 2.10 | 1.08 |
| 3.95 | 1.02 | 1.17 | 1.34 | 1.56 | 1.46 | 0.91 | 0.81 | 0.91 | 1.04 | 0.94 | 0.89 | 0.84 | 1.06 | 1.88 | 1.25 | 1.40 | 1.81 | 1.14 | 1.29 | 2.08 | 1.33 |
| 4.05 | 1.07 | 1.27 | 1.22 | 1.45 | 1.23 | 1.15 | 0.77 | 0.87 | 1.01 | 1.02 | 0.91 | 0.98 | 1.19 | 1.85 | 1.28 | 1.50 | 1.54 | 0.97 | 0.95 | 1.85 | 1.12 |
| 4.15 | 1.01 | 1.24 | 1.04 | 1.55 | 1.21 | 0.99 | 0.79 | 0.86 | 1.14 | 1.11 | 0.93 | 0.77 | 1.02 | 1.99 | 1.37 | 1.29 | 1.48 | 1.31 | 0.82 | 1.64 | 1.09 |
| 4.25 | 0.94 | 1.33 | 1.19 | 1.22 | 1.07 | 0.99 | 0.78 | 0.88 | 1.14 | 1.17 | 0.92 | 0.78 | 1.20 | 1.95 | 1.31 | 1.58 | 1.32 | 1.07 | 0.68 | 1.42 | 1.26 |
| 4.35 | 0.92 | 1.49 | 1.13 | 1.27 | 1.03 | 0.93 | 0.77 | 0.93 | 1.16 | 1.30 | 0.95 | 0.90 | 1.04 | 1.83 | 1.22 | 1.66 | 1.24 | 0.86 | 0.63 | 1.42 | 1.25 |
| 4.45 | 0.64 | 1.44 | 1.16 | 1.21 | 0.99 | 1.00 | 0.79 | 0.89 | 1.23 | 1.33 | 1.03 | 1.06 | 1.12 | 1.69 | 1.19 | 1.42 | 1.14 | 1.17 | 0.64 | 1.24 | 0.95 |
| 4.55 | 0.98 | 1.48 | 1.15 | 1.04 | 0.89 | 0.92 | 0.81 | 0.95 | 1.30 | 1.36 | 1.08 | 1.07 | 1.14 | 1.62 | 1.38 | 1.24 | 1.00 | 0.92 | 0.66 | 1.14 | 0.70 |
| 4.65 | 0.99 | 1.44 | 1.01 | 1.00 | 0.85 | 0.84 | 0.85 | 0.97 | 1.31 | 1.32 | 1.14 | 1.14 | 1.15 | 1.32 | 1.00 | 1.52 | 0.92 | 0.85 | 0.64 | 1.13 | 0.92 |
| 4.75 | 0.94 | 1.35 | 1.01 | 1.25 | 0.95 | 0.66 | 0.86 | 1.02 | 1.34 | 1.30 | 1.12 | 1.10 | 1.04 | 1.41 | 1.31 | 1.16 | 0.91 | 0.93 | 0.71 | 1.06 | 1.20 |
| 4.85 | 1.15 | 1.32 | 1.12 | 1.35 | 0.90 | 0.71 | 0.89 | 1.05 | 1.37 | 1.22 | 1.19 | 0.92 | 1.14 | 1.19 | 1.02 | 1.28 | 0.98 | 0.99 | 0.73 | 0.96 | 0.99 |
| 4.95 | 1.13 | 1.28 | 1.05 | 1.40 | 0.90 | 1.00 | 0.95 | 1.09 | 1.29 | 1.17 | 1.20 | 0.97 | 0.87 | 1.19 | 1.09 | 1.17 | 0.97 | 0.95 | 0.71 | 0.96 | 0.87 |
| 5.05 | 0.99 | 1.23 | 0.93 | 1.08 | 0.89 | 0.80 | 1.00 | 1.13 | 1.35 | 1.09 | 1.20 | 1.07 | 0.79 | 0.99 | 1.13 | 1.18 | 0.90 | 0.72 | 0.73 | 0.94 | 1.10 |
| 5.15 | 0.98 | 1.12 | 0.83 | 0.96 | 1.09 | 0.83 | 1.02 | 1.17 | 1.27 | 1.03 | 1.25 | 1.02 | 1.00 | 0.99 | 1.04 | 1.28 | 0.89 | 0.91 | 0.85 | 0.88 | 0.91 |
| 5.25 | 1.10 | 1.04 | 1.02 | 1.25 | 0.98 | 0.80 | 1.06 | 1.19 | 1.19 | 0.98 | 1.14 | 0.91 | 0.90 | 0.92 | 1.05 | 1.09 | 0.89 | 0.98 | 0.80 | 0.84 | 1.00 |
| 5.35 | 0.95 | 0.99 | 0.87 | 1.19 | 0.94 | 0.87 | 1.08 | 1.26 | 1.14 | 0.94 | 1.16 | 1.08 | 0.78 | 0.95 | 0.91 | 1.17 | 0.96 | 0.81 | 0.90 | 0.87 | 0.88 |
| 5.45 | 1.35 | 1.01 | 0.84 | 1.23 | 1.01 | 0.86 | 1.09 | 1.26 | 1.12 | 0.94 | 1.13 | 0.84 | 0.92 | 0.84 | 0.95 | 1.11 | 0.94 | 0.92 | 0.92 | 0.91 | 0.72 |
| 5.55 | 1.15 | 0.96 | 0.90 | 1.22 | 1.08 | 0.89 | 1.12 | 1.19 | 1.06 | 0.92 | 1.11 | 0.96 | 0.92 | 0.83 | 0.94 | 1.24 | 1.09 | 1.04 | 0.95 | 0.95 | 0.80 |
| 5.65 | 0.99 | 0.95 | 0.98 | 1.36 | 1.10 | 0.83 | 1.11 | 1.15 | 1.04 | 0.93 | 1.08 | 0.85 | 0.83 | 0.82 | 1.02 | 1.47 | 0.98 | 0.86 | 1.05 | 0.85 | 0.91 |
| 5.75 | 1.24 | 0.96 | 0.98 | 1.35 | 1.19 | 0.92 | 1.13 | 1.10 | 1.01 | 0.91 | 1.03 | 0.97 | 0.94 | 0.81 | 0.96 | 1.05 | 1.12 | 0.98 | 1.04 | 0.93 | 0.75 |
| 5.85 | 1.02 | 0.93 | 0.92 | 1.45 | 1.14 | 0.97 | 1.08 | 1.14 | 1.01 | 0.90 | 1.01 | 0.81 | 0.88 | 0.90 | 0.98 | 1.36 | 1.11 | 0.91 | 1.14 | 0.91 | 0.79 |
| 5.95 | 1.20 | 0.95 | 0.94 | 1.32 | 1.11 | 1.02 | 1.07 | 1.12 | 0.98 | 0.92 | 0.96 | 0.82 | 0.85 | 0.84 | 0.95 | 1.34 | 1.08 | 1.03 | 1.10 | 0.91 | 0.77 |

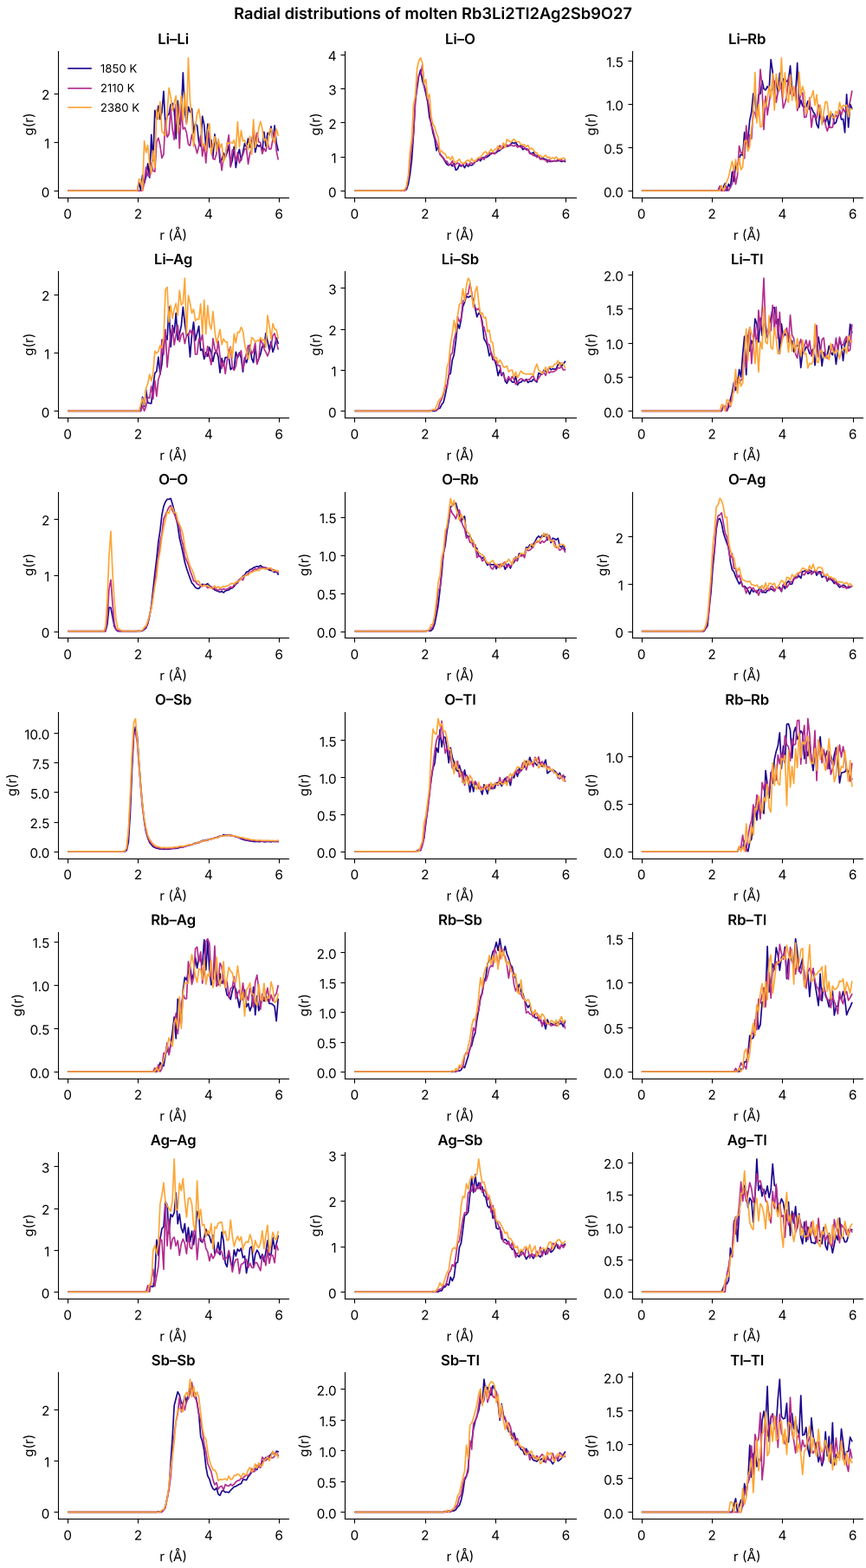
The radial distribution of each pair of elements in molten Rb3Li2Tl2Ag2Sb9O27, at 1850, 2110 and 2380 K.

The number of neighbours is the integral of 4πr²ρ g(r) out to the minimum after the first peak, on the finer steps. A peak under 0.8 doesn't count, and a pair is left out unless g(r), smoothed, then falls to under 1 and under 0.6 of the peak within the range gathered.

| T (K) | Pair | Peak (Å) | Height | Minimum (Å) | Of the second round the first | Of the first round the second |
| --- | --- | --- | --- | --- | --- | --- |
| 2110 | Li–Li | 3.08 | 1.8 | 4.40 | 0.59 | 0.59 |
| 1850 | Li–O | 1.88 | 3.5 | 2.95 | 3.91 | 0.29 |
| 2110 | Li–O | 1.93 | 3.7 | 3.05 | 3.97 | 0.29 |
| 2380 | Li–O | 1.88 | 3.9 | 3.10 | 3.82 | 0.28 |
| 1850 | Li–Ag | 3.28 | 1.8 | 4.70 | 0.89 | 0.89 |
| 2110 | Li–Ag | 3.12 | 1.5 | 4.45 | 0.67 | 0.67 |
| 1850 | Li–Sb | 3.18 | 2.8 | 4.70 | 5.11 | 1.13 |
| 2110 | Li–Sb | 3.28 | 3.1 | 4.65 | 4.81 | 1.07 |
| 2380 | Li–Sb | 3.23 | 3.2 | 4.65 | 4.54 | 1.01 |
| 1850 | Li–Tl | 3.78 | 1.5 | 5.20 | 1.12 | 1.12 |
| 2110 | Li–Tl | 3.48 | 1.9 | 5.35 | 1.15 | 1.15 |
| 1850 | O–O | 2.93 | 2.4 | 4.40 | 10.29 | 10.29 |
| 2110 | O–O | 2.93 | 2.2 | 4.30 | 8.88 | 8.88 |
| 2380 | O–O | 1.23 | 1.8 | 1.85 | 0.12 | 0.12 |
| 1850 | O–Rb | 2.88 | 1.7 | 4.30 | 0.99 | 8.87 |
| 2110 | O–Rb | 2.73 | 1.6 | 3.95 | 0.69 | 6.19 |
| 2380 | O–Rb | 2.73 | 1.7 | 4.15 | 0.69 | 6.17 |
| 1850 | O–Ag | 2.23 | 2.4 | 3.55 | 0.40 | 5.43 |
| 2110 | O–Ag | 2.27 | 2.5 | 3.35 | 0.33 | 4.46 |
| 2380 | O–Ag | 2.23 | 2.8 | 3.40 | 0.32 | 4.33 |
| 1850 | O–Sb | 1.93 | 10.5 | 2.80 | 1.66 | 4.97 |
| 2110 | O–Sb | 1.93 | 10.1 | 2.85 | 1.54 | 4.63 |
| 2380 | O–Sb | 1.93 | 11.2 | 2.85 | 1.40 | 4.21 |
| 1850 | O–Tl | 2.43 | 1.6 | 3.65 | 0.40 | 5.35 |
| 2110 | O–Tl | 2.48 | 1.8 | 3.65 | 0.37 | 4.93 |
| 2380 | O–Tl | 2.38 | 1.8 | 3.65 | 0.31 | 4.24 |
| 2110 | Rb–Ag | 3.98 | 1.5 | 5.55 | 1.23 | 1.84 |
| 1850 | Rb–Sb | 4.12 | 2.2 | 5.45 | 7.14 | 2.38 |
| 2110 | Rb–Sb | 4.17 | 2.1 | 5.70 | 6.89 | 2.30 |
| 2380 | Rb–Sb | 4.12 | 2.1 | 5.55 | 5.68 | 1.89 |
| 2110 | Rb–Tl | 3.93 | 1.4 | 5.60 | 1.21 | 1.82 |
| 2110 | Ag–Ag | 2.78 | 2.1 | 4.90 | 0.83 | 0.83 |
| 1850 | Ag–Sb | 3.43 | 2.6 | 4.95 | 5.57 | 1.24 |
| 2110 | Ag–Sb | 3.58 | 2.4 | 5.10 | 5.61 | 1.25 |
| 2380 | Ag–Sb | 3.53 | 2.9 | 5.20 | 5.45 | 1.21 |
| 2110 | Ag–Tl | 3.28 | 1.8 | 5.35 | 1.29 | 1.29 |
| 2380 | Ag–Tl | 2.93 | 1.9 | 5.10 | 0.87 | 0.87 |
| 1850 | Sb–Sb | 3.12 | 2.3 | 4.35 | 3.42 | 3.42 |
| 2110 | Sb–Sb | 3.53 | 2.5 | 4.40 | 3.20 | 3.20 |
| 2380 | Sb–Sb | 3.48 | 2.6 | 4.40 | 2.87 | 2.87 |
| 1850 | Sb–Tl | 3.68 | 2.2 | 5.65 | 1.66 | 7.48 |
| 2110 | Sb–Tl | 3.88 | 2.0 | 5.50 | 1.42 | 6.38 |
| 2380 | Sb–Tl | 3.88 | 2.1 | 5.30 | 1.09 | 4.92 |
| 2110 | Tl–Tl | 3.73 | 1.4 | 5.85 | 1.45 | 1.45 |

The same integral, out to about a covalent bond's length, shows bonds between elements that were given negative nominal charges, which those charges don't allow for. The crystal's are counted for as many atoms. All runs began from one melt, so any beyond the crystal's may have formed while that was made.

| T (K) | Pair | Within (Å) | Bonds in the box |
| --- | --- | --- | --- |
| crystal at rest | O–O | 1.70 | 0.0 |
| 1850 | O–O | 1.70 | 4.0 |
| 2110 | O–O | 1.70 | 7.0 |
| 2380 | O–O | 1.70 | 12.9 |

### Diffusion

The mean squared displacement of Li, in Å²:

| Time (ps) | 1850 K | 2110 K | 2380 K |
| --- | --- | --- | --- |
| 0.1 | 1.36 | 1.76 | 2.12 |
| 0.2 | 1.93 | 2.68 | 3.34 |
| 0.3 | 2.50 | 3.65 | 4.56 |
| 0.4 | 3.02 | 4.55 | 5.73 |
| 0.7 | 4.44 | 7.12 | 9.20 |
| 1.2 | 6.43 | 11.20 | 15.11 |
| 1.9 | 8.81 | 16.71 | 23.49 |
| 3.1 | 12.38 | 25.93 | 36.95 |
| 5.0 | 17.96 | 41.09 | 56.74 |
| 7.5 | 23.90 | 60.95 | 78.59 |
| 10.0 | 29.29 | 81.94 | 98.33 |
| 12.5 | 34.78 | 103.44 | 119.16 |
| 15.0 | 41.25 | 129.42 | 141.00 |
| 17.5 | 46.28 | 153.65 | 162.06 |
| 20.0 | 54.47 | 178.86 | 176.49 |

The mean squared displacement of O, in Å²:

| Time (ps) | 1850 K | 2110 K | 2380 K |
| --- | --- | --- | --- |
| 0.1 | 0.56 | 0.78 | 1.05 |
| 0.2 | 0.98 | 1.53 | 2.29 |
| 0.3 | 1.34 | 2.21 | 3.59 |
| 0.4 | 1.64 | 2.83 | 4.90 |
| 0.7 | 2.37 | 4.47 | 8.60 |
| 1.2 | 3.38 | 6.69 | 13.98 |
| 1.9 | 4.56 | 9.42 | 20.77 |
| 3.1 | 6.35 | 13.77 | 31.85 |
| 5.0 | 9.06 | 20.27 | 49.37 |
| 7.5 | 12.44 | 28.54 | 72.74 |
| 10.0 | 15.60 | 36.96 | 96.74 |
| 12.5 | 18.59 | 45.66 | 119.70 |
| 15.0 | 21.28 | 55.18 | 143.71 |
| 17.5 | 24.21 | 64.81 | 163.23 |
| 20.0 | 26.98 | 75.27 | 188.61 |

The mean squared displacement of Rb, in Å²:

| Time (ps) | 1850 K | 2110 K | 2380 K |
| --- | --- | --- | --- |
| 0.1 | 0.45 | 0.54 | 0.60 |
| 0.2 | 1.27 | 1.61 | 1.85 |
| 0.3 | 1.98 | 2.64 | 3.18 |
| 0.4 | 2.54 | 3.54 | 4.43 |
| 0.7 | 3.90 | 5.84 | 7.84 |
| 1.2 | 5.73 | 9.26 | 13.21 |
| 1.9 | 8.04 | 14.03 | 20.47 |
| 3.1 | 11.72 | 21.93 | 32.86 |
| 5.0 | 17.52 | 34.63 | 51.15 |
| 7.5 | 24.33 | 52.49 | 75.97 |
| 10.0 | 31.56 | 70.82 | 101.56 |
| 12.5 | 37.77 | 90.21 | 126.56 |
| 15.0 | 44.74 | 110.46 | 148.28 |
| 17.5 | 49.83 | 129.42 | 167.97 |
| 20.0 | 55.13 | 149.00 | 187.17 |

The mean squared displacement of Ag, in Å²:

| Time (ps) | 1850 K | 2110 K | 2380 K |
| --- | --- | --- | --- |
| 0.1 | 0.35 | 0.42 | 0.47 |
| 0.2 | 1.05 | 1.28 | 1.45 |
| 0.3 | 1.79 | 2.21 | 2.58 |
| 0.4 | 2.48 | 3.10 | 3.72 |
| 0.7 | 4.18 | 5.37 | 6.97 |
| 1.2 | 6.50 | 8.60 | 12.05 |
| 1.9 | 9.56 | 12.93 | 19.05 |
| 3.1 | 14.39 | 20.00 | 30.66 |
| 5.0 | 21.41 | 30.89 | 48.23 |
| 7.5 | 29.17 | 45.73 | 68.84 |
| 10.0 | 35.29 | 61.32 | 90.14 |
| 12.5 | 44.32 | 76.08 | 113.90 |
| 15.0 | 52.15 | 88.55 | 137.24 |
| 17.5 | 60.69 | 101.43 | 165.20 |
| 20.0 | 70.48 | 112.44 | 190.88 |

The mean squared displacement of Sb, in Å²:

| Time (ps) | 1850 K | 2110 K | 2380 K |
| --- | --- | --- | --- |
| 0.1 | 0.18 | 0.24 | 0.28 |
| 0.2 | 0.40 | 0.56 | 0.74 |
| 0.3 | 0.58 | 0.89 | 1.25 |
| 0.4 | 0.74 | 1.21 | 1.78 |
| 0.7 | 1.13 | 2.09 | 3.39 |
| 1.2 | 1.61 | 3.35 | 6.05 |
| 1.9 | 2.18 | 5.00 | 9.70 |
| 3.1 | 3.17 | 7.67 | 15.74 |
| 5.0 | 4.68 | 11.84 | 25.60 |
| 7.5 | 6.54 | 17.51 | 38.39 |
| 10.0 | 8.36 | 23.58 | 51.01 |
| 12.5 | 10.13 | 29.76 | 63.14 |
| 15.0 | 11.89 | 37.01 | 74.08 |
| 17.5 | 13.94 | 44.06 | 83.85 |
| 20.0 | 15.53 | 52.31 | 94.64 |

The mean squared displacement of Tl, in Å²:

| Time (ps) | 1850 K | 2110 K | 2380 K |
| --- | --- | --- | --- |
| 0.1 | 0.20 | 0.23 | 0.28 |
| 0.2 | 0.66 | 0.80 | 0.96 |
| 0.3 | 1.21 | 1.51 | 1.86 |
| 0.4 | 1.76 | 2.26 | 2.88 |
| 0.7 | 3.21 | 4.49 | 6.20 |
| 1.2 | 5.10 | 7.96 | 11.86 |
| 1.9 | 7.14 | 12.57 | 19.35 |
| 3.1 | 10.37 | 20.48 | 31.52 |
| 5.0 | 15.32 | 32.79 | 51.81 |
| 7.5 | 21.37 | 49.89 | 79.55 |
| 10.0 | 27.36 | 67.45 | 107.25 |
| 12.5 | 33.07 | 82.68 | 133.01 |
| 15.0 | 38.99 | 98.12 | 155.50 |
| 17.5 | 45.89 | 112.45 | 178.70 |
| 20.0 | 52.11 | 126.26 | 198.45 |

D is a sixth of the slope between a tenth and four tenths of the run, with an error from resampling the atoms. The table has it in 10⁻⁵ cm²/s, which is a tenth of an Å²/ps.

| Element | 1850 K | 2110 K | 2380 K |
| --- | --- | --- | --- |
| Li | 3.96 ± 0.57 | 15.39 ± 2.90 | 13.54 ± 1.64 |
| O | 1.98 ± 0.12 | 6.09 ± 0.39 | 15.37 ± 1.52 |
| Rb | 4.21 ± 0.64 | 12.78 ± 1.39 | 15.21 ± 1.84 |
| Ag | 5.41 ± 0.89 | 9.13 ± 0.97 | 15.90 ± 2.29 |
| Sb | 1.21 ± 0.10 | 4.47 ± 0.32 | 7.65 ± 0.52 |
| Tl | 4.07 ± 0.75 | 10.39 ± 1.24 | 16.34 ± 2.26 |

No ionic conductivity is given for a run that isn't fluid, or in which 3% of the anions or more are bonded to one another.

### Viscosity

The viscosity is V/kT times the integral of a shear stress's correlation with itself. Five independent shear stresses were followed, each in two halves of the run, and the error is the standard error of those ten. The table has the integral in mPa s against its upper limit.

| Limit (ps) | 1850 K | 2110 K | 2380 K |
| --- | --- | --- | --- |
| 0.2 | 1.81 ± 0.07 | 1.22 ± 0.07 | 0.74 ± 0.03 |
| 0.4 | 2.30 ± 0.13 | 1.40 ± 0.15 | 0.83 ± 0.04 |
| 0.6 | 2.78 ± 0.19 | 1.63 ± 0.17 | 0.86 ± 0.07 |
| 0.8 | 3.01 ± 0.25 | 1.80 ± 0.17 | 0.83 ± 0.08 |
| 1.0 | 3.21 ± 0.30 | 1.94 ± 0.18 | 0.83 ± 0.10 |
| 1.2 | 3.33 ± 0.36 | 2.07 ± 0.19 | 0.78 ± 0.10 |
| 1.4 | 3.57 ± 0.42 | 2.28 ± 0.20 | 0.75 ± 0.11 |
| 1.6 | 3.71 ± 0.46 | 2.36 ± 0.19 | 0.74 ± 0.12 |
| 1.8 | 3.71 ± 0.53 | 2.30 ± 0.16 | 0.76 ± 0.13 |
| 2.0 | 3.77 ± 0.55 | 2.22 ± 0.14 | 0.78 ± 0.13 |
| 2.2 | 3.82 ± 0.56 | 2.14 ± 0.13 | 0.78 ± 0.15 |
| 2.4 | 3.80 ± 0.61 | 2.06 ± 0.13 | 0.82 ± 0.16 |
| 2.6 | 3.77 ± 0.66 | 2.02 ± 0.14 | 0.79 ± 0.17 |
| 2.8 | 3.74 ± 0.71 | 2.03 ± 0.16 | 0.82 ± 0.19 |
| 3.0 | 3.69 ± 0.75 | 1.95 ± 0.15 | 0.87 ± 0.22 |
| 3.2 | 3.51 ± 0.80 | 1.89 ± 0.18 | 0.91 ± 0.25 |
| 3.4 | 3.41 ± 0.81 | 1.86 ± 0.23 | 0.91 ± 0.26 |
| 3.6 | 3.30 ± 0.80 | 1.88 ± 0.27 | 0.98 ± 0.28 |
| 3.8 | 3.27 ± 0.83 | 2.05 ± 0.33 | 1.01 ± 0.29 |
| 4.0 | 3.17 ± 0.82 | 2.13 ± 0.36 | 1.01 ± 0.30 |

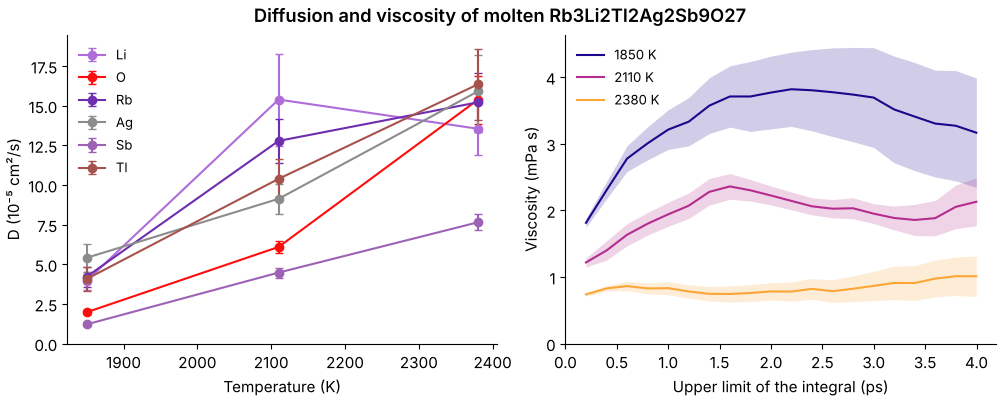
Each element's diffusion coefficient in molten Rb3Li2Tl2Ag2Sb9O27 against temperature (left), and the Green–Kubo integral of its shear stress with its standard error (right). Its noise grows with the limit, so a viscosity is read from the first stretch that rises by under 15%, if there is one, and leaves out any later drift.

Noise grows with the limit, so the value taken is the mean over the first stretch, from 0.6, 1, 1.4 or 2 ps to twice that, in which the integral rises by under 15%. Half that stretch's change is added to its error in quadrature. Failing such a stretch the last is used, and gives only a lower limit if the rise is larger than the error. At 1850 K it is 3.74 ± 0.57 mPa s, from 1.4 to 2.8 ps. At 2110 K it is 2.19 ± 0.23 mPa s, from 1 to 2 ps. At 2380 K it is 0.83 ± 0.10 mPa s, from 0.6 to 1.2 ps.

## NMR shieldings of Rb3Li2Tl2Ag2Sb9O27, polymorph F1

A magnetic field drives currents in the electrons, whose own field at a nucleus is −σB. The shielding tensor σ has principal values σ₁₁ ≤ σ₂₂ ≤ σ₃₃. Their mean is the isotropic shielding, which places a line under fast spinning. The span σ₃₃ − σ₁₁ and the skew, 3(mean − σ₂₂)/span, give the shape of a powder's line at rest. A spectrum shows shifts and not shieldings, δ = σ(reference) − σ, so each reference here is calculated too.

VASP finds the currents by linear response with gauge-including projectors (GIPAW), at a cutoff of 600 eV and with scalar relativity. It has that response neither for hybrids nor with the kinetic-energy density, so the functional is r²SCAN-L, the form of r²SCAN that takes the density's Laplacian in its place, on the structures as r²SCAN+rVV10 relaxed them. Its gaps are too narrow, which tends to stretch the differences between sites. The k-meshes are moved off Γ, which makes them converge faster, and each crystal is run on two. Their difference is the error bar, which leaves out the functional's error, vibrations and spin–orbit coupling. That last omission matters at and beside Sb, Tl.

VASP lists each atom's tensor without and with the field of the sample's own magnetisation. The first is used here, and that field is added for a sphere from the valence electrons' susceptibility, since spherical cores add nothing to another nucleus's isotropic shielding. VASP has two approximations to that susceptibility, and this is the one called vGv, whereas its own second column takes pGv. The tensors are then averaged over the crystal's symmetry, of which VASP may use only a part.

Ordering of polymorph F1: F1-1, P1, 45 atoms, standing for orderings with 78% of the polymorph's weight at 300 K. Taken as metals: Ag. Rb has a softer PAW file than is usual for shieldings, and ± leaves out any error from that.

For reference, Rb2Sb4O11, LiSbO3, TlSbO4, RbSbO3, TlSbO3 and Ag are relaxed in the same way and put through the same calculation. They made up the lowest mixture of competing phases at 0 K in the learned potential of the structure search. DFT may favour another mixture, so a sample that split could hold other phases, with other spectra.

### Rb3Li2Tl2Ag2Sb9O27, polymorph F1, ordering F1-1

Within 0.02 Å its space group is P1, and its cell of 45 atoms has these vectors in Å, which fix x, y and z: a₁ = (8.0427, 0.0000, 0.0000); a₂ = (2.3182, 7.8947, 0.0000); a₃ = (0.8797, 2.9868, 10.0963). Each atom's number in VASP's tables for this cell (a supercell has its own), its site and its fractional coordinates are:

```
  1 Li1   0.68936 0.99426 0.56155
  2 Li2   0.33286 0.17518 0.39328
  3 O1    0.19572 0.98688 0.06158
  4 O2    0.46785 0.86324 0.22478
  5 O3    0.46541 0.11697 0.95863
  6 O4    0.43180 0.84755 0.85281
  7 O5    0.70833 0.77656 0.00352
  8 O6    0.68898 0.99998 0.73509
  9 O7    0.66524 0.74003 0.63746
 10 O8    0.94338 0.66337 0.78234
 11 O9    0.90969 0.88386 0.51180
 12 O10   0.87325 0.61096 0.42383
 13 O11   0.16262 0.54983 0.55408
 14 O12   0.13090 0.77521 0.29798
 15 O13   0.09243 0.54035 0.18211
 16 O14   0.37079 0.41118 0.33966
 17 O15   0.42005 0.63942 0.10712
 18 O16   0.32910 0.45920 0.94955
 19 O17   0.58576 0.28540 0.12256
 20 O18   0.68531 0.50511 0.90577
 21 O19   0.57189 0.34959 0.73566
 22 O20   0.81461 0.14625 0.91288
 23 O21   0.92021 0.38168 0.69571
 24 O22   0.77784 0.22424 0.51943
 25 O23   0.03843 0.03325 0.68415
 26 O24   0.11667 0.28199 0.45633
 27 O25   0.98431 0.12381 0.29081
 28 O26   0.25848 0.95342 0.44656
 29 O27   0.29207 0.19985 0.21434
 30 Rb1   0.49438 0.60600 0.49361
 31 Rb2   0.29604 0.20310 0.71293
 32 Rb3   0.74946 0.47091 0.23610
 33 Ag1   0.97932 0.84405 0.03927
 34 Ag2   0.19127 0.74966 0.82111
 35 Sb1   0.45082 0.87522 0.03376
 36 Sb2   0.68618 0.75112 0.82321
 37 Sb3   0.91672 0.62997 0.60387
 38 Sb4   0.12266 0.53142 0.37399
 39 Sb5   0.34308 0.42972 0.14428
 40 Sb6   0.57428 0.31053 0.93019
 41 Sb7   0.80509 0.19112 0.71590
 42 Sb8   0.01654 0.07996 0.48678
 43 Sb9   0.22011 0.98172 0.25147
 44 Tl1   0.01310 0.34254 0.96861
 45 Tl2   0.76695 0.95319 0.25155
```

| Site | Atoms in the cell | Neighbours (within 1.2 times either atom's nearest, as they are or scaled by covalent radii, with no atom but hydrogen between; a cation among anions lists only those) |
| --- | --- | --- |
| Li1 | 1 | 4 O at 1.85–2.12 Å |
| Li2 | 1 | 4 O at 1.88–1.99 Å |
| O1 | 1 | 2 Sb at 2.02–2.03 Å; 1 Ag at 2.42 Å; 1 Tl at 2.79 Å |
| O2 | 1 | 2 Sb at 1.99–2.01 Å; 1 Tl at 2.77 Å; 1 Rb at 2.98 Å; 1 Rb at 3.36 Å |
| O3 | 1 | 2 Sb at 1.95–1.96 Å; 1 Rb at 2.84 Å |
| O4 | 1 | 2 Sb at 2.01 Å; 1 Ag at 2.38 Å; 1 Rb at 2.80 Å |
| O5 | 1 | 2 Sb at 2.00–2.04 Å; 1 Ag at 2.48 Å; 1 Rb at 2.91 Å |
| O6 | 1 | 1 Li at 1.85 Å; 2 Sb at 1.99–2.00 Å; 1 Rb at 3.12 Å |
| O7 | 1 | 2 Sb at 2.01 Å; 1 Li at 2.07 Å; 1 Rb at 2.76 Å |
| O8 | 1 | 2 Sb at 2.02–2.04 Å; 1 Ag at 2.40 Å; 1 Tl at 2.73 Å |
| O9 | 1 | 1 Li at 1.86 Å; 2 Sb at 1.98–2.01 Å; 1 Tl at 2.90 Å |
| O10 | 1 | 2 Sb at 2.00–2.02 Å; 1 Tl at 2.80 Å; 2 Rb at 2.93–3.08 Å |
| O11 | 1 | 2 Sb at 1.98–2.01 Å; 2 Rb at 2.80–2.82 Å |
| O12 | 1 | 2 Sb at 1.94 Å; 1 Tl at 2.89 Å |
| O13 | 1 | 2 Sb at 2.02–2.04 Å; 1 Ag at 2.46 Å; 1 Rb at 2.95 Å |
| O14 | 1 | 1 Li at 1.96 Å; 2 Sb at 2.02–2.05 Å; 2 Rb at 2.98–3.27 Å |
| O15 | 1 | 2 Sb at 1.92–1.94 Å; 1 Rb at 2.87 Å |
| O16 | 1 | 2 Sb at 2.01–2.04 Å; 1 Ag at 2.37 Å; 1 Tl at 2.93 Å |
| O17 | 1 | 2 Sb at 1.99–2.01 Å; 1 Tl at 2.71 Å; 1 Rb at 2.82 Å |
| O18 | 1 | 2 Sb at 1.96–1.99 Å; 1 Tl at 2.64 Å |
| O19 | 1 | 2 Sb at 1.99–1.99 Å; 2 Rb at 2.78–2.86 Å |
| O20 | 1 | 2 Sb at 2.01–2.05 Å; 1 Ag at 2.49 Å; 1 Tl at 2.77 Å |
| O21 | 1 | 2 Sb at 1.98–1.99 Å; 1 Tl at 2.94 Å; 1 Rb at 2.96 Å |
| O22 | 1 | 2 Sb at 2.02–2.03 Å; 1 Li at 2.12 Å; 2 Rb at 3.07–3.27 Å |
| O23 | 1 | 2 Sb at 2.02–2.02 Å; 1 Ag at 2.40 Å; 1 Rb at 2.89 Å |
| O24 | 1 | 1 Li at 1.88 Å; 2 Sb at 1.98–1.99 Å; 1 Rb at 2.99 Å |
| O25 | 1 | 2 Sb at 2.01–2.02 Å; 1 Tl at 2.65 Å; 1 Rb at 2.87 Å |
| O26 | 1 | 1 Li at 1.99 Å; 2 Sb at 2.01–2.04 Å; 1 Rb at 2.88 Å |
| O27 | 1 | 1 Li at 1.89 Å; 2 Sb at 1.96 Å |
| Rb1 | 1 | 8 O at 2.76–3.27 Å |
| Rb2 | 1 | 8 O at 2.80–3.12 Å |
| Rb3 | 1 | 9 O at 2.82–3.36 Å |
| Ag1 | 1 | 4 O at 2.42–2.49 Å |
| Ag2 | 1 | 4 O at 2.37–2.40 Å |
| Sb1 | 1 | 6 O at 1.94–2.04 Å |
| Sb2 | 1 | 6 O at 1.96–2.04 Å |
| Sb3 | 1 | 6 O at 1.98–2.02 Å |
| Sb4 | 1 | 6 O at 1.95–2.04 Å |
| Sb5 | 1 | 6 O at 1.92–2.05 Å |
| Sb6 | 1 | 6 O at 1.96–2.05 Å |
| Sb7 | 1 | 6 O at 1.99–2.03 Å |
| Sb8 | 1 | 6 O at 1.98–2.02 Å |
| Sb9 | 1 | 6 O at 1.94–2.04 Å |
| Tl1 | 1 | 6 O at 2.64–2.94 Å |
| Tl2 | 1 | 6 O at 2.65–2.90 Å |

The main mesh makes the crystal repeat after at least 16.1 Å, with 8 k-points. On it r²SCAN-L's least direct gap is 1.81 eV. VASP's susceptibility, in 10⁻⁶ cm³ per mole of cells, and its tensors, in ppm, are:

```
Approximate magnetic susceptibility, vGv (10^-6 cm^3/mole)
     1       -395.327075          5.884646        -16.206916
     2          5.034975       -385.956789          7.310005
     3        -15.857093          8.345513       -405.309872

CSA tensor (J. Mason, Solid State Nucl. Magn. Reson. 2, 285 (1993))
  for chemical shielding  (including the isotropic core contribution)
  BDIR labels direction of applied magnetic field (i.e. B0)
  For BDIR==1, B0 along x-axis, etc.
  Induced field listed along cartesian directions for each BDIR
 ------------------------------------------------------------------------------------------
                 EXCLUDING G=0 CONTRIBUTION              INCLUDING G=0 CONTRIBUTION
 ------------------------------------------------------------------------------------------
  ion  BDIR            X           Y           Z                X           Y           Z
          (   iso_shield        span        skew ) (   iso_shield        span        skew )
 ------------------------------------------------------------------------------------------
    1     1      75.4710     -0.8022     -2.0031          86.5204     -0.8738     -1.7588
          2      -0.8383     76.5598      2.3960          -0.8523     87.5125      2.2128
          3      -2.0282      2.3551     79.2381          -1.7694      2.1660     90.2839
          (      77.0896      6.8563      0.7802 ) (      88.1056      6.3478      0.8422 )
    2     1      75.3865      1.4027     -1.7533          86.4359      1.3311     -1.5091
          2       1.2562     78.3781      0.4894           1.2422     89.3308      0.3061
          3      -2.1827      0.7131     77.8141          -1.9239      0.5240     88.8599
          (      77.1929      5.1761     -0.9055 ) (      88.2089      4.8416     -0.8241 )
    3     1     -14.0232    -44.3886      8.2346          -2.9738    -44.4602      8.4789
          2     -47.3955    -57.0925     10.6399         -47.4095    -46.1398     10.4566
          3       1.5084     -0.1258    -14.8538           1.7671     -0.3149     -3.8080
          (     -28.6565    102.1329     -0.4240 ) (     -17.6405    102.2768     -0.4233 )
    4     1      -3.5727    -19.2339     17.8299           7.4766    -19.3055     18.0741
          2     -20.8005    -77.7170     43.3348         -20.8145    -66.7643     43.1516
          3      32.1406     57.0046    -38.3944          32.3994     56.8155    -27.3485
          (     -39.8947    130.2397     -0.6923 ) (     -28.8787    130.4168     -0.6851 )
    5     1      28.1672     49.4544    -48.4881          39.2166     49.3828    -48.2439
          2      40.2557     92.6407    -17.6361          40.2417    103.5934    -17.8193
          3     -53.7889    -19.1323    -14.0022         -53.5302    -19.3214     -2.9564
          (      35.6019    176.7195      0.1275 ) (      46.6179    176.3714      0.1319 )
    6     1      30.7458    -43.4170     10.3907          41.7952    -43.4886     10.6350
          2     -54.5842     -6.6683     30.5591         -54.5982      4.2844     30.3759
          3      11.7852     35.2602     85.4683          12.0440     35.0711     96.5141
          (      36.5153    145.2265     -0.5235 ) (      47.5313    145.1424     -0.5280 )
    7     1      22.8215    -37.3585     20.1791          33.8709    -37.4301     20.4233
          2     -48.7921     -2.1703     52.6926         -48.8060      8.7824     52.5093
          3      17.0384     44.3235     48.8955          17.2971     44.1344     59.9413
          (      23.1822    137.4902     -0.5525 ) (      34.1982    137.3020     -0.5592 )
    8     1       2.1212     53.5011    -45.2486          13.1706     53.4295    -45.0044
          2      51.3661     70.5215    -14.8659          51.3521     81.4742    -15.0492
          3     -38.9599    -15.8015      0.8429         -38.7011    -15.9906     11.8887
          (      24.4952    157.7104      0.2487 ) (      35.5112    157.3340      0.2546 )
    9     1      31.9011    -49.1654     22.3614          42.9505    -49.2370     22.6056
          2     -58.1047    -56.4977     44.0347         -58.1187    -45.5450     43.8514
          3      24.9069     38.5560     47.2299          25.1657     38.3669     58.2757
          (       7.5444    161.8980     -0.8881 ) (      18.5604    162.1647     -0.8829 )
   10     1     -18.3257    -45.4968     21.5140          -7.2763    -45.5683     21.7582
          2     -43.6854    -29.4685     15.6905         -43.6994    -18.5158     15.5073
          3      13.5881     18.7873     42.6718          13.8469     18.5982     53.7176
          (      -1.7075    121.9395     -0.5570 ) (       9.3085    122.0900     -0.5561 )
   11     1     -31.2497     60.0522    -14.0081         -20.2003     59.9806    -13.7639
          2      55.0604     26.3571    -24.9716          55.0464     37.3098    -25.1549
          3     -24.8424    -26.8551      9.5183         -24.5837    -27.0442     20.5641
          (       1.5419    144.2127      0.1512 ) (      12.5579    144.1053      0.1520 )
   12     1     -20.2691    -32.8732     20.9040          -9.2197    -32.9448     21.1483
          2     -37.5847    -62.1320     33.2203         -37.5987    -51.1793     33.0371
          3      10.4350     30.9270     -7.1412          10.6937     30.7379      3.9047
          (     -29.8474    104.0376     -0.8385 ) (     -18.8314    103.9260     -0.8446 )
   13     1      24.9121    -36.1206      4.2436          35.9615    -36.1922      4.4879
          2     -43.2755    -63.2879     33.5793         -43.2895    -52.3352     33.3960
          3      13.3989     40.3477     23.3985          13.6577     40.1586     34.4443
          (      -4.9924    134.1741     -0.8440 ) (       6.0235    133.9586     -0.8510 )
   14     1     -15.3238     48.5425    -38.3436          -4.2744     48.4709    -38.0994
          2      50.2284     73.0927    -12.2861          50.2144     84.0454    -12.4693
          3     -19.8049    -10.4806     16.3506         -19.5461    -10.6697     27.3965
          (      24.7065    146.8526      0.1273 ) (      35.7225    146.5654      0.1317 )
   15     1     -10.0337    -32.1418     21.6644           1.0157    -32.2134     21.9087
          2     -45.9730    -37.8101     45.2601         -45.9870    -26.8574     45.0769
          3      11.7033     41.6436     16.7164          11.9620     41.4545     27.7622
          (     -10.3758    126.8299     -0.5556 ) (       0.6402    126.6638     -0.5622 )
   16     1      38.7018    -47.7020     13.6809          49.7512    -47.7736     13.9252
          2     -62.7560    -37.9002     24.2082         -62.7700    -26.9475     24.0250
          3      17.2986     39.0432     64.4953          17.5574     38.8541     75.5411
          (      21.7656    149.1323     -0.9194 ) (      32.7816    149.1037     -0.9221 )
   17     1     -13.3504     60.3017    -33.5975          -2.3010     60.2301    -33.3533
          2      74.6066     86.1402     -4.0375          74.5926     97.0929     -4.2207
          3     -37.0871      0.7392     31.9227         -36.8284      0.5501     42.9685
          (      34.9042    181.8749     -0.0700 ) (      45.9201    181.5815     -0.0671 )
   18     1      45.9378    -62.4710      3.1723          56.9872    -62.5426      3.4165
          2     -38.3303    -35.6441     36.5389         -38.3443    -24.6914     36.3556
          3      29.6213     45.9341      0.3071          29.8801     45.7450     11.3529
          (       3.5336    153.3352     -0.3935 ) (      14.5496    153.3551     -0.3931 )
   19     1     -46.3139    -47.6907      0.8322         -35.2645    -47.7623      1.0765
          2     -44.4476    -67.4212     -5.9354         -44.4616    -56.4685     -6.1186
          3      -5.6302     -8.8368     -7.9182          -5.3714     -9.0259      3.1277
          (     -40.5511     99.1281     -0.8814 ) (     -29.5351     99.5127     -0.8703 )
   20     1      -4.8207     47.2062    -47.1314           6.2287     47.1346    -46.8872
          2      33.7540     40.3350    -17.7027          33.7400     51.2877    -17.8859
          3     -24.2259    -18.9958    -29.6356         -23.9672    -19.1849    -18.5898
          (       1.9596    131.5252      0.3553 ) (      12.9755    131.1575      0.3622 )
   21     1     -12.0758    -50.3289     21.4770          -1.0264    -50.4005     21.7213
          2     -54.3511    -52.0653     21.4355         -54.3651    -41.1126     21.2522
          3      17.3872     29.0444     40.1489          17.6460     28.8553     51.1947
          (      -7.9974    143.2760     -0.6667 ) (       3.0186    143.4052     -0.6661 )
   22     1      -7.1638    -36.9822      4.0020           3.8856    -37.0538      4.2462
          2     -37.1767    -63.4949     12.2673         -37.1907    -52.5423     12.0841
          3      20.5520     16.3954     12.4466          20.8108     16.2063     23.4924
          (     -19.4041    103.9836     -0.8037 ) (      -8.3881    104.3319     -0.7942 )
   23     1     -35.2292     52.4385    -22.3903         -24.1798     52.3669    -22.1461
          2      52.6361     55.8195    -14.5340          52.6221     66.7722    -14.7173
          3     -36.9891     -8.1862      6.0278         -36.7303     -8.3754     17.0736
          (       8.8727    152.9084      0.0453 ) (      19.8887    152.6428      0.0490 )
   24     1      30.6220    -66.4488     20.4776          41.6714    -66.5203     20.7218
          2     -61.5135    -12.3615     40.1376         -61.5275     -1.4088     39.9543
          3      14.5062     43.5130     73.8653          14.7649     43.3239     84.9112
          (      30.7086    164.9063     -0.7305 ) (      41.7246    164.7179     -0.7368 )
   25     1      43.3246    -57.3187     12.1049          54.3740    -57.3903     12.3491
          2     -43.7806     -2.6289     52.9041         -43.7945      8.3238     52.7208
          3       7.5213     49.4056     83.8815           7.7800     49.2165     94.9274
          (      41.5257    163.3882     -0.4586 ) (      52.5417    163.1925     -0.4642 )
   26     1      22.3063     52.9173    -50.6204          33.3557     52.8457    -50.3762
          2      43.2645    103.6928    -28.1592          43.2505    114.6455    -28.3425
          3     -62.5722    -23.4381      4.8040         -62.3135    -23.6272     15.8498
          (      43.6010    188.3326      0.1830 ) (      54.6170    187.9796      0.1876 )
   27     1     -15.6742    -28.7555      2.1655          -4.6248    -28.8271      2.4098
          2     -30.9819    -70.4572     10.1205         -30.9959    -59.5045      9.9372
          3      -1.6951     12.5936    -24.9444          -1.4363     12.4044    -13.8986
          (     -37.0253     83.7463     -0.4672 ) (     -26.0093     83.7328     -0.4715 )
   28     1      39.4874    -78.1875     27.3960          50.5368    -78.2591     27.6403
          2     -72.5259    -38.6272     41.3838         -72.5398    -27.6745     41.2006
          3      11.3889     31.9360     54.9372          11.6477     31.7469     65.9830
          (      18.5991    181.4229     -0.7840 ) (      29.6151    181.4501     -0.7852 )
   29     1      43.0073     40.9204    -51.6269          54.0567     40.8488    -51.3827
          2      45.8979    110.9610    -18.0897          45.8839    121.9137    -18.2730
          3     -55.5151    -22.4471    -39.8902         -55.2563    -22.6362    -28.8444
          (      38.0260    208.5438      0.0019 ) (      49.0420    208.2574      0.0044 )
   30     1    3141.1027      8.8681     27.6222        3152.1521      8.7965     27.8665
          2       8.5260   3097.6299    -15.2889           8.5120   3108.5826    -15.4721
          3      29.6546    -13.7928   3126.3612          29.9133    -13.9819   3137.4070
          (    3121.6979     79.6421      0.1396 ) (    3132.7139     80.1741      0.1402 )
   31     1    3072.7298     -7.4942     41.7653        3083.7792     -7.5658     42.0095
          2      -5.9045   3053.0943    -30.8250          -5.9185   3064.0470    -31.0082
          3      42.7717    -30.6009   3068.6946          43.0305    -30.7900   3079.7404
          (    3064.8396    105.6670      0.3127 ) (    3075.8556    106.2965      0.3127 )
   32     1    3111.3211      7.1745     25.0257        3122.3705      7.1029     25.2699
          2      11.6233   3121.0997     -1.3571          11.6093   3132.0524     -1.5403
          3      25.9050      4.3980   3122.7418          26.1638      4.2089   3133.7876
          (    3118.3875     55.6599     -0.1033 ) (    3129.4035     56.0553     -0.1066 )
   33     1    3493.8644    -98.9256   -103.9607        3504.9138    -98.9972   -103.7165
          2     -93.6995   3430.2537    149.3849         -93.7135   3441.2063    149.2016
          3    -104.2162    147.8770   3535.7789        -103.9575    147.6879   3546.8247
          (    3486.6323    404.0059      0.5570 ) (    3497.6483    403.6581      0.5559 )
   34     1    3616.0568    -59.4516     59.5721        3627.1062    -59.5232     59.8164
          2     -61.6635   3480.0336    -10.6931         -61.6775   3490.9863    -10.8763
          3      61.4153    -32.8987   3529.0247          61.6740    -33.0878   3540.0706
          (    3541.7050    211.7489      0.5985 ) (    3552.7210    212.0997      0.6004 )
   35     1    2774.8125      4.8999    -59.3763        2785.8619      4.8283    -59.1321
          2     -48.3788   2865.5966    -34.6035         -48.3928   2876.5493    -34.7868
          3      -8.2583     10.7457   2856.0958          -7.9996     10.5566   2867.1417
          (    2832.1683    116.6669     -0.8634 ) (    2843.1843    116.6664     -0.8563 )
   36     1    2747.1869      9.6158    -62.0096        2758.2363      9.5442    -61.7654
          2     -55.3211   2843.7468    -22.1660         -55.3351   2854.6995    -22.3493
          3       0.1801     28.5772   2844.7076           0.4388     28.3881   2855.7535
          (    2811.8804    126.3481     -0.6917 ) (    2822.8964    125.9613     -0.6973 )
   37     1    2776.8644      2.5838    -68.7712        2787.9138      2.5122    -68.5270
          2     -93.0310   2796.2829     -7.4080         -93.0449   2807.2356     -7.5913
          3     -23.1787     29.7188   2815.1877         -22.9200     29.5297   2826.2335
          (    2796.1117    136.3447      0.0442 ) (    2807.1276    136.0102      0.0396 )
   38     1    2767.9940     23.8559    -35.2311        2779.0434     23.7843    -34.9869
          2     -48.8500   2819.8527      6.0264         -48.8640   2830.8053      5.8432
          3       0.9178     36.4393   2816.8774           1.1765     36.2502   2827.9233
          (    2801.5747     83.3497      0.1471 ) (    2812.5907     82.9548      0.1432 )
   39     1    2855.2646      6.4359    -37.9188        2866.3140      6.3643    -37.6746
          2       7.2355   2858.9136      4.2127           7.2215   2869.8663      4.0294
          3     -41.9118     21.2465   2808.7163         -41.6531     21.0574   2819.7621
          (    2840.9648     95.1697     -0.6521 ) (    2851.9808     94.6781     -0.6519 )
   40     1    2819.4479    -15.6387     -1.2332        2830.4973    -15.7103     -0.9890
          2      60.5337   2773.0039     92.0433          60.5197   2783.9566     91.8601
          3     -49.2942     22.6515   2860.8844         -49.0354     22.4624   2871.9302
          (    2817.7787    158.4645     -0.2027 ) (    2828.7947    158.0651     -0.2031 )
   41     1    2807.3550    -28.5610     -1.7825        2818.4044    -28.6326     -1.5382
          2      42.4984   2783.6876     84.5819          42.4844   2794.6402     84.3986
          3     -48.9720     27.3584   2795.7230         -48.7132     27.1693   2806.7688
          (    2795.5885    123.9419     -0.3123 ) (    2806.6045    123.4073     -0.3138 )
   42     1    2805.3711    -32.9679     -9.2553        2816.4205    -33.0395     -9.0111
          2      52.4660   2779.7415     56.3194          52.4521   2790.6942     56.1361
          3     -59.5266     26.8608   2792.9067         -59.2679     26.6717   2803.9526
          (    2792.6731    110.8994     -0.3078 ) (    2803.6891    110.3231     -0.3088 )
   43     1    2837.2083    -23.0951     -3.4413        2848.2577    -23.1667     -3.1971
          2      15.0852   2832.3733     36.9455          15.0712   2843.3260     36.7622
          3     -71.4700      6.4604   2797.0585         -71.2112      6.2713   2808.1043
          (    2822.2134     96.4072     -0.2458 ) (    2833.2293     95.8566     -0.2449 )
   44     1    9748.0502    -64.6674    108.7299        9759.0996    -64.7390    108.9741
          2     -62.1889   9682.8529    -91.6824         -62.2029   9693.8056    -91.8656
          3      99.0654    -85.8106   9608.7244          99.3242    -85.9997   9619.7703
          (    9679.8758    327.0379      0.3024 ) (    9690.8918    327.5719      0.3025 )
   45     1    9369.6984    -46.4471    -59.8902        9380.7478    -46.5186    -59.6459
          2     -60.7874   9328.3195     96.8518         -60.8014   9339.2722     96.6686
          3     -83.8928    113.8666   9317.3544         -83.6341    113.6774   9328.4002
          (    9338.4574    277.0615      0.3343 ) (    9349.4734    276.5703      0.3345 )
```

The susceptibility's mean is -395.5. For a cell of 641.1 Å³ that is -1.025×10⁻⁶ by volume, so the sample's own field adds −(8π/3) × (-1.025) = 8.58 ppm. Atom 1's tensor without that term has the diagonal 75.47, 76.56, 79.24, whose mean is 77.09. With the term, and averaged over like atoms, Li1 has 85.67 ppm. Like atoms differ by at most 0.00 ppm before they are averaged.

| Site | σ₁₁ | σ₂₂ | σ₃₃ | Isotropic |
| --- | --- | --- | --- | --- |
| Li1 | 83.4 | 83.8 | 89.8 | 85.7 |
| Li2 | 82.8 | 87.1 | 87.4 | 85.8 |
| O1 | -78.6 | -5.5 | 23.9 | -20.1 |
| O2 | -111.5 | -1.5 | 19.1 | -31.3 |
| O3 | -39.9 | 36.4 | 136.1 | 44.2 |
| O4 | -40.4 | 70.7 | 105.0 | 45.1 |
| O5 | -49.8 | 57.5 | 87.7 | 31.8 |
| O6 | -38.8 | 19.8 | 118.2 | 33.1 |
| O7 | -89.0 | 63.8 | 73.6 | 16.1 |
| O8 | -65.7 | 29.5 | 56.8 | 6.9 |
| O9 | -58.3 | 3.0 | 85.7 | 10.1 |
| O10 | -88.0 | 8.0 | 16.2 | -21.3 |
| O11 | -82.6 | 41.8 | 51.6 | 3.6 |
| O12 | -36.7 | 27.0 | 109.6 | 33.3 |
| O13 | -77.2 | 22.0 | 49.8 | -1.8 |
| O14 | -67.3 | 76.2 | 82.2 | 30.3 |
| O15 | -49.3 | 47.7 | 132.1 | 43.5 |
| O16 | -74.8 | 32.4 | 78.7 | 12.1 |
| O17 | -96.3 | -3.1 | 3.5 | -32.0 |
| O18 | -46.9 | -5.3 | 83.9 | 10.5 |
| O19 | -87.2 | 32.4 | 56.6 | 0.6 |
| O20 | -77.0 | 16.8 | 27.7 | -10.8 |
| O21 | -57.6 | 15.1 | 94.8 | 17.5 |
| O22 | -63.5 | 79.9 | 101.5 | 39.3 |
| O23 | -44.3 | 75.5 | 119.2 | 50.1 |
| O24 | -35.7 | 40.4 | 151.9 | 52.2 |
| O25 | -77.1 | -15.1 | 6.8 | -28.4 |
| O26 | -87.5 | 74.9 | 94.1 | 27.2 |
| O27 | -57.1 | 46.3 | 150.7 | 46.6 |
| Rb1 | 3092.0 | 3126.4 | 3172.4 | 3130.3 |
| Rb2 | 3025.8 | 3062.2 | 3132.3 | 3073.4 |
| Rb3 | 3097.9 | 3128.8 | 3154.1 | 3127.0 |
| Ag1 | 3330.7 | 3420.5 | 3734.5 | 3495.2 |
| Ag2 | 3465.3 | 3507.9 | 3677.7 | 3550.3 |
| Sb1 | 2765.8 | 2874.1 | 2882.4 | 2840.8 |
| Sb2 | 2742.8 | 2849.7 | 2868.9 | 2820.5 |
| Sb3 | 2737.6 | 2802.9 | 2873.6 | 2804.7 |
| Sb4 | 2770.7 | 2806.2 | 2853.6 | 2810.2 |
| Sb5 | 2792.1 | 2870.0 | 2886.5 | 2849.5 |
| Sb6 | 2742.0 | 2837.0 | 2900.2 | 2826.4 |
| Sb7 | 2736.1 | 2817.0 | 2859.5 | 2804.2 |
| Sb8 | 2740.5 | 2812.5 | 2850.8 | 2801.3 |
| Sb9 | 2779.2 | 2838.4 | 2874.8 | 2830.8 |
| Tl1 | 9541.3 | 9655.2 | 9868.9 | 9688.5 |
| Tl2 | 9224.2 | 9316.1 | 9500.7 | 9347.0 |

The coarser mesh makes the crystal repeat after at least 10.6 Å, with 4 k-points. On it r²SCAN-L's least direct gap is 2.00 eV. VASP's susceptibility, in 10⁻⁶ cm³ per mole of cells, and its tensors, in ppm, are:

```
Approximate magnetic susceptibility, vGv (10^-6 cm^3/mole)
     1       -387.093341          4.993325        -12.237221
     2          8.408272       -385.089703          6.498175
     3        -10.418862          6.786980       -401.117906

CSA tensor (J. Mason, Solid State Nucl. Magn. Reson. 2, 285 (1993))
  for chemical shielding  (including the isotropic core contribution)
  BDIR labels direction of applied magnetic field (i.e. B0)
  For BDIR==1, B0 along x-axis, etc.
  Induced field listed along cartesian directions for each BDIR
 ------------------------------------------------------------------------------------------
                 EXCLUDING G=0 CONTRIBUTION              INCLUDING G=0 CONTRIBUTION
 ------------------------------------------------------------------------------------------
  ion  BDIR            X           Y           Z                X           Y           Z
          (   iso_shield        span        skew ) (   iso_shield        span        skew )
 ------------------------------------------------------------------------------------------
    1     1      75.3068     -0.3866     -1.8467          86.3825     -0.3463     -1.7660
          2      -0.5986     76.7917      2.2304          -0.7199     87.9600      2.0715
          3      -2.2660      2.3472     79.2876          -2.1584      2.1883     90.3148
          (      77.1287      7.0185      0.5926 ) (      88.2191      6.7273      0.5810 )
    2     1      75.2498      1.3226     -1.7540          86.3256      1.3629     -1.6733
          2       1.3159     78.3269      0.5502           1.1945     89.4952      0.3913
          3      -2.0579      0.7537     77.8902          -1.9503      0.5949     88.9175
          (      77.1557      5.1238     -0.9577 ) (      88.2461      5.0389     -0.8866 )
    3     1     -42.6394    -28.9360     36.2994         -31.5636    -28.8957     36.3801
          2     -64.3707    -67.3241     18.2458         -64.4921    -56.1558     18.0869
          3      22.1413      6.3178    -11.4855          22.2488      6.1589     -0.4583
          (     -40.4830    120.9937     -0.4994 ) (     -29.3926    121.0972     -0.4951 )
    4     1      20.5558     -8.6097     24.7239          31.6315     -8.5694     24.8046
          2       6.5888    -96.8055     51.2033           6.4674    -85.6372     51.0444
          3      21.3746     58.5200    -29.0119          21.4821     58.3612    -17.9847
          (     -35.0872    161.9376     -0.4574 ) (     -23.9968    161.7835     -0.4546 )
    5     1      48.9862     41.7950    -44.0753          60.0620     41.8353    -43.9947
          2      32.6358     97.8423    -22.3377          32.5144    109.0106    -22.4966
          3     -49.7770    -19.5916     -9.5352         -49.6695    -19.7504      1.4920
          (      45.7644    166.2220      0.0639 ) (      56.8548    166.2454      0.0653 )
    6     1      39.5545    -33.9077      9.1080          50.6303    -33.8674      9.1887
          2     -57.9428     -9.3823     20.0211         -58.0642      1.7860     19.8622
          3      16.6730     35.9544     89.4038          16.7806     35.7955    100.4310
          (      39.8587    140.7872     -0.5734 ) (      50.9491    140.6075     -0.5757 )
    7     1      39.5947    -26.6547     20.9001          50.6704    -26.6144     20.9807
          2     -37.1146      3.8561     63.6838         -37.2360     15.0244     63.5249
          3      10.5796     36.6237     44.9170          10.6871     36.4648     55.9442
          (      29.4559    123.9521     -0.5844 ) (      40.5464    123.6839     -0.5878 )
    8     1       6.2149     56.9346    -43.8946          17.2907     56.9749    -43.8139
          2      46.7931     63.4435     -7.3292          46.6717     74.6118     -7.4881
          3     -39.2260    -12.7003      2.7523         -39.1185    -12.8591     13.7795
          (      24.1369    149.9358      0.1774 ) (      35.2273    149.8482      0.1812 )
    9     1      31.9216    -49.8934     11.5333          42.9974    -49.8531     11.6139
          2     -54.5744    -21.6125     43.4069         -54.6957    -10.4442     43.2480
          3      26.9612     33.9102     53.5964          27.0688     33.7513     64.6236
          (      21.3018    139.2714     -0.8769 ) (      32.3923    139.0219     -0.8811 )
   10     1     -72.1189    -79.5641     -4.5291         -61.0432    -79.5238     -4.4484
          2     -70.6847    -38.1944     -9.0386         -70.8061    -27.0261     -9.1975
          3      31.9226     37.6861     63.5804          32.0301     37.5273     74.6076
          (     -15.5776    199.8131     -0.5597 ) (      -4.4872    199.7385     -0.5615 )
   11     1     -59.7910     74.5720    -17.3800         -48.7153     74.6123    -17.2994
          2      64.7145     23.7570    -26.8810          64.5931     34.9253    -27.0400
          3     -32.4479    -17.0853     18.6582         -32.3403    -17.2441     29.6854
          (      -5.7919    179.8351     -0.1522 ) (       5.2985    179.8367     -0.1498 )
   12     1     -77.8230    -49.2515     27.4986         -66.7472    -49.2112     27.5792
          2     -62.6322    -81.1316     19.3917         -62.7536    -69.9633     19.2328
          3      30.1737     48.2683      3.5205          30.2812     48.1095     14.5477
          (     -51.8114    165.0643     -0.5110 ) (     -40.7209    164.9437     -0.5130 )
   13     1      19.4792    -48.1871      4.2735          30.5549    -48.1468      4.3542
          2     -49.7634    -72.5475     40.5208         -49.8847    -61.3792     40.3619
          3      17.3009     52.7441     28.1447          17.4084     52.5853     39.1720
          (      -8.3078    160.6570     -0.7924 ) (       2.7826    160.3833     -0.7954 )
   14     1     -26.2793     48.4970    -35.2232         -15.2035     48.5373    -35.1425
          2      57.0369     76.5915     -9.3067          56.9155     87.7598     -9.4656
          3     -20.0152     -7.3503     22.5616         -19.9077     -7.5091     33.5888
          (      24.2913    158.2938     -0.0082 ) (      35.3817    158.2714     -0.0051 )
   15     1     -16.3583    -18.9339     35.1321          -5.2825    -18.8936     35.2127
          2     -27.8435    -48.5394     50.2091         -27.9648    -37.3711     50.0502
          3       6.7844     38.2917     16.4719           6.8919     38.1329     27.4991
          (     -16.1419    124.7838     -0.2889 ) (      -5.0515    124.5660     -0.2905 )
   16     1      60.2696    -58.9303     23.5686          71.3453    -58.8900     23.6492
          2     -70.7462    -12.1994      1.9853         -70.8675     -1.0311      1.8264
          3      22.4134     43.1291     73.0616          22.5209     42.9703     84.0888
          (      40.3772    159.1783     -0.6954 ) (      51.4677    159.2511     -0.6918 )
   17     1       2.1769     55.5290    -26.1932          13.2526     55.5693    -26.1125
          2      85.4484     91.5549      1.5481          85.3271    102.7232      1.3892
          3     -28.1862      2.4133     35.3908         -28.0787      2.2545     46.4180
          (      43.0408    176.0868      0.0217 ) (      54.1313    176.0086      0.0244 )
   18     1      51.0817    -59.9089     25.8589          62.1574    -59.8686     25.9396
          2     -19.5408    -56.2652     50.1404         -19.6621    -45.0969     49.9815
          3      15.8058     57.2025      9.8762          15.9133     57.0437     20.9034
          (       1.5642    164.0616     -0.6991 ) (      12.6546    163.9817     -0.6965 )
   19     1     -55.0345    -48.4386     14.3342         -43.9587    -48.3983     14.4149
          2     -49.1839    -27.6032    -25.7524         -49.3053    -16.4349    -25.9114
          3      19.9672    -11.8449      5.6734          20.0747    -12.0038     16.7006
          (     -25.6548    125.0361     -0.1875 ) (     -14.5643    125.2528     -0.1829 )
   20     1     -62.5776     47.7659    -34.2059         -51.5019     47.8062    -34.1252
          2      44.5710     33.3358    -12.0261          44.4497     44.5041    -12.1850
          3     -24.3520    -10.3607    -21.8598         -24.2445    -10.5195    -10.8326
          (     -17.0339    147.3267      0.0531 ) (      -5.9435    147.3066      0.0567 )
   21     1     -12.4019    -51.5214     30.2886          -1.3262    -51.4810     30.3693
          2     -57.2331    -53.9187     28.9487         -57.3545    -42.7504     28.7898
          3      16.0703     27.0394     42.3833          16.1778     26.8806     53.4105
          (      -7.9791    152.4554     -0.6428 ) (       3.1113    152.3553     -0.6436 )
   22     1     -48.6518    -18.6880     18.3466         -37.5761    -18.6476     18.4273
          2     -16.2994   -103.5816      8.9780         -16.4208    -92.4133      8.8191
          3      19.7452     26.8047     16.6752          19.8527     26.6459     27.7024
          (     -45.1861    135.8345      0.0190 ) (     -34.0956    135.7006      0.0197 )
   23     1     -77.2896     84.0442    -42.4556         -66.2138     84.0846    -42.3750
          2      70.5409     34.3606     -6.9826          70.4195     45.5289     -7.1415
          3     -44.7134      5.0886      8.8572         -44.6059      4.9298     19.8844
          (     -11.3573    208.3007     -0.3529 ) (      -0.2668    208.2559     -0.3505 )
   24     1      37.1905    -52.9218     -4.6991          48.2662    -52.8815     -4.6184
          2     -44.9021    -15.9679     60.9111         -45.0235     -4.7996     60.7522
          3       9.6291     40.7536     71.5069           9.7367     40.5948     82.5341
          (      30.9098    162.3313     -0.3918 ) (      42.0003    162.0668     -0.3944 )
   25     1      77.0903    -71.2490      5.0118          88.1661    -71.2086      5.0925
          2     -52.5375     -6.9492    104.5284         -52.6589      4.2191    104.3695
          3       5.5835     46.9434     72.0978           5.6910     46.7846     83.1251
          (      47.4130    209.8389     -0.4696 ) (      58.5034    209.5825     -0.4710 )
   26     1      36.6389     48.3464    -52.4710          47.7146     48.3868    -52.3903
          2      46.4748    105.7680    -17.0007          46.3534    116.9364    -17.1596
          3     -62.2352    -21.8459     10.2464         -62.1277    -22.0048     21.2736
          (      50.8844    182.3896      0.1061 ) (      61.9749    182.3595      0.1084 )
   27     1     -45.2949    -11.5752     28.1228         -34.2191    -11.5349     28.2035
          2      -2.3711   -119.5077     -4.0946          -2.4925   -108.3394     -4.2535
          3      -1.5708     28.6372    -13.9146          -1.4632     28.4784     -2.8873
          (     -59.5724    113.5790     -0.2906 ) (     -48.4820    113.4500     -0.2889 )
   28     1      48.4519    -75.1296     44.6940          59.5276    -75.0893     44.7746
          2     -76.6237    -57.1925     54.7613         -76.7451    -46.0242     54.6024
          3      11.9609     34.7345     59.1950          12.0684     34.5757     70.2223
          (      16.8181    202.3596     -0.8494 ) (      27.9085    202.3899     -0.8467 )
   29     1      56.0477     36.0901    -31.1241          67.1235     36.1305    -31.0434
          2      35.5707    108.1125    -29.1391          35.4494    119.2808    -29.2980
          3     -54.2170    -16.2969    -31.2066         -54.1095    -16.4557    -20.1793
          (      44.3179    185.2005     -0.0232 ) (      55.4083    185.2651     -0.0225 )
   30     1    3143.5274     -5.8515     21.9852        3154.6032     -5.8112     22.0659
          2      -7.0052   3092.1454     -8.6752          -7.1266   3103.3137     -8.8341
          3      37.0721     -5.9300   3137.0296          37.1796     -6.0888   3148.0569
          (    3124.2341     80.2687      0.5082 ) (    3135.3246     80.3265      0.5124 )
   31     1    3066.2918    -24.4242     27.9680        3077.3676    -24.3839     28.0487
          2     -18.2829   3045.9705    -17.8308         -18.4043   3057.1388    -17.9897
          3      49.8712    -29.1354   3071.2278          49.9787    -29.2942   3082.2550
          (    3061.1634     91.4666      0.9353 ) (    3072.2538     91.7832      0.9322 )
   32     1    3111.9614     -2.8714     11.5299        3123.0371     -2.8311     11.6105
          2       9.3480   3108.6186     13.9519           9.2266   3119.7869     13.7929
          3      30.5801      5.7139   3119.8188          30.6876      5.5551   3130.8460
          (    3113.4662     46.8930      0.4295 ) (    3124.5567     46.9331      0.4222 )
   33     1    3492.4394   -115.9693   -131.2457        3503.5152   -115.9290   -131.1651
          2     -92.8188   3430.7874    169.7887         -92.9402   3441.9557    169.6298
          3    -109.9029    145.1048   3529.5944        -109.7954    144.9460   3540.6217
          (    3484.2737    431.7199      0.6278 ) (    3495.3642    431.3954      0.6282 )
   34     1    3664.6120    -91.2298     18.2220        3675.6877    -91.1895     18.3027
          2     -73.6710   3514.3299     -6.6989         -73.7923   3525.4982     -6.8578
          3      74.9900    -56.7631   3502.6481          75.0975    -56.9219   3513.6754
          (    3560.5300    243.5899      0.8172 ) (    3571.6204    243.7799      0.8167 )
   35     1    2791.0262      9.3561    -62.5926        2802.1020      9.3964    -62.5119
          2     -39.6967   2872.9184    -47.5108         -39.8181   2884.0867    -47.6697
          3      -6.9460      6.0181   2862.2754          -6.8385      5.8593   2873.3026
          (    2842.0733    118.2384     -0.5536 ) (    2853.1638    118.3728     -0.5493 )
   36     1    2743.3631     16.8227    -75.4375        2754.4388     16.8630    -75.3568
          2     -53.5744   2829.6071    -13.0531         -53.6957   2840.7754    -13.2120
          3       1.6709     23.9483   2846.7922           1.7784     23.7895   2857.8194
          (    2806.5874    133.3316     -0.4897 ) (    2817.6779    133.1421     -0.4943 )
   37     1    2792.8385      6.2057    -57.6351        2803.9142      6.2460    -57.5544
          2     -99.0713   2813.1868     -5.1819         -99.1926   2824.3551     -5.3408
          3     -21.4957     25.7891   2810.4496         -21.3882     25.6303   2821.4768
          (    2805.4916    125.4935      0.0971 ) (    2816.5821    125.4054      0.0935 )
   38     1    2761.7245     37.2285    -37.0527        2772.8002     37.2688    -36.9721
          2     -46.5944   2811.3615      9.8913         -46.7157   2822.5298      9.7324
          3       2.7957     30.9808   2818.2168           2.9032     30.8219   2829.2440
          (    2797.1009     82.0074      0.0599 ) (    2808.1914     81.7958      0.0549 )
   39     1    2871.5174      7.9405    -41.8032        2882.5931      7.9809    -41.7225
          2       3.1518   2886.0991     -6.6376           3.0304   2897.2674     -6.7965
          3     -37.9946      7.8578   2812.6618         -37.8871      7.6990   2823.6890
          (    2856.7594    101.9341     -0.7875 ) (    2867.8499    101.8761     -0.7878 )
   40     1    2835.1870    -17.3985      2.9081        2846.2628    -17.3582      2.9888
          2      66.2443   2782.7715     89.5108          66.1230   2793.9398     89.3519
          3     -53.7582     19.7111   2860.7605         -53.6507     19.5523   2871.7877
          (    2826.2397    149.0365     -0.3696 ) (    2837.3301    148.6466     -0.3701 )
   41     1    2782.6297    -35.7344     -5.4197        2793.7055    -35.6940     -5.3390
          2      50.0531   2773.4753     82.3274          49.9318   2784.6436     82.1684
          3     -47.5606     35.4613   2791.4939         -47.4530     35.3025   2802.5212
          (    2782.5330    131.0146     -0.0896 ) (    2793.6234    130.6273     -0.0892 )
   42     1    2807.4976    -41.9020    -13.8216        2818.5734    -41.8616    -13.7409
          2      55.7912   2784.7122     49.1371          55.6698   2795.8805     48.9781
          3     -58.8216     29.5003   2793.8716         -58.7141     29.3414   2804.8988
          (    2795.3605    109.4537     -0.2235 ) (    2806.4509    109.0804     -0.2234 )
   43     1    2858.9618    -18.7295      4.2333        2870.0376    -18.6892      4.3139
          2      33.6615   2851.3590     29.7564          33.5402   2862.5273     29.5975
          3     -76.1367     -1.9214   2794.7886         -76.0292     -2.0802   2805.8159
          (    2835.0365     99.7041     -0.5877 ) (    2846.1269     99.5341     -0.5889 )
   44     1    9747.7689    -75.7517    103.9159        9758.8447    -75.7114    103.9966
          2     -65.5822   9677.3547    -88.9137         -65.7036   9688.5230    -89.0727
          3     105.4805    -79.1120   9608.0738         105.5881    -79.2708   9619.1010
          (    9677.7325    325.9121      0.3888 ) (    9688.8229    326.2601      0.3882 )
   45     1    9366.6788    -48.8430    -59.2283        9377.7546    -48.8027    -59.1477
          2     -64.3263   9320.4399    102.5076         -64.4477   9331.6082    102.3487
          3     -82.9322    123.2510   9314.2275         -82.8247    123.0922   9325.2548
          (    9333.7821    290.8086      0.3094 ) (    9344.8725    290.4903      0.3101 )
```

The susceptibility's mean is -391.1. For a cell of 641.1 Å³ that is -1.013×10⁻⁶ by volume, so the sample's own field adds −(8π/3) × (-1.013) = 8.49 ppm. Atom 1's tensor without that term has the diagonal 75.31, 76.79, 79.29, whose mean is 77.13. With the term, and averaged over like atoms, Li1 has 85.62 ppm. Like atoms differ by at most 0.00 ppm before they are averaged.

| Site | σ₁₁ | σ₂₂ | σ₃₃ | Isotropic |
| --- | --- | --- | --- | --- |
| Li1 | 83.0 | 84.1 | 89.7 | 85.6 |
| Li2 | 82.5 | 87.1 | 87.3 | 85.6 |
| O1 | -102.8 | -12.0 | 18.8 | -32.0 |
| O2 | -119.9 | -2.1 | 42.1 | -26.6 |
| O3 | -26.7 | 50.6 | 138.9 | 54.3 |
| O4 | -35.7 | 75.3 | 105.4 | 48.3 |
| O5 | -36.2 | 62.3 | 87.8 | 37.9 |
| O6 | -37.6 | 23.6 | 111.8 | 32.6 |
| O7 | -60.4 | 70.8 | 79.0 | 29.8 |
| O8 | -125.9 | 30.2 | 74.4 | -7.1 |
| O9 | -91.7 | 11.9 | 87.9 | 2.7 |
| O10 | -140.2 | -15.1 | 25.3 | -43.3 |
| O11 | -101.5 | 42.9 | 59.2 | 0.2 |
| O12 | -46.4 | 33.2 | 111.5 | 32.8 |
| O13 | -76.2 | 4.4 | 48.8 | -7.7 |
| O14 | -49.4 | 85.8 | 110.2 | 48.9 |
| O15 | -35.7 | 50.3 | 140.0 | 51.5 |
| O16 | -91.2 | 48.3 | 73.0 | 10.1 |
| O17 | -83.8 | -9.5 | 41.8 | -17.2 |
| O18 | -80.7 | -11.2 | 66.2 | -8.5 |
| O19 | -92.3 | 33.2 | 60.7 | 0.5 |
| O20 | -104.4 | -37.6 | 31.9 | -36.7 |
| O21 | -119.1 | 21.7 | 88.8 | -2.9 |
| O22 | -52.5 | 60.9 | 109.9 | 39.4 |
| O23 | -65.6 | 89.0 | 144.2 | 55.9 |
| O24 | -28.2 | 52.8 | 153.6 | 59.4 |
| O25 | -113.5 | -40.3 | 0.5 | -51.1 |
| O26 | -104.7 | 82.6 | 98.0 | 25.3 |
| O27 | -40.2 | 54.1 | 144.5 | 52.8 |
| Rb1 | 3099.2 | 3119.0 | 3180.0 | 3132.7 |
| Rb2 | 3038.0 | 3040.9 | 3130.0 | 3069.7 |
| Rb3 | 3101.7 | 3115.2 | 3148.9 | 3122.0 |
| Ag1 | 3322.1 | 3402.5 | 3753.6 | 3492.8 |
| Ag2 | 3480.2 | 3502.7 | 3724.2 | 3569.0 |
| Sb1 | 2780.6 | 2872.2 | 2898.9 | 2850.6 |
| Sb2 | 2737.5 | 2836.9 | 2870.8 | 2815.1 |
| Sb3 | 2753.2 | 2810.1 | 2878.6 | 2814.0 |
| Sb4 | 2765.5 | 2804.0 | 2847.3 | 2805.6 |
| Sb5 | 2801.3 | 2891.9 | 2902.6 | 2865.2 |
| Sb6 | 2751.2 | 2852.9 | 2900.0 | 2834.7 |
| Sb7 | 2723.9 | 2794.7 | 2854.5 | 2791.0 |
| Sb8 | 2745.4 | 2811.8 | 2854.3 | 2803.8 |
| Sb9 | 2784.3 | 2862.9 | 2883.4 | 2843.5 |
| Tl1 | 9544.3 | 9643.7 | 9870.6 | 9686.2 |
| Tl2 | 9212.1 | 9312.2 | 9502.5 | 9342.3 |

| Site | Atoms | Isotropic shielding (ppm) | Span (ppm) | Skew |
| --- | --- | --- | --- | --- |
| Li1 | 1 | 85.7 ± 0.1 | 6.4 ± 0.3 | +0.88 |
| Li2 | 1 | 85.8 ± 0.1 | 4.7 ± 0.2 | -0.86 |
| O1 | 1 | -20.1 ± 11.9 | 102.5 ± 19.2 | -0.43 |
| O2 | 1 | -31.3 ± 4.7 | 130.6 ± 31.4 | -0.68 |
| O3 | 1 | 44.2 ± 10.1 | 176.0 ± 10.3 | +0.13 |
| O4 | 1 | 45.1 ± 3.2 | 145.5 ± 4.3 | -0.53 |
| O5 | 1 | 31.8 ± 6.2 | 137.5 ± 13.6 | -0.56 |
| O6 | 1 | 33.1 ± 0.5 | 157.0 ± 7.6 | +0.25 |
| O7 | 1 | 16.1 ± 13.7 | 162.5 ± 23.1 | -0.88 |
| O8 | 1 | 6.9 ± 14.0 | 122.5 ± 77.8 | -0.55 |
| O9 | 1 | 10.1 ± 7.4 | 143.9 ± 35.7 | +0.15 |
| O10 | 1 | -21.3 ± 22.1 | 104.2 ± 61.3 | -0.84 |
| O11 | 1 | 3.6 ± 3.4 | 134.1 ± 26.6 | -0.85 |
| O12 | 1 | 33.3 ± 0.5 | 146.3 ± 11.6 | +0.13 |
| O13 | 1 | -1.8 ± 5.9 | 126.9 ± 1.9 | -0.56 |
| O14 | 1 | 30.3 ± 18.5 | 149.5 ± 10.2 | -0.92 |
| O15 | 1 | 43.5 ± 8.0 | 181.3 ± 5.7 | -0.07 |
| O16 | 1 | 12.1 ± 2.1 | 153.5 ± 10.7 | -0.40 |
| O17 | 1 | -32.0 ± 14.8 | 99.8 ± 25.8 | -0.87 |
| O18 | 1 | 10.5 ± 19.1 | 130.8 ± 16.2 | +0.36 |
| O19 | 1 | 0.6 ± 0.1 | 143.8 ± 9.1 | -0.66 |
| O20 | 1 | -10.8 ± 25.9 | 104.7 ± 31.6 | -0.79 |
| O21 | 1 | 17.5 ± 20.3 | 152.4 ± 55.5 | +0.05 |
| O22 | 1 | 39.3 ± 0.1 | 165.0 ± 2.6 | -0.74 |
| O23 | 1 | 50.1 ± 5.8 | 163.5 ± 46.3 | -0.47 |
| O24 | 1 | 52.2 ± 7.2 | 187.6 ± 5.8 | +0.19 |
| O25 | 1 | -28.4 ± 22.6 | 83.9 ± 30.1 | -0.48 |
| O26 | 1 | 27.2 ± 1.9 | 181.6 ± 21.1 | -0.79 |
| O27 | 1 | 46.6 ± 6.2 | 207.8 ± 23.2 | +0.00 |
| Rb1 | 1 | 3130.3 ± 2.4 | 80.3 ± 0.4 | +0.14 |
| Rb2 | 1 | 3073.4 ± 3.8 | 106.4 ± 14.4 | +0.32 |
| Rb3 | 1 | 3127.0 ± 5.0 | 56.2 ± 9.0 | -0.10 |
| Ag1 | 1 | 3495.2 ± 2.5 | 403.8 ± 27.7 | +0.56 |
| Ag2 | 1 | 3550.3 ± 18.7 | 212.4 ± 31.5 | +0.60 |
| Sb1 | 1 | 2840.8 ± 9.8 | 116.6 ± 1.7 | -0.86 |
| Sb2 | 1 | 2820.5 ± 5.4 | 126.0 ± 7.3 | -0.70 |
| Sb3 | 1 | 2804.7 ± 9.3 | 136.0 ± 10.7 | +0.04 |
| Sb4 | 1 | 2810.2 ± 4.6 | 83.0 ± 1.1 | +0.14 |
| Sb5 | 1 | 2849.5 ± 15.7 | 94.4 ± 6.9 | -0.65 |
| Sb6 | 1 | 2826.4 ± 8.4 | 158.2 ± 9.4 | -0.20 |
| Sb7 | 1 | 2804.2 ± 13.2 | 123.4 ± 7.2 | -0.31 |
| Sb8 | 1 | 2801.3 ± 2.6 | 110.3 ± 1.3 | -0.31 |
| Sb9 | 1 | 2830.8 ± 12.7 | 95.6 ± 3.4 | -0.24 |
| Tl1 | 1 | 9688.5 ± 2.2 | 327.6 ± 1.3 | +0.30 |
| Tl2 | 1 | 9347.0 ± 4.8 | 276.5 ± 13.9 | +0.34 |

### Rb2Sb4O11, a competing phase

Within 0.02 Å its space group is C2/m, and its cell of 34 atoms has these vectors in Å, which fix x, y and z: a₁ = (0.6432, 0.0000, -7.1947); a₂ = (0.0000, -7.5881, 0.0000); a₃ = (-9.7710, 3.7941, 0.0000). Each atom's number in VASP's tables for this cell (a supercell has its own), its site and its fractional coordinates are:

```
  1 O1    0.33271 0.47633 0.52743
  2 O2    0.86779 0.11787 0.23573
  3 O1    0.33271 0.05110 0.52743
  4 O3    0.42948 0.65700 0.82358
  5 O4    0.49044 0.83311 0.66622
  6 O5    0.64094 0.33925 0.67850
  7 O6    0.19002 0.93081 0.25760
  8 O7    0.00000 0.17114 0.00000
  9 O3    0.42948 0.16658 0.82358
 10 O6    0.80998 0.06920 0.74241
 11 O4    0.50957 0.16689 0.33378
 12 O3    0.57052 0.34300 0.17642
 13 O6    0.80998 0.67321 0.74241
 14 O7    0.00000 0.82887 0.00000
 15 O1    0.66729 0.94890 0.47257
 16 O6    0.19002 0.32679 0.25760
 17 O5    0.35906 0.66075 0.32150
 18 O8    0.65475 0.97629 0.95259
 19 O1    0.66729 0.52367 0.47257
 20 O3    0.57052 0.83342 0.17642
 21 O8    0.34525 0.02371 0.04742
 22 O2    0.13221 0.88214 0.76427
 23 Rb1   0.25516 0.50920 0.01840
 24 Rb2   0.99245 0.26488 0.52975
 25 Rb1   0.74484 0.49080 0.98160
 26 Rb2   0.00755 0.73512 0.47025
 27 Sb1   0.90172 0.92814 0.85629
 28 Sb2   0.43652 0.91717 0.34879
 29 Sb2   0.56348 0.56838 0.65121
 30 Sb2   0.43652 0.43162 0.34879
 31 Sb3   0.38218 0.92436 0.84873
 32 Sb1   0.09828 0.07186 0.14372
 33 Sb3   0.61783 0.07564 0.15128
 34 Sb2   0.56348 0.08283 0.65121
```

| Site | Atoms in the cell | Neighbours (within 1.2 times either atom's nearest, as they are or scaled by covalent radii, with no atom but hydrogen between; a cation among anions lists only those) |
| --- | --- | --- |
| O1 | 4 | 2 Sb at 1.98–1.99 Å; 2 Rb at 2.94–3.22 Å |
| O2 | 2 | 2 Sb at 1.92–1.96 Å; 1 Rb at 2.93 Å |
| O3 | 4 | 2 Sb at 1.98–2.02 Å; 2 Rb at 3.02–3.23 Å |
| O4 | 2 | 3 Sb at 2.01–2.03 Å |
| O5 | 2 | 2 Sb at 1.94 Å; 2 Rb at 2.99–3.04 Å |
| O6 | 4 | 2 Sb at 1.95–1.97 Å; 3 Rb at 3.34–3.47 Å |
| O7 | 2 | 2 Sb at 2.00 Å; 2 Rb at 3.10 Å |
| O8 | 2 | 3 Sb at 1.98–2.13 Å |
| Rb1 | 2 | 9 O at 2.99–3.34 Å |
| Rb2 | 2 | 10 O at 2.93–3.47 Å |
| Sb1 | 2 | 6 O at 1.95–2.09 Å |
| Sb2 | 4 | 6 O at 1.94–2.03 Å |
| Sb3 | 2 | 6 O at 1.92–2.13 Å |

The main mesh makes the crystal repeat after at least 19.5 Å, with 18 k-points. On it r²SCAN-L's least direct gap is 2.99 eV. VASP's susceptibility, in 10⁻⁶ cm³ per mole of cells, and its tensors, in ppm, are:

```
Approximate magnetic susceptibility, vGv (10^-6 cm^3/mole)
     1       -309.644152          0.000000          5.980878
     2          0.000000       -322.750359          0.000000
     3          6.151513          0.000000       -315.431116

CSA tensor (J. Mason, Solid State Nucl. Magn. Reson. 2, 285 (1993))
  for chemical shielding  (including the isotropic core contribution)
  BDIR labels direction of applied magnetic field (i.e. B0)
  For BDIR==1, B0 along x-axis, etc.
  Induced field listed along cartesian directions for each BDIR
 ------------------------------------------------------------------------------------------
                 EXCLUDING G=0 CONTRIBUTION              INCLUDING G=0 CONTRIBUTION
 ------------------------------------------------------------------------------------------
  ion  BDIR            X           Y           Z                X           Y           Z
          (   iso_shield        span        skew ) (   iso_shield        span        skew )
 ------------------------------------------------------------------------------------------
    1     1      69.3119    -28.6364     21.0907          79.3505    -28.6364     20.9772
          2     -20.4848   -129.6681     47.6767         -20.4848   -119.4929     47.6767
          3      15.0364     40.1974    101.0355          14.9292     40.1974    111.1415
          (      13.5598    254.7691     -0.6479 ) (      23.6664    254.6306     -0.6482 )
    2     1      97.0290      0.0000      8.7767         107.0676      0.0000      8.6632
          2       0.0000     49.7006     -0.0000           0.0000     59.8759     -0.0000
          3      26.7695      0.0000    149.2103          26.6623      0.0000    159.3164
          (      98.6466    104.9881      0.2028 ) (     108.7533    104.8511      0.2030 )
    3     1      69.3119     28.6364     21.0907          79.3505     28.6364     20.9772
          2      20.4848   -129.6681    -47.6767          20.4848   -119.4929    -47.6767
          3      15.0364    -40.1974    101.0355          14.9292    -40.1974    111.1415
          (      13.5598    254.7691     -0.6479 ) (      23.6664    254.6306     -0.6482 )
    4     1      32.3514     25.8860    -48.6329          42.3900     25.8860    -48.7463
          2      -5.3189     92.1843    -30.9413          -5.3189    102.3595    -30.9413
          3     -53.6391    -33.1541    -66.8753         -53.7463    -33.1541    -56.7692
          (      19.2201    197.1042     -0.3888 ) (      29.3268    197.2555     -0.3888 )
    5     1       4.2642      0.0000    -60.9478          14.3028      0.0000    -61.0613
          2       0.0000    117.7700      0.0000           0.0000    127.9453      0.0000
          3     -52.4903      0.0000   -113.5562         -52.5975      0.0000   -103.4502
          (       2.8260    254.1930     -0.2868 ) (      12.9326    254.3482     -0.2869 )
    6     1     105.3216      0.0000     20.8425         115.3602      0.0000     20.7290
          2      -0.0000    203.9093      0.0000          -0.0000    214.0846      0.0000
          3      11.7209     -0.0000    120.3856          11.6137     -0.0000    130.4916
          (     143.2055    108.9952      0.3416 ) (     153.3121    109.0123      0.3449 )
    7     1      62.7482    -44.7446     35.1859          72.7868    -44.7446     35.0724
          2     -44.1605    106.0305    -32.8109         -44.1605    116.2058    -32.8109
          3      39.6274    -40.0406    103.2151          39.5203    -40.0406    113.3211
          (      90.6646    140.2670      0.4750 ) (     100.7712    140.2108      0.4743 )
    8     1      13.0255      0.0000     77.6997          23.0641      0.0000     77.5863
          2       0.0000     51.3155      0.0000           0.0000     61.4908      0.0000
          3      96.1024      0.0000    -83.7746          95.9952      0.0000    -73.6685
          (      -6.4779    198.9408     -0.8715 ) (       3.6288    198.7152     -0.8735 )
    9     1      32.3514    -25.8860    -48.6329          42.3900    -25.8860    -48.7463
          2       5.3189     92.1843     30.9413           5.3189    102.3595     30.9413
          3     -53.6391     33.1541    -66.8753         -53.7463     33.1541    -56.7692
          (      19.2201    197.1042     -0.3888 ) (      29.3268    197.2555     -0.3888 )
   10     1      62.7482    -44.7446     35.1859          72.7868    -44.7446     35.0724
          2     -44.1605    106.0305    -32.8109         -44.1605    116.2058    -32.8109
          3      39.6274    -40.0406    103.2151          39.5203    -40.0406    113.3211
          (      90.6646    140.2670      0.4750 ) (     100.7712    140.2108      0.4743 )
   11     1       4.2642      0.0000    -60.9478          14.3028      0.0000    -61.0613
          2       0.0000    117.7700      0.0000           0.0000    127.9453      0.0000
          3     -52.4903      0.0000   -113.5562         -52.5975      0.0000   -103.4502
          (       2.8260    254.1930     -0.2868 ) (      12.9326    254.3482     -0.2869 )
   12     1      32.3514     25.8860    -48.6329          42.3900     25.8860    -48.7463
          2      -5.3189     92.1843    -30.9413          -5.3189    102.3595    -30.9413
          3     -53.6391    -33.1541    -66.8753         -53.7463    -33.1541    -56.7692
          (      19.2201    197.1042     -0.3888 ) (      29.3268    197.2555     -0.3888 )
   13     1      62.7482     44.7446     35.1859          72.7868     44.7446     35.0724
          2      44.1605    106.0305     32.8109          44.1605    116.2058     32.8109
          3      39.6274     40.0406    103.2151          39.5203     40.0406    113.3211
          (      90.6646    140.2670      0.4750 ) (     100.7712    140.2108      0.4743 )
   14     1      13.0255      0.0000     77.6997          23.0641      0.0000     77.5863
          2       0.0000     51.3155      0.0000           0.0000     61.4908      0.0000
          3      96.1024      0.0000    -83.7746          95.9952      0.0000    -73.6685
          (      -6.4779    198.9408     -0.8715 ) (       3.6288    198.7152     -0.8735 )
   15     1      69.3119     28.6364     21.0907          79.3505     28.6364     20.9772
          2      20.4848   -129.6681    -47.6767          20.4848   -119.4929    -47.6767
          3      15.0364    -40.1974    101.0355          14.9292    -40.1974    111.1415
          (      13.5598    254.7691     -0.6479 ) (      23.6664    254.6306     -0.6482 )
   16     1      62.7482     44.7446     35.1859          72.7868     44.7446     35.0724
          2      44.1605    106.0305     32.8109          44.1605    116.2058     32.8109
          3      39.6274     40.0406    103.2151          39.5203     40.0406    113.3211
          (      90.6646    140.2670      0.4750 ) (     100.7712    140.2108      0.4743 )
   17     1     105.3216      0.0000     20.8425         115.3602      0.0000     20.7290
          2      -0.0000    203.9093      0.0000          -0.0000    214.0846      0.0000
          3      11.7209     -0.0000    120.3856          11.6137     -0.0000    130.4916
          (     143.2055    108.9952      0.3416 ) (     153.3121    109.0123      0.3449 )
   18     1      36.7207      0.0000      3.2180          46.7593      0.0000      3.1045
          2      -0.0000    -40.7946     -0.0000          -0.0000    -30.6193     -0.0000
          3     -15.9809      0.0000    114.7459         -16.0881      0.0000    124.8519
          (      36.8907    156.0589      0.0132 ) (      46.9973    156.0073      0.0149 )
   19     1      69.3119    -28.6364     21.0907          79.3505    -28.6364     20.9772
          2     -20.4848   -129.6681     47.6767         -20.4848   -119.4929     47.6767
          3      15.0364     40.1974    101.0355          14.9292     40.1974    111.1415
          (      13.5598    254.7691     -0.6479 ) (      23.6664    254.6306     -0.6482 )
   20     1      32.3514    -25.8860    -48.6329          42.3900    -25.8860    -48.7463
          2       5.3189     92.1843     30.9413           5.3189    102.3595     30.9413
          3     -53.6391     33.1541    -66.8753         -53.7463     33.1541    -56.7692
          (      19.2201    197.1042     -0.3888 ) (      29.3268    197.2555     -0.3888 )
   21     1      36.7207      0.0000      3.2180          46.7593      0.0000      3.1045
          2      -0.0000    -40.7946     -0.0000          -0.0000    -30.6193     -0.0000
          3     -15.9809      0.0000    114.7459         -16.0881      0.0000    124.8519
          (      36.8907    156.0589      0.0132 ) (      46.9973    156.0073      0.0149 )
   22     1      97.0290      0.0000      8.7767         107.0676      0.0000      8.6632
          2       0.0000     49.7006     -0.0000           0.0000     59.8759     -0.0000
          3      26.7695      0.0000    149.2103          26.6623      0.0000    159.3164
          (      98.6466    104.9881      0.2028 ) (     108.7533    104.8511      0.2030 )
   23     1    3223.6847      0.0000     -2.3302        3233.7234      0.0000     -2.4436
          2      -0.0000   3237.3491      0.0000          -0.0000   3247.5244      0.0000
          3      -3.0412      0.0000   3207.3835          -3.1483      0.0000   3217.4895
          (    3222.8058     30.3967     -0.1293 ) (    3232.9124     30.5029     -0.1258 )
   24     1    3213.8383      0.0000    -19.4168        3223.8769      0.0000    -19.5303
          2       0.0000   3199.9353      0.0000           0.0000   3210.1106      0.0000
          3     -18.0811      0.0000   3267.6431         -18.1882      0.0000   3277.7491
          (    3227.1389     73.5965      0.7822 ) (    3237.2455     73.5844      0.7874 )
   25     1    3223.6847      0.0000     -2.3302        3233.7234      0.0000     -2.4436
          2      -0.0000   3237.3491      0.0000          -0.0000   3247.5244      0.0000
          3      -3.0412      0.0000   3207.3835          -3.1483      0.0000   3217.4895
          (    3222.8058     30.3967     -0.1293 ) (    3232.9124     30.5029     -0.1258 )
   26     1    3213.8383      0.0000    -19.4168        3223.8769      0.0000    -19.5303
          2       0.0000   3199.9353      0.0000           0.0000   3210.1106      0.0000
          3     -18.0811      0.0000   3267.6431         -18.1882      0.0000   3277.7491
          (    3227.1389     73.5965      0.7822 ) (    3237.2455     73.5844      0.7874 )
   27     1    2844.5908      0.0000     18.7782        2854.6294      0.0000     18.6647
          2       0.0000   2912.2459      0.0000           0.0000   2922.4211      0.0000
          3      49.9079      0.0000   2766.3676          49.8007      0.0000   2776.4737
          (    2841.0681    158.8162     -0.3109 ) (    2851.1747    158.8210     -0.3084 )
   28     1    2896.6933     21.7337     49.0569        2906.7319     21.7337     48.9434
          2      -6.6653   2736.3385     32.4484          -6.6653   2746.5137     32.4484
          3      22.1744     -0.1784   2868.1065          22.0672     -0.1784   2878.2126
          (    2833.7128    187.7172     -0.1768 ) (    2843.8194    187.5022     -0.1783 )
   29     1    2896.6933    -21.7337     49.0569        2906.7319    -21.7337     48.9434
          2       6.6653   2736.3385    -32.4484           6.6653   2746.5137    -32.4484
          3      22.1744      0.1784   2868.1065          22.0672      0.1784   2878.2126
          (    2833.7128    187.7172     -0.1768 ) (    2843.8194    187.5022     -0.1783 )
   30     1    2896.6933    -21.7337     49.0569        2906.7319    -21.7337     48.9434
          2       6.6653   2736.3385    -32.4484           6.6653   2746.5137    -32.4484
          3      22.1744      0.1784   2868.1065          22.0672      0.1784   2878.2126
          (    2833.7128    187.7172     -0.1768 ) (    2843.8194    187.5022     -0.1783 )
   31     1    2680.1637      0.0000     73.9467        2690.2023      0.0000     73.8332
          2       0.0000   2898.5682     -0.0000           0.0000   2908.7434     -0.0000
          3     180.2478      0.0000   2850.6825         180.1407      0.0000   2860.7885
          (    2809.8048    306.0907     -0.8700 ) (    2819.9114    305.9450     -0.8711 )
   32     1    2844.5908      0.0000     18.7782        2854.6294      0.0000     18.6647
          2       0.0000   2912.2459      0.0000           0.0000   2922.4211      0.0000
          3      49.9079      0.0000   2766.3676          49.8007      0.0000   2776.4737
          (    2841.0681    158.8162     -0.3109 ) (    2851.1747    158.8210     -0.3084 )
   33     1    2680.1637      0.0000     73.9467        2690.2023      0.0000     73.8332
          2       0.0000   2898.5682     -0.0000           0.0000   2908.7434     -0.0000
          3     180.2478      0.0000   2850.6825         180.1407      0.0000   2860.7885
          (    2809.8048    306.0907     -0.8700 ) (    2819.9114    305.9450     -0.8711 )
   34     1    2896.6933     21.7337     49.0569        2906.7319     21.7337     48.9434
          2      -6.6653   2736.3385     32.4484          -6.6653   2746.5137     32.4484
          3      22.1744     -0.1784   2868.1065          22.0672     -0.1784   2878.2126
          (    2833.7128    187.7172     -0.1768 ) (    2843.8194    187.5022     -0.1783 )
```

The susceptibility's mean is -315.9. For a cell of 533.4 Å³ that is -0.983×10⁻⁶ by volume, so the sample's own field adds −(8π/3) × (-0.983) = 8.24 ppm. Atom 1's tensor without that term has the diagonal 69.31, -129.67, 101.04, whose mean is 13.56. With the term, and averaged over like atoms, O1 has 21.80 ppm. Like atoms differ by at most 0.00 ppm before they are averaged.

| Site | σ₁₁ | σ₂₂ | σ₃₃ | Isotropic |
| --- | --- | --- | --- | --- |
| O1 | -132.9 | 76.8 | 121.6 | 21.8 |
| O2 | 58.1 | 99.7 | 162.8 | 106.9 |
| O3 | -84.0 | 53.0 | 113.4 | 27.5 |
| O4 | -128.3 | 35.3 | 126.2 | 11.1 |
| O5 | 103.2 | 138.8 | 212.3 | 151.4 |
| O6 | 39.8 | 76.8 | 180.1 | 98.9 |
| O7 | -126.5 | 59.7 | 72.1 | 1.8 |
| O8 | -32.4 | 44.3 | 123.5 | 45.1 |
| Rb1 | 3215.1 | 3232.2 | 3245.8 | 3231.0 |
| Rb2 | 3208.4 | 3215.9 | 3281.8 | 3235.4 |
| Sb1 | 2761.7 | 2865.5 | 2920.7 | 2849.3 |
| Sb2 | 2742.7 | 2853.1 | 2930.0 | 2842.0 |
| Sb3 | 2620.6 | 2907.0 | 2926.5 | 2818.0 |

The coarser mesh makes the crystal repeat after at least 15.2 Å, with 12 k-points. On it r²SCAN-L's least direct gap is 3.14 eV. VASP's susceptibility, in 10⁻⁶ cm³ per mole of cells, and its tensors, in ppm, are:

```
Approximate magnetic susceptibility, vGv (10^-6 cm^3/mole)
     1       -309.426993          0.000000          5.719448
     2          0.000000       -322.933515          0.000000
     3          5.336903          0.000000       -316.198158

CSA tensor (J. Mason, Solid State Nucl. Magn. Reson. 2, 285 (1993))
  for chemical shielding  (including the isotropic core contribution)
  BDIR labels direction of applied magnetic field (i.e. B0)
  For BDIR==1, B0 along x-axis, etc.
  Induced field listed along cartesian directions for each BDIR
 ------------------------------------------------------------------------------------------
                 EXCLUDING G=0 CONTRIBUTION              INCLUDING G=0 CONTRIBUTION
 ------------------------------------------------------------------------------------------
  ion  BDIR            X           Y           Z                X           Y           Z
          (   iso_shield        span        skew ) (   iso_shield        span        skew )
 ------------------------------------------------------------------------------------------
    1     1      73.0954    -26.9202     21.8328          83.0332    -26.9202     21.7236
          2     -20.8572   -130.6533     47.5150         -20.8572   -120.5145     47.5150
          3      15.4921     40.3834    108.2911          15.4060     40.3834    118.3372
          (      16.9111    262.4469     -0.6292 ) (      26.9520    262.2923     -0.6291 )
    2     1     108.9088     -0.0000      7.4430         118.8465     -0.0000      7.3338
          2       0.0000     49.0992     -0.0000           0.0000     59.2380     -0.0000
          3      27.0633      0.0000    150.6093          26.9772      0.0000    160.6554
          (     102.8724    107.7229      0.0049 ) (     112.9133    107.5556      0.0057 )
    3     1      73.0954     26.9202     21.8328          83.0332     26.9202     21.7236
          2      20.8572   -130.6533    -47.5150          20.8572   -120.5145    -47.5150
          3      15.4921    -40.3834    108.2911          15.4060    -40.3834    118.3372
          (      16.9111    262.4469     -0.6292 ) (      26.9520    262.2923     -0.6291 )
    4     1      34.5451     24.1352    -48.1373          44.4828     24.1352    -48.2465
          2      -5.1664     91.1721    -31.0302          -5.1664    101.3109    -31.0302
          3     -53.0219    -33.2371    -63.2816         -53.1080    -33.2371    -53.2355
          (      20.8119    192.6485     -0.4052 ) (      30.8528    192.8092     -0.4047 )
    5     1       3.8107      0.0000    -59.9588          13.7484      0.0000    -60.0681
          2       0.0000    117.3903      0.0000           0.0000    127.5292      0.0000
          3     -52.6976      0.0000   -111.9854         -52.7837      0.0000   -101.9393
          (       3.0719    252.2555     -0.2809 ) (      13.1128    252.4318     -0.2805 )
    6     1     115.3401     -0.0000     19.8624         125.2778     -0.0000     19.7532
          2      -0.0000    202.7055      0.0000          -0.0000    212.8444      0.0000
          3       7.6849      0.0000    129.9362           7.5988      0.0000    139.9823
          (     149.3273     95.6551      0.3482 ) (     159.3682     95.7414      0.3513 )
    7     1      70.3602    -44.5714     34.2673          80.2979    -44.5714     34.1581
          2     -44.5334    104.8006    -33.1837         -44.5334    114.9395    -33.1837
          3      38.7554    -38.3380    107.5015          38.6693    -38.3380    117.5476
          (      94.2208    136.1285      0.5044 ) (     104.2617    136.1071      0.5032 )
    8     1      14.4295      0.0000     77.5686          24.3672      0.0000     77.4594
          2      -0.0000     50.3862      0.0000          -0.0000     60.5251      0.0000
          3      96.2187     -0.0000    -83.1307          96.1326     -0.0000    -73.0846
          (      -6.1050    199.2989     -0.8503 ) (       3.9359    199.0755     -0.8528 )
    9     1      34.5451    -24.1352    -48.1373          44.4828    -24.1352    -48.2465
          2       5.1664     91.1721     31.0302           5.1664    101.3109     31.0302
          3     -53.0219     33.2371    -63.2816         -53.1080     33.2371    -53.2355
          (      20.8119    192.6485     -0.4052 ) (      30.8528    192.8092     -0.4047 )
   10     1      70.3602    -44.5714     34.2673          80.2979    -44.5714     34.1581
          2     -44.5334    104.8006    -33.1837         -44.5334    114.9395    -33.1837
          3      38.7554    -38.3380    107.5015          38.6693    -38.3380    117.5476
          (      94.2208    136.1285      0.5044 ) (     104.2617    136.1071      0.5032 )
   11     1       3.8107      0.0000    -59.9588          13.7484      0.0000    -60.0681
          2       0.0000    117.3903      0.0000           0.0000    127.5292      0.0000
          3     -52.6976      0.0000   -111.9854         -52.7837      0.0000   -101.9393
          (       3.0719    252.2555     -0.2809 ) (      13.1128    252.4318     -0.2805 )
   12     1      34.5451     24.1352    -48.1373          44.4828     24.1352    -48.2465
          2      -5.1664     91.1721    -31.0302          -5.1664    101.3109    -31.0302
          3     -53.0219    -33.2371    -63.2816         -53.1080    -33.2371    -53.2355
          (      20.8119    192.6485     -0.4052 ) (      30.8528    192.8092     -0.4047 )
   13     1      70.3602     44.5714     34.2673          80.2979     44.5714     34.1581
          2      44.5334    104.8006     33.1837          44.5334    114.9395     33.1837
          3      38.7554     38.3380    107.5015          38.6693     38.3380    117.5476
          (      94.2208    136.1285      0.5044 ) (     104.2617    136.1071      0.5032 )
   14     1      14.4295      0.0000     77.5686          24.3672      0.0000     77.4594
          2      -0.0000     50.3862      0.0000          -0.0000     60.5251      0.0000
          3      96.2187     -0.0000    -83.1307          96.1326     -0.0000    -73.0846
          (      -6.1050    199.2989     -0.8503 ) (       3.9359    199.0755     -0.8528 )
   15     1      73.0954     26.9202     21.8328          83.0332     26.9202     21.7236
          2      20.8572   -130.6533    -47.5150          20.8572   -120.5145    -47.5150
          3      15.4921    -40.3834    108.2911          15.4060    -40.3834    118.3372
          (      16.9111    262.4469     -0.6292 ) (      26.9520    262.2923     -0.6291 )
   16     1      70.3602     44.5714     34.2673          80.2979     44.5714     34.1581
          2      44.5334    104.8006     33.1837          44.5334    114.9395     33.1837
          3      38.7554     38.3380    107.5015          38.6693     38.3380    117.5476
          (      94.2208    136.1285      0.5044 ) (     104.2617    136.1071      0.5032 )
   17     1     115.3401     -0.0000     19.8624         125.2778     -0.0000     19.7532
          2      -0.0000    202.7055      0.0000          -0.0000    212.8444      0.0000
          3       7.6849      0.0000    129.9362           7.5988      0.0000    139.9823
          (     149.3273     95.6551      0.3482 ) (     159.3682     95.7414      0.3513 )
   18     1      39.3433      0.0000      6.3417          49.2810      0.0000      6.2324
          2      -0.0000    -41.7001      0.0000          -0.0000    -31.5612      0.0000
          3     -14.9042      0.0000    122.6876         -14.9903      0.0000    132.7337
          (      40.1103    164.6070      0.0180 ) (      50.1512    164.5241      0.0200 )
   19     1      73.0954    -26.9202     21.8328          83.0332    -26.9202     21.7236
          2     -20.8572   -130.6533     47.5150         -20.8572   -120.5145     47.5150
          3      15.4921     40.3834    108.2911          15.4060     40.3834    118.3372
          (      16.9111    262.4469     -0.6292 ) (      26.9520    262.2923     -0.6291 )
   20     1      34.5451    -24.1352    -48.1373          44.4828    -24.1352    -48.2465
          2       5.1664     91.1721     31.0302           5.1664    101.3109     31.0302
          3     -53.0219     33.2371    -63.2816         -53.1080     33.2371    -53.2355
          (      20.8119    192.6485     -0.4052 ) (      30.8528    192.8092     -0.4047 )
   21     1      39.3433      0.0000      6.3417          49.2810      0.0000      6.2324
          2      -0.0000    -41.7001      0.0000          -0.0000    -31.5612      0.0000
          3     -14.9042      0.0000    122.6876         -14.9903      0.0000    132.7337
          (      40.1103    164.6070      0.0180 ) (      50.1512    164.5241      0.0200 )
   22     1     108.9088     -0.0000      7.4430         118.8465     -0.0000      7.3338
          2       0.0000     49.0992     -0.0000           0.0000     59.2380     -0.0000
          3      27.0633      0.0000    150.6093          26.9772      0.0000    160.6554
          (     102.8724    107.7229      0.0049 ) (     112.9133    107.5556      0.0057 )
   23     1    3226.6703      0.0000     -3.2253        3236.6080      0.0000     -3.3345
          2      -0.0000   3236.4579      0.0000          -0.0000   3246.5968      0.0000
          3      -2.8551      0.0000   3210.9159          -2.9412      0.0000   3220.9620
          (    3224.6814     26.1083     -0.2936 ) (    3234.7223     26.2406     -0.2849 )
   24     1    3221.0487      0.0000    -18.2194        3230.9864      0.0000    -18.3287
          2       0.0000   3198.6515      0.0000           0.0000   3208.7904      0.0000
          3     -16.6525      0.0000   3270.4947         -16.7385      0.0000   3280.5408
          (    3230.0650     77.3731      0.5640 ) (    3240.1058     77.3267      0.5701 )
   25     1    3226.6703      0.0000     -3.2253        3236.6080      0.0000     -3.3345
          2      -0.0000   3236.4579      0.0000          -0.0000   3246.5968      0.0000
          3      -2.8551      0.0000   3210.9159          -2.9412      0.0000   3220.9620
          (    3224.6814     26.1083     -0.2936 ) (    3234.7223     26.2406     -0.2849 )
   26     1    3221.0487      0.0000    -18.2194        3230.9864      0.0000    -18.3287
          2       0.0000   3198.6515      0.0000           0.0000   3208.7904      0.0000
          3     -16.6525      0.0000   3270.4947         -16.7385      0.0000   3280.5408
          (    3230.0650     77.3731      0.5640 ) (    3240.1058     77.3267      0.5701 )
   27     1    2851.6013      0.0000     13.3966        2861.5390      0.0000     13.2874
          2       0.0000   2911.4904      0.0000           0.0000   2921.6292      0.0000
          3      48.2844      0.0000   2772.3491          48.1983      0.0000   2782.3952
          (    2845.1470    149.7283     -0.3414 ) (    2855.1878    149.7726     -0.3383 )
   28     1    2901.4245     21.2956     49.3478        2911.3622     21.2956     49.2386
          2      -6.5162   2736.3324     32.7940          -6.5162   2746.4712     32.7940
          3      21.9490     -0.1484   2872.6377          21.8629     -0.1484   2882.6838
          (    2836.7982    192.3636     -0.1957 ) (    2846.8391    192.1094     -0.1969 )
   29     1    2901.4245    -21.2956     49.3478        2911.3622    -21.2956     49.2386
          2       6.5162   2736.3324    -32.7940           6.5162   2746.4712    -32.7940
          3      21.9490      0.1484   2872.6377          21.8629      0.1484   2882.6838
          (    2836.7982    192.3636     -0.1957 ) (    2846.8391    192.1094     -0.1969 )
   30     1    2901.4245    -21.2956     49.3478        2911.3622    -21.2956     49.2386
          2       6.5162   2736.3324    -32.7940           6.5162   2746.4712    -32.7940
          3      21.9490      0.1484   2872.6377          21.8629      0.1484   2882.6838
          (    2836.7982    192.3636     -0.1957 ) (    2846.8391    192.1094     -0.1969 )
   31     1    2685.6778      0.0000     72.3823        2695.6155      0.0000     72.2731
          2       0.0000   2898.2632      0.0000           0.0000   2908.4021      0.0000
          3     182.4336      0.0000   2853.0237         182.3475      0.0000   2863.0698
          (    2812.3216    304.8537     -0.8457 ) (    2822.3625    304.7500     -0.8470 )
   32     1    2851.6013      0.0000     13.3966        2861.5390      0.0000     13.2874
          2       0.0000   2911.4904      0.0000           0.0000   2921.6292      0.0000
          3      48.2844      0.0000   2772.3491          48.1983      0.0000   2782.3952
          (    2845.1470    149.7283     -0.3414 ) (    2855.1878    149.7726     -0.3383 )
   33     1    2685.6778      0.0000     72.3823        2695.6155      0.0000     72.2731
          2       0.0000   2898.2632      0.0000           0.0000   2908.4021      0.0000
          3     182.4336      0.0000   2853.0237         182.3475      0.0000   2863.0698
          (    2812.3216    304.8537     -0.8457 ) (    2822.3625    304.7500     -0.8470 )
   34     1    2901.4245     21.2956     49.3478        2911.3622     21.2956     49.2386
          2      -6.5162   2736.3324     32.7940          -6.5162   2746.4712     32.7940
          3      21.9490     -0.1484   2872.6377          21.8629     -0.1484   2882.6838
          (    2836.7982    192.3636     -0.1957 ) (    2846.8391    192.1094     -0.1969 )
```

The susceptibility's mean is -316.2. For a cell of 533.4 Å³ that is -0.984×10⁻⁶ by volume, so the sample's own field adds −(8π/3) × (-0.984) = 8.25 ppm. Atom 1's tensor without that term has the diagonal 73.10, -130.65, 108.29, whose mean is 16.91. With the term, and averaged over like atoms, O1 has 25.16 ppm. Like atoms differ by at most 0.00 ppm before they are averaged.

| Site | σ₁₁ | σ₂₂ | σ₃₃ | Isotropic |
| --- | --- | --- | --- | --- |
| O1 | -133.4 | 80.1 | 128.8 | 25.2 |
| O2 | 57.5 | 110.9 | 165.0 | 111.1 |
| O3 | -80.4 | 55.0 | 112.5 | 29.1 |
| O4 | -126.7 | 34.9 | 125.8 | 11.3 |
| O5 | 115.3 | 146.3 | 211.1 | 157.6 |
| O6 | 45.8 | 79.7 | 181.9 | 102.5 |
| O7 | -125.7 | 58.8 | 73.3 | 2.1 |
| O8 | -33.3 | 47.2 | 131.2 | 48.4 |
| Rb1 | 3218.5 | 3235.4 | 3244.9 | 3232.9 |
| Rb2 | 3207.1 | 3223.5 | 3284.3 | 3238.3 |
| Sb1 | 2770.1 | 2870.2 | 2919.9 | 2853.4 |
| Sb2 | 2742.8 | 2857.7 | 2934.7 | 2845.0 |
| Sb3 | 2625.2 | 2906.7 | 2929.9 | 2820.6 |

| Site | Atoms | Isotropic shielding (ppm) | Span (ppm) | Skew |
| --- | --- | --- | --- | --- |
| O1 | 4 | 21.8 ± 3.4 | 254.5 ± 7.7 | -0.65 |
| O2 | 2 | 106.9 ± 4.2 | 104.7 ± 2.7 | +0.21 |
| O3 | 4 | 27.5 ± 1.6 | 197.4 ± 4.5 | -0.39 |
| O4 | 2 | 11.1 ± 0.3 | 254.5 ± 2.0 | -0.29 |
| O5 | 2 | 151.4 ± 6.1 | 109.2 ± 13.3 | +0.35 |
| O6 | 4 | 98.9 ± 3.6 | 140.2 ± 4.1 | +0.47 |
| O7 | 2 | 1.8 ± 0.4 | 198.6 ± 0.4 | -0.88 |
| O8 | 2 | 45.1 ± 3.2 | 155.9 ± 8.6 | +0.02 |
| Rb1 | 2 | 3231.0 ± 1.9 | 30.6 ± 4.3 | -0.12 |
| Rb2 | 2 | 3235.4 ± 2.9 | 73.5 ± 3.8 | +0.79 |
| Sb1 | 2 | 2849.3 ± 4.1 | 158.9 ± 9.1 | -0.31 |
| Sb2 | 4 | 2842.0 ± 3.1 | 187.3 ± 4.7 | -0.18 |
| Sb3 | 2 | 2818.0 ± 2.5 | 305.9 ± 1.2 | -0.87 |

### LiSbO3, a competing phase

Within 0.02 Å its space group is Pnna, and its cell of 20 atoms has these vectors in Å, which fix x, y and z: a₁ = (0.0000, -4.8581, 0.0000); a₂ = (-5.1909, 0.0000, 0.0000); a₃ = (0.0000, 0.0000, -8.5141). Each atom's number in VASP's tables for this cell (a supercell has its own), its site and its fractional coordinates are:

```
  1 Li1   0.00000 0.75000 0.19593
  2 Li1   0.50000 0.75000 0.30407
  3 Li1   0.00000 0.25000 0.80407
  4 Li1   0.50000 0.25000 0.69593
  5 O1    0.70904 0.92425 0.08141
  6 O1    0.79096 0.92425 0.41860
  7 O1    0.29096 0.57575 0.08141
  8 O2    0.25000 0.08891 0.25000
  9 O2    0.75000 0.91109 0.75000
 10 O2    0.25000 0.58891 0.75000
 11 O1    0.79096 0.42425 0.58140
 12 O2    0.75000 0.41109 0.25000
 13 O1    0.20904 0.07575 0.58140
 14 O1    0.29096 0.07575 0.91860
 15 O1    0.70904 0.42425 0.91860
 16 O1    0.20904 0.57575 0.41860
 17 Sb1   0.00000 0.75000 0.59454
 18 Sb1   0.50000 0.25000 0.09454
 19 Sb1   0.00000 0.25000 0.40546
 20 Sb1   0.50000 0.75000 0.90546
```

| Site | Atoms in the cell | Neighbours (within 1.2 times either atom's nearest, as they are or scaled by covalent radii, with no atom but hydrogen between; a cation among anions lists only those) |
| --- | --- | --- |
| Li1 | 4 | 4 O at 1.94–2.19 Å |
| O1 | 8 | 1 Li at 1.94 Å; 2 Sb at 1.98–2.02 Å |
| O2 | 4 | 2 Sb at 1.98 Å; 2 Li at 2.19 Å |
| Sb1 | 4 | 6 O at 1.98–2.02 Å |

The main mesh makes the crystal repeat after at least 34 Å, with 196 k-points. On it r²SCAN-L's least direct gap is 3.06 eV. VASP's susceptibility, in 10⁻⁶ cm³ per mole of cells, and its tensors, in ppm, are:

```
Approximate magnetic susceptibility, vGv (10^-6 cm^3/mole)
     1       -144.028739          0.000000          0.000000
     2          0.000000       -135.602060          0.000000
     3          0.000000          0.000000       -144.642056

CSA tensor (J. Mason, Solid State Nucl. Magn. Reson. 2, 285 (1993))
  for chemical shielding  (including the isotropic core contribution)
  BDIR labels direction of applied magnetic field (i.e. B0)
  For BDIR==1, B0 along x-axis, etc.
  Induced field listed along cartesian directions for each BDIR
 ------------------------------------------------------------------------------------------
                 EXCLUDING G=0 CONTRIBUTION              INCLUDING G=0 CONTRIBUTION
 ------------------------------------------------------------------------------------------
  ion  BDIR            X           Y           Z                X           Y           Z
          (   iso_shield        span        skew ) (   iso_shield        span        skew )
 ------------------------------------------------------------------------------------------
    1     1      79.6667     -1.8766      0.0000          90.0618     -1.8766      0.0000
          2      -1.6986     81.4247      0.0000          -1.6986     91.4253      0.0000
          3       0.0000      0.0000     78.1015           0.0000      0.0000     88.5265
          (      79.7310      4.4362      0.7961 ) (      90.0045      4.1302      0.8528 )
    2     1      79.6667      1.8766     -0.0000          90.0618      1.8766     -0.0000
          2       1.6986     81.4247      0.0000           1.6986     91.4253      0.0000
          3       0.0000      0.0000     78.1015           0.0000      0.0000     88.5265
          (      79.7310      4.4362      0.7961 ) (      90.0045      4.1302      0.8528 )
    3     1      79.6667     -1.8766      0.0000          90.0618     -1.8766      0.0000
          2      -1.6986     81.4247      0.0000          -1.6986     91.4253      0.0000
          3       0.0000      0.0000     78.1015           0.0000      0.0000     88.5265
          (      79.7310      4.4362      0.7961 ) (      90.0045      4.1302      0.8528 )
    4     1      79.6667      1.8766     -0.0000          90.0618      1.8766     -0.0000
          2       1.6986     81.4247      0.0000           1.6986     91.4253      0.0000
          3       0.0000      0.0000     78.1015           0.0000      0.0000     88.5265
          (      79.7310      4.4362      0.7961 ) (      90.0045      4.1302      0.8528 )
    5     1      64.7209    -27.7504     64.0653          75.1160    -27.7504     64.0653
          2     -27.3635     24.8243     73.4329         -27.3635     34.8248     73.4329
          3      54.2282     77.0028     28.1909          54.2282     77.0028     38.6159
          (      39.2454    194.3748     -0.5521 ) (      49.5189    194.4628     -0.5509 )
    6     1      64.7209     27.7504    -64.0653          75.1160     27.7504    -64.0653
          2      27.3635     24.8243     73.4329          27.3635     34.8248     73.4329
          3     -54.2282     77.0028     28.1909         -54.2282     77.0028     38.6159
          (      39.2454    194.3748     -0.5521 ) (      49.5189    194.4628     -0.5509 )
    7     1      64.7209    -27.7504    -64.0653          75.1160    -27.7504    -64.0653
          2     -27.3635     24.8243    -73.4329         -27.3635     34.8248    -73.4329
          3     -54.2282    -77.0028     28.1909         -54.2282    -77.0028     38.6159
          (      39.2454    194.3748     -0.5521 ) (      49.5189    194.4628     -0.5509 )
    8     1      73.7505      0.0000      0.0000          84.1456      0.0000      0.0000
          2       0.0000     93.1020    -65.9802           0.0000    103.1026    -65.9802
          3       0.0000    -69.5356    111.4480           0.0000    -69.5356    121.8730
          (      92.7669    136.7519      0.4172 ) (     103.0404    136.8095      0.4143 )
    9     1      73.7505      0.0000      0.0000          84.1456      0.0000      0.0000
          2       0.0000     93.1020    -65.9802           0.0000    103.1026    -65.9802
          3       0.0000    -69.5356    111.4480           0.0000    -69.5356    121.8730
          (      92.7669    136.7519      0.4172 ) (     103.0404    136.8095      0.4143 )
   10     1      73.7505     -0.0000      0.0000          84.1456     -0.0000      0.0000
          2      -0.0000     93.1020     65.9802          -0.0000    103.1026     65.9802
          3       0.0000     69.5356    111.4480           0.0000     69.5356    121.8730
          (      92.7669    136.7519      0.4172 ) (     103.0404    136.8095      0.4143 )
   11     1      64.7209     27.7504     64.0653          75.1160     27.7504     64.0653
          2      27.3635     24.8243    -73.4329          27.3635     34.8248    -73.4329
          3      54.2282    -77.0028     28.1909          54.2282    -77.0028     38.6159
          (      39.2454    194.3748     -0.5521 ) (      49.5189    194.4628     -0.5509 )
   12     1      73.7505     -0.0000      0.0000          84.1456     -0.0000      0.0000
          2       0.0000     93.1020     65.9802           0.0000    103.1026     65.9802
          3       0.0000     69.5356    111.4480           0.0000     69.5356    121.8730
          (      92.7669    136.7519      0.4172 ) (     103.0404    136.8095      0.4143 )
   13     1      64.7209     27.7504    -64.0653          75.1160     27.7504    -64.0653
          2      27.3635     24.8243     73.4329          27.3635     34.8248     73.4329
          3     -54.2282     77.0028     28.1909         -54.2282     77.0028     38.6159
          (      39.2454    194.3748     -0.5521 ) (      49.5189    194.4628     -0.5509 )
   14     1      64.7209    -27.7504     64.0653          75.1160    -27.7504     64.0653
          2     -27.3635     24.8243     73.4329         -27.3635     34.8248     73.4329
          3      54.2282     77.0028     28.1909          54.2282     77.0028     38.6159
          (      39.2454    194.3748     -0.5521 ) (      49.5189    194.4628     -0.5509 )
   15     1      64.7209    -27.7504    -64.0653          75.1160    -27.7504    -64.0653
          2     -27.3635     24.8243    -73.4329         -27.3635     34.8248    -73.4329
          3     -54.2282    -77.0028     28.1909         -54.2282    -77.0028     38.6159
          (      39.2454    194.3748     -0.5521 ) (      49.5189    194.4628     -0.5509 )
   16     1      64.7209     27.7504     64.0653          75.1160     27.7504     64.0653
          2      27.3635     24.8243    -73.4329          27.3635     34.8248    -73.4329
          3      54.2282    -77.0028     28.1909          54.2282    -77.0028     38.6159
          (      39.2454    194.3748     -0.5521 ) (      49.5189    194.4628     -0.5509 )
   17     1    2814.5061     13.4657     -0.0000        2824.9012     13.4657     -0.0000
          2     -50.5387   2764.6849      0.0000         -50.5387   2774.6854      0.0000
          3       0.0000      0.0000   2764.6860           0.0000      0.0000   2775.1110
          (    2781.2923     62.1012      0.8022 ) (    2791.5659     62.4182      0.7909 )
   18     1    2814.5061    -13.4657      0.0000        2824.9012    -13.4657      0.0000
          2      50.5387   2764.6849      0.0000          50.5387   2774.6854      0.0000
          3      -0.0000      0.0000   2764.6860          -0.0000      0.0000   2775.1110
          (    2781.2923     62.1012      0.8022 ) (    2791.5659     62.4182      0.7909 )
   19     1    2814.5061     13.4657     -0.0000        2824.9012     13.4657     -0.0000
          2     -50.5387   2764.6849      0.0000         -50.5387   2774.6854      0.0000
          3       0.0000      0.0000   2764.6860           0.0000      0.0000   2775.1110
          (    2781.2923     62.1012      0.8022 ) (    2791.5659     62.4182      0.7909 )
   20     1    2814.5061    -13.4657      0.0000        2824.9012    -13.4657      0.0000
          2      50.5387   2764.6849      0.0000          50.5387   2774.6854      0.0000
          3      -0.0000      0.0000   2764.6860          -0.0000      0.0000   2775.1110
          (    2781.2923     62.1012      0.8022 ) (    2791.5659     62.4182      0.7909 )
```

The susceptibility's mean is -141.4. For a cell of 214.7 Å³ that is -1.094×10⁻⁶ by volume, so the sample's own field adds −(8π/3) × (-1.094) = 9.16 ppm. Atom 1's tensor without that term has the diagonal 79.67, 81.42, 78.10, whose mean is 79.73. With the term, and averaged over like atoms, Li1 has 88.89 ppm. Like atoms differ by at most 0.00 ppm before they are averaged.

| Site | σ₁₁ | σ₂₂ | σ₃₃ | Isotropic |
| --- | --- | --- | --- | --- |
| Li1 | 87.5 | 87.7 | 91.5 | 88.9 |
| O1 | -66.7 | 84.1 | 127.8 | 48.4 |
| O2 | 42.9 | 83.1 | 179.8 | 101.9 |
| Sb1 | 2767.4 | 2774.1 | 2829.9 | 2790.5 |

The coarser mesh makes the crystal repeat after at least 24.3 Å, with 75 k-points. On it r²SCAN-L's least direct gap is 3.25 eV. VASP's susceptibility, in 10⁻⁶ cm³ per mole of cells, and its tensors, in ppm, are:

```
Approximate magnetic susceptibility, vGv (10^-6 cm^3/mole)
     1       -137.645769          0.000000          0.000000
     2          0.000000       -134.432825          0.000000
     3          0.000000          0.000000       -138.984350

CSA tensor (J. Mason, Solid State Nucl. Magn. Reson. 2, 285 (1993))
  for chemical shielding  (including the isotropic core contribution)
  BDIR labels direction of applied magnetic field (i.e. B0)
  For BDIR==1, B0 along x-axis, etc.
  Induced field listed along cartesian directions for each BDIR
 ------------------------------------------------------------------------------------------
                 EXCLUDING G=0 CONTRIBUTION              INCLUDING G=0 CONTRIBUTION
 ------------------------------------------------------------------------------------------
  ion  BDIR            X           Y           Z                X           Y           Z
          (   iso_shield        span        skew ) (   iso_shield        span        skew )
 ------------------------------------------------------------------------------------------
    1     1      79.6667     -1.8759      0.0000          89.6425     -1.8759      0.0000
          2      -1.6966     81.4252     -0.0000          -1.6966     91.2819     -0.0000
          3       0.0000     -0.0000     78.1016           0.0000     -0.0000     88.1598
          (      79.7312      4.4352      0.7956 ) (      89.6947      4.2678      0.8420 )
    2     1      79.6667      1.8759     -0.0000          89.6425      1.8759     -0.0000
          2       1.6966     81.4252      0.0000           1.6966     91.2819      0.0000
          3       0.0000     -0.0000     78.1016           0.0000     -0.0000     88.1598
          (      79.7312      4.4352      0.7956 ) (      89.6947      4.2678      0.8420 )
    3     1      79.6667     -1.8759      0.0000          89.6425     -1.8759      0.0000
          2      -1.6966     81.4252     -0.0000          -1.6966     91.2819     -0.0000
          3       0.0000     -0.0000     78.1016           0.0000     -0.0000     88.1598
          (      79.7312      4.4352      0.7956 ) (      89.6947      4.2678      0.8420 )
    4     1      79.6667      1.8759     -0.0000          89.6425      1.8759     -0.0000
          2       1.6966     81.4252      0.0000           1.6966     91.2819      0.0000
          3       0.0000     -0.0000     78.1016           0.0000     -0.0000     88.1598
          (      79.7312      4.4352      0.7956 ) (      89.6947      4.2678      0.8420 )
    5     1      64.9650    -27.7136     64.0653          74.9409    -27.7136     64.0653
          2     -27.3267     25.2061     73.4370         -27.3267     35.0628     73.4370
          3      54.1975     77.0036     28.2419          54.1975     77.0036     38.3001
          (      39.4710    194.3166     -0.5529 ) (      49.4346    194.3464     -0.5522 )
    6     1      64.9650     27.7136    -64.0653          74.9409     27.7136    -64.0653
          2      27.3267     25.2061     73.4370          27.3267     35.0628     73.4370
          3     -54.1975     77.0036     28.2419         -54.1975     77.0036     38.3001
          (      39.4710    194.3166     -0.5529 ) (      49.4346    194.3464     -0.5522 )
    7     1      64.9650    -27.7136    -64.0653          74.9409    -27.7136    -64.0653
          2     -27.3267     25.2061    -73.4370         -27.3267     35.0628    -73.4370
          3     -54.1975    -77.0036     28.2419         -54.1975    -77.0036     38.3001
          (      39.4710    194.3166     -0.5529 ) (      49.4346    194.3464     -0.5522 )
    8     1      74.0254     -0.0000      0.0000          84.0013     -0.0000      0.0000
          2       0.0000     93.3683    -65.9611           0.0000    103.2251    -65.9611
          3       0.0000    -69.5144    111.5382           0.0000    -69.5144    121.5963
          (      92.9773    136.6885      0.4160 ) (     102.9409    136.7154      0.4156 )
    9     1      74.0254     -0.0000      0.0000          84.0013     -0.0000      0.0000
          2      -0.0000     93.3683    -65.9611          -0.0000    103.2251    -65.9611
          3       0.0000    -69.5144    111.5382           0.0000    -69.5144    121.5963
          (      92.9773    136.6885      0.4160 ) (     102.9409    136.7154      0.4156 )
   10     1      74.0254     -0.0000     -0.0000          84.0013     -0.0000     -0.0000
          2       0.0000     93.3683     65.9611           0.0000    103.2251     65.9611
          3       0.0000     69.5144    111.5382           0.0000     69.5144    121.5963
          (      92.9773    136.6885      0.4160 ) (     102.9409    136.7154      0.4156 )
   11     1      64.9650     27.7136     64.0653          74.9409     27.7136     64.0653
          2      27.3267     25.2061    -73.4370          27.3267     35.0628    -73.4370
          3      54.1975    -77.0036     28.2419          54.1975    -77.0036     38.3001
          (      39.4710    194.3166     -0.5529 ) (      49.4346    194.3464     -0.5522 )
   12     1      74.0254     -0.0000     -0.0000          84.0013     -0.0000     -0.0000
          2      -0.0000     93.3683     65.9611          -0.0000    103.2251     65.9611
          3      -0.0000     69.5144    111.5382          -0.0000     69.5144    121.5963
          (      92.9773    136.6885      0.4160 ) (     102.9409    136.7154      0.4156 )
   13     1      64.9650     27.7136    -64.0653          74.9409     27.7136    -64.0653
          2      27.3267     25.2061     73.4370          27.3267     35.0628     73.4370
          3     -54.1975     77.0036     28.2419         -54.1975     77.0036     38.3001
          (      39.4710    194.3166     -0.5529 ) (      49.4346    194.3464     -0.5522 )
   14     1      64.9650    -27.7136     64.0653          74.9409    -27.7136     64.0653
          2     -27.3267     25.2061     73.4370         -27.3267     35.0628     73.4370
          3      54.1975     77.0036     28.2419          54.1975     77.0036     38.3001
          (      39.4710    194.3166     -0.5529 ) (      49.4346    194.3464     -0.5522 )
   15     1      64.9650    -27.7136    -64.0653          74.9409    -27.7136    -64.0653
          2     -27.3267     25.2061    -73.4370         -27.3267     35.0628    -73.4370
          3     -54.1975    -77.0036     28.2419         -54.1975    -77.0036     38.3001
          (      39.4710    194.3166     -0.5529 ) (      49.4346    194.3464     -0.5522 )
   16     1      64.9650     27.7136     64.0653          74.9409     27.7136     64.0653
          2      27.3267     25.2061    -73.4370          27.3267     35.0628    -73.4370
          3      54.1975    -77.0036     28.2419          54.1975    -77.0036     38.3001
          (      39.4710    194.3166     -0.5529 ) (      49.4346    194.3464     -0.5522 )
   17     1    2811.9690     13.5602     -0.0000        2821.9449     13.5602     -0.0000
          2     -50.5184   2762.2946      0.0000         -50.5184   2772.1514      0.0000
          3       0.0000     -0.0000   2762.8948           0.0000     -0.0000   2772.9530
          (    2779.0528     61.9148      0.7829 ) (    2789.0164     62.0104      0.7771 )
   18     1    2811.9690    -13.5602      0.0000        2821.9449    -13.5602      0.0000
          2      50.5184   2762.2946      0.0000          50.5184   2772.1514      0.0000
          3       0.0000     -0.0000   2762.8948           0.0000     -0.0000   2772.9530
          (    2779.0528     61.9148      0.7829 ) (    2789.0164     62.0104      0.7771 )
   19     1    2811.9690     13.5602     -0.0000        2821.9449     13.5602     -0.0000
          2     -50.5184   2762.2946     -0.0000         -50.5184   2772.1514     -0.0000
          3       0.0000     -0.0000   2762.8948           0.0000     -0.0000   2772.9530
          (    2779.0528     61.9148      0.7829 ) (    2789.0164     62.0104      0.7771 )
   20     1    2811.9690    -13.5602      0.0000        2821.9449    -13.5602      0.0000
          2      50.5184   2762.2946      0.0000          50.5184   2772.1514      0.0000
          3       0.0000     -0.0000   2762.8948           0.0000     -0.0000   2772.9530
          (    2779.0528     61.9148      0.7829 ) (    2789.0164     62.0104      0.7771 )
```

The susceptibility's mean is -137.0. For a cell of 214.7 Å³ that is -1.060×10⁻⁶ by volume, so the sample's own field adds −(8π/3) × (-1.060) = 8.88 ppm. Atom 1's tensor without that term has the diagonal 79.67, 81.43, 78.10, whose mean is 79.73. With the term, and averaged over like atoms, Li1 has 88.61 ppm. Like atoms differ by at most 0.00 ppm before they are averaged.

| Site | σ₁₁ | σ₂₂ | σ₃₃ | Isotropic |
| --- | --- | --- | --- | --- |
| Li1 | 87.1 | 87.4 | 91.3 | 88.6 |
| O1 | -66.7 | 84.1 | 127.7 | 48.3 |
| O2 | 42.9 | 82.9 | 179.7 | 101.9 |
| Sb1 | 2764.9 | 2771.9 | 2827.0 | 2787.9 |

| Site | Atoms | Isotropic shielding (ppm) | Span (ppm) | Skew |
| --- | --- | --- | --- | --- |
| Li1 | 4 | 88.9 ± 0.3 | 4.0 ± 0.2 | +0.88 |
| O1 | 8 | 48.4 ± 0.1 | 194.5 ± 0.1 | -0.55 |
| O2 | 4 | 101.9 ± 0.1 | 136.8 ± 0.1 | +0.41 |
| Sb1 | 4 | 2790.5 ± 2.5 | 62.5 ± 0.5 | +0.79 |

### TlSbO4, a competing phase

It has no shieldings, since its least direct gap is under 1 eV, where the response converges too slowly with the k-mesh to be trusted.

### RbSbO3, a competing phase

Within 0.02 Å its space group is R-3, and its cell of 10 atoms has these vectors in Å, which fix x, y and z: a₁ = (-5.4288, 0.0000, 0.0000); a₂ = (2.7144, -4.7015, 0.0000); a₃ = (2.7144, 1.5672, 6.4239). Each atom's number in VASP's tables for this cell (a supercell has its own), its site and its fractional coordinates are:

```
  1 O1    0.87759 0.84204 0.32154
  2 O1    0.12241 0.15796 0.67846
  3 O1    0.28599 0.44395 0.32154
  4 O1    0.71401 0.55605 0.67846
  5 O1    0.47950 0.03555 0.32154
  6 O1    0.52051 0.96445 0.67846
  7 Rb1   0.28093 0.64046 0.92139
  8 Rb1   0.71908 0.35954 0.07861
  9 Sb1   0.32962 0.16481 0.49443
 10 Sb1   0.67038 0.83519 0.50557
```

| Site | Atoms in the cell | Neighbours (within 1.2 times either atom's nearest, as they are or scaled by covalent radii, with no atom but hydrogen between; a cation among anions lists only those) |
| --- | --- | --- |
| O1 | 6 | 2 Sb at 2.00–2.02 Å; 1 Rb at 2.69 Å; 1 Rb at 3.05 Å |
| Rb1 | 2 | 3 O at 2.69 Å; 3 O at 3.05 Å |
| Sb1 | 2 | 6 O at 2.00–2.02 Å |

The main mesh makes the crystal repeat after at least 27.1 Å, with 150 k-points. On it r²SCAN-L's least direct gap is 3.46 eV. VASP's susceptibility, in 10⁻⁶ cm³ per mole of cells, and its tensors, in ppm, are:

```
Approximate magnetic susceptibility, vGv (10^-6 cm^3/mole)
     1       -100.865674         -0.026592         -3.434732
     2          0.040860       -100.882210         -0.126134
     3         -3.517178         -0.141266       -103.293069

CSA tensor (J. Mason, Solid State Nucl. Magn. Reson. 2, 285 (1993))
  for chemical shielding  (including the isotropic core contribution)
  BDIR labels direction of applied magnetic field (i.e. B0)
  For BDIR==1, B0 along x-axis, etc.
  Induced field listed along cartesian directions for each BDIR
 ------------------------------------------------------------------------------------------
                 EXCLUDING G=0 CONTRIBUTION              INCLUDING G=0 CONTRIBUTION
 ------------------------------------------------------------------------------------------
  ion  BDIR            X           Y           Z                X           Y           Z
          (   iso_shield        span        skew ) (   iso_shield        span        skew )
 ------------------------------------------------------------------------------------------
    1     1      32.7082     75.6316     54.2645          43.4405     75.6335     54.4266
          2      76.9833    -49.9710    -92.0652          76.9900    -39.2384    -92.0621
          3      53.3403    -95.3112     50.6482          53.4745    -95.3009     61.5352
          (      11.1285    260.8707     -0.7699 ) (      21.9124    261.0634     -0.7690 )
    2     1      32.7082     75.6316     54.2645          43.4405     75.6335     54.4266
          2      76.9833    -49.9710    -92.0652          76.9900    -39.2384    -92.0621
          3      53.3403    -95.3112     50.6482          53.4745    -95.3009     61.5352
          (      11.1285    260.8707     -0.7699 ) (      21.9124    261.0634     -0.7690 )
    3     1     -95.2244     -3.0806   -106.8102         -84.4921     -3.0787   -106.6482
          2      -1.7475     78.0092     -1.0007          -1.7408     88.7417     -0.9976
          3    -109.1440      1.4132     50.6250        -109.0098      1.4235     61.5119
          (      11.1366    260.6676     -0.7692 ) (      21.9205    260.5090     -0.7690 )
    4     1     -95.2244     -3.0806   -106.8102         -84.4921     -3.0787   -106.6482
          2      -1.7475     78.0092     -1.0007          -1.7408     88.7417     -0.9976
          3    -109.1440      1.4132     50.6250        -109.0098      1.4235     61.5119
          (      11.1366    260.6676     -0.7692 ) (      21.9205    260.5090     -0.7690 )
    5     1      36.9268    -74.5521     52.5431          47.6591    -74.5502     52.7051
          2     -73.1902    -54.1781     93.0401         -73.1836    -43.4455     93.0433
          3      55.8510     93.8623     50.6505          55.9852     93.8727     61.5375
          (      11.1331    260.8603     -0.7699 ) (      21.9170    261.0861     -0.7685 )
    6     1      36.9268    -74.5521     52.5431          47.6591    -74.5502     52.7051
          2     -73.1902    -54.1781     93.0401         -73.1836    -43.4455     93.0433
          3      55.8510     93.8623     50.6505          55.9852     93.8727     61.5375
          (      11.1331    260.8603     -0.7699 ) (      21.9170    261.0861     -0.7685 )
    7     1    3081.1234     -3.6469      0.0062        3091.8558     -3.6450      0.1682
          2       3.6527   3080.8584      0.0044           3.6594   3091.5910      0.0075
          3      -0.0071     -0.0082   3104.0232           0.1271      0.0021   3114.9102
          (    3088.6684     23.1649      0.9771 ) (    3099.4523     23.3204      0.9773 )
    8     1    3081.1234     -3.6469      0.0062        3091.8558     -3.6450      0.1682
          2       3.6527   3080.8584      0.0044           3.6594   3091.5910      0.0075
          3      -0.0071     -0.0082   3104.0232           0.1271      0.0021   3114.9102
          (    3088.6684     23.1649      0.9771 ) (    3099.4523     23.3204      0.9773 )
    9     1    2813.6882     -0.1769     -0.0350        2824.4205     -0.1751      0.1270
          2       0.1919   2813.7314     -0.0038           0.1986   2824.4640     -0.0007
          3       0.0689     -0.0174   2627.0390           0.2032     -0.0070   2637.9260
          (    2751.4862    186.6936     -0.9995 ) (    2762.2702    186.5411     -0.9995 )
   10     1    2813.6882     -0.1769     -0.0350        2824.4205     -0.1751      0.1270
          2       0.1919   2813.7314     -0.0038           0.1986   2824.4640     -0.0007
          3       0.0689     -0.0174   2627.0390           0.2032     -0.0070   2637.9260
          (    2751.4862    186.6936     -0.9995 ) (    2762.2702    186.5411     -0.9995 )
```

The susceptibility's mean is -101.7. For a cell of 164.0 Å³ that is -1.030×10⁻⁶ by volume, so the sample's own field adds −(8π/3) × (-1.030) = 8.63 ppm. Atom 1's tensor without that term has the diagonal 32.71, -49.97, 50.65, whose mean is 11.13. With the term, and averaged over like atoms, O1 has 19.76 ppm. Like atoms differ by at most 0.01 ppm before they are averaged.

| Site | σ₁₁ | σ₂₂ | σ₃₃ | Isotropic |
| --- | --- | --- | --- | --- |
| O1 | -144.1 | 86.6 | 116.8 | 19.8 |
| Rb1 | 3089.5 | 3089.5 | 3112.8 | 3097.3 |
| Sb1 | 2635.8 | 2822.3 | 2822.3 | 2760.1 |

The coarser mesh makes the crystal repeat after at least 19.3 Å, with 48 k-points. On it r²SCAN-L's least direct gap is 3.60 eV. VASP's susceptibility, in 10⁻⁶ cm³ per mole of cells, and its tensors, in ppm, are:

```
Approximate magnetic susceptibility, vGv (10^-6 cm^3/mole)
     1       -102.160163         -0.154147         -3.670720
     2         -0.075758       -101.986913         -0.273928
     3         -3.837509          0.185973       -106.364742

CSA tensor (J. Mason, Solid State Nucl. Magn. Reson. 2, 285 (1993))
  for chemical shielding  (including the isotropic core contribution)
  BDIR labels direction of applied magnetic field (i.e. B0)
  For BDIR==1, B0 along x-axis, etc.
  Induced field listed along cartesian directions for each BDIR
 ------------------------------------------------------------------------------------------
                 EXCLUDING G=0 CONTRIBUTION              INCLUDING G=0 CONTRIBUTION
 ------------------------------------------------------------------------------------------
  ion  BDIR            X           Y           Z                X           Y           Z
          (   iso_shield        span        skew ) (   iso_shield        span        skew )
 ------------------------------------------------------------------------------------------
    1     1      33.6800     75.6332     54.1266          44.4659     75.6579     54.3198
          2      77.1911    -49.7815    -92.0337          77.1965    -39.0165    -92.0099
          3      53.3580    -95.6772     51.5467          53.5228    -95.7202     62.6286
          (      11.8151    261.3931     -0.7704 ) (      22.6927    261.7266     -0.7686 )
    2     1      33.6800     75.6332     54.1266          44.4659     75.6579     54.3198
          2      77.1911    -49.7815    -92.0337          77.1965    -39.0165    -92.0099
          3      53.3580    -95.6772     51.5467          53.5228    -95.7202     62.6286
          (      11.8151    261.3931     -0.7704 ) (      22.6927    261.7266     -0.7686 )
    3     1     -94.2782     -3.1845   -106.4538         -83.4922     -3.1598   -106.2606
          2      -1.7349     78.0838     -1.0478          -1.7294     88.8488     -1.0239
          3    -109.1018      1.4273     51.2592        -108.9370      1.3844     62.3411
          (      11.6883    260.1633     -0.7652 ) (      22.5659    260.0309     -0.7643 )
    4     1     -94.2782     -3.1845   -106.4538         -83.4922     -3.1598   -106.2606
          2      -1.7349     78.0838     -1.0478          -1.7294     88.8488     -1.0239
          3    -109.1018      1.4273     51.2592        -108.9370      1.3844     62.3411
          (      11.6883    260.1633     -0.7652 ) (      22.5659    260.0309     -0.7643 )
    5     1      37.9208    -74.6218     52.3366          48.7067    -74.5971     52.5298
          2     -73.1759    -54.1086     92.9889         -73.1705    -43.3436     93.0128
          3      55.9433     94.2248     51.5461          56.1080     94.1819     62.6280
          (      11.7861    261.3973     -0.7699 ) (      22.6637    261.7121     -0.7676 )
    6     1      37.9208    -74.6218     52.3366          48.7067    -74.5971     52.5298
          2     -73.1759    -54.1086     92.9889         -73.1705    -43.3436     93.0128
          3      55.9433     94.2248     51.5461          56.1080     94.1819     62.6280
          (      11.7861    261.3973     -0.7699 ) (      22.6637    261.7121     -0.7676 )
    7     1    3083.0647     -3.5656      0.0574        3093.8506     -3.5409      0.2505
          2       3.5960   3081.3706      0.0245           3.6014   3092.1356      0.0483
          3      -0.1905     -0.0773   3104.2170          -0.0257     -0.1203   3115.2989
          (    3089.5508     22.8468      0.8517 ) (    3100.4284     23.1645      0.8519 )
    8     1    3083.0647     -3.5656      0.0574        3093.8506     -3.5409      0.2505
          2       3.5960   3081.3706      0.0245           3.6014   3092.1356      0.0483
          3      -0.1905     -0.0773   3104.2170          -0.0257     -0.1203   3115.2989
          (    3089.5508     22.8468      0.8517 ) (    3100.4284     23.1645      0.8519 )
    9     1    2814.2823     -0.1186     -0.0512        2825.0682     -0.0938      0.1420
          2       0.1414   2813.5381     -0.0240           0.1468   2824.3031     -0.0001
          3       0.6555     -0.0912   2627.3133           0.8203     -0.1342   2638.3952
          (    2751.7112    186.9701     -0.9920 ) (    2762.5888    186.6764     -0.9918 )
   10     1    2814.2823     -0.1186     -0.0512        2825.0682     -0.0938      0.1420
          2       0.1414   2813.5381     -0.0240           0.1468   2824.3031     -0.0001
          3       0.6555     -0.0912   2627.3133           0.8203     -0.1342   2638.3952
          (    2751.7112    186.9701     -0.9920 ) (    2762.5888    186.6764     -0.9918 )
```

The susceptibility's mean is -103.5. For a cell of 164.0 Å³ that is -1.048×10⁻⁶ by volume, so the sample's own field adds −(8π/3) × (-1.048) = 8.78 ppm. Atom 1's tensor without that term has the diagonal 33.68, -49.78, 51.55, whose mean is 11.82. With the term, and averaged over like atoms, O1 has 20.55 ppm. Like atoms differ by at most 0.13 ppm before they are averaged.

| Site | σ₁₁ | σ₂₂ | σ₃₃ | Isotropic |
| --- | --- | --- | --- | --- |
| O1 | -143.4 | 87.3 | 117.8 | 20.5 |
| Rb1 | 3090.9 | 3090.9 | 3113.2 | 3098.3 |
| Sb1 | 2636.3 | 2822.6 | 2822.6 | 2760.5 |

| Site | Atoms | Isotropic shielding (ppm) | Span (ppm) | Skew |
| --- | --- | --- | --- | --- |
| O1 | 6 | 19.8 ± 0.8 | 260.9 ± 0.3 | -0.77 |
| Rb1 | 2 | 3097.3 ± 1.0 | 23.2 ± 0.9 | +1.00 |
| Sb1 | 2 | 2760.1 ± 0.4 | 186.5 ± 0.2 | -1.00 |

### TlSbO3, a competing phase

Within 0.02 Å its space group is R-3, and its cell of 10 atoms has these vectors in Å, which fix x, y and z: a₁ = (2.6648, -4.6156, 0.0000); a₂ = (-2.6648, -4.6156, 0.0000); a₃ = (0.0000, 3.0770, -7.0488). Each atom's number in VASP's tables for this cell (a supercell has its own), its site and its fractional coordinates are:

```
  1 O1    0.17146 0.93369 0.65752
  2 O1    0.55237 0.17146 0.65752
  3 O1    0.93369 0.55237 0.65752
  4 O1    0.82854 0.06631 0.34248
  5 O1    0.06631 0.44763 0.34248
  6 O1    0.44763 0.82854 0.34248
  7 Sb1   0.16653 0.16653 0.49960
  8 Sb1   0.83347 0.83347 0.50040
  9 Tl1   0.37556 0.37556 0.12668
 10 Tl1   0.62444 0.62444 0.87332
```

| Site | Atoms in the cell | Neighbours (within 1.2 times either atom's nearest, as they are or scaled by covalent radii, with no atom but hydrogen between; a cation among anions lists only those) |
| --- | --- | --- |
| O1 | 6 | 2 Sb at 2.00 Å; 1 Tl at 2.54 Å |
| Sb1 | 2 | 6 O at 2.00 Å |
| Tl1 | 2 | 3 O at 2.54 Å |

The main mesh makes the crystal repeat after at least 26.6 Å, with 150 k-points. On it r²SCAN-L's least direct gap is 2.99 eV. VASP's susceptibility, in 10⁻⁶ cm³ per mole of cells, and its tensors, in ppm, are:

```
Approximate magnetic susceptibility, vGv (10^-6 cm^3/mole)
     1        -96.867874          0.061668         -4.186417
     2          0.008042        -99.394677          0.231205
     3         -4.109423         -0.285584        -96.806860

CSA tensor (J. Mason, Solid State Nucl. Magn. Reson. 2, 285 (1993))
  for chemical shielding  (including the isotropic core contribution)
  BDIR labels direction of applied magnetic field (i.e. B0)
  For BDIR==1, B0 along x-axis, etc.
  Induced field listed along cartesian directions for each BDIR
 ------------------------------------------------------------------------------------------
                 EXCLUDING G=0 CONTRIBUTION              INCLUDING G=0 CONTRIBUTION
 ------------------------------------------------------------------------------------------
  ion  BDIR            X           Y           Z                X           Y           Z
          (   iso_shield        span        skew ) (   iso_shield        span        skew )
 ------------------------------------------------------------------------------------------
    1     1     -77.8159     -1.2117   -106.4346         -67.0365     -1.2290   -106.2902
          2      -1.5599     52.4295     -3.1060          -1.5495     63.3899     -3.1245
          3    -113.2486     -7.8621     -6.0880        -113.0905     -7.8306      4.7241
          (     -10.4915    231.7922     -0.8077 ) (       0.3592    231.5211     -0.8100 )
    2     1      21.2815    -55.6542     50.5271          32.0609    -55.6715     50.6715
          2     -55.9958    -46.6063     93.7914         -55.9853    -35.6459     93.7729
          3      49.6518    101.9352     -5.9878          49.8100    101.9668      4.8244
          (     -10.4375    231.8017     -0.8098 ) (       0.4131    231.8977     -0.8094 )
    3     1      18.8358     57.4295     55.9172          29.6152     57.4121     56.0616
          2      56.9799    -44.1449    -90.6443          56.9903    -33.1845    -90.6627
          3      63.2437    -93.9998     -6.0795          63.4018    -93.9683      4.7326
          (     -10.4629    231.6517     -0.8103 ) (       0.3878    231.7757     -0.8093 )
    4     1     -77.8159     -1.2117   -106.4346         -67.0365     -1.2290   -106.2902
          2      -1.5599     52.4295     -3.1060          -1.5495     63.3899     -3.1245
          3    -113.2486     -7.8621     -6.0880        -113.0905     -7.8306      4.7241
          (     -10.4915    231.7922     -0.8077 ) (       0.3592    231.5211     -0.8100 )
    5     1      18.8358     57.4295     55.9172          29.6152     57.4121     56.0616
          2      56.9799    -44.1449    -90.6443          56.9903    -33.1845    -90.6627
          3      63.2437    -93.9998     -6.0795          63.4018    -93.9683      4.7326
          (     -10.4629    231.6517     -0.8103 ) (       0.3878    231.7757     -0.8093 )
    6     1      21.2815    -55.6542     50.5271          32.0609    -55.6715     50.6715
          2     -55.9958    -46.6063     93.7914         -55.9853    -35.6459     93.7729
          3      49.6518    101.9352     -5.9878          49.8100    101.9668      4.8244
          (     -10.4375    231.8017     -0.8098 ) (       0.4131    231.8977     -0.8094 )
    7     1    2770.1164     -3.6722     -0.0393        2780.8958     -3.6895      0.1051
          2       3.7186   2769.7477      0.0012           3.7290   2780.7081     -0.0173
          3      -0.0331      0.0966   2651.7514           0.1250      0.1282   2662.5636
          (    2730.5385    118.3665     -0.9937 ) (    2741.3892    118.3345     -0.9968 )
    8     1    2770.1164     -3.6722     -0.0393        2780.8958     -3.6895      0.1051
          2       3.7186   2769.7477      0.0012           3.7290   2780.7081     -0.0173
          3      -0.0331      0.0966   2651.7514           0.1250      0.1282   2662.5636
          (    2730.5385    118.3665     -0.9937 ) (    2741.3892    118.3345     -0.9968 )
    9     1    9414.3419     -3.2438      0.0244        9425.1213     -3.2612      0.1688
          2       3.3724   9413.5540      0.0838           3.3829   9424.5144      0.0654
          3      -0.0873      0.0780   9618.7796           0.0708      0.1095   9629.5917
          (    9482.2252    205.2308      0.9922 ) (    9493.0758    205.0835      0.9940 )
   10     1    9414.3419     -3.2438      0.0244        9425.1213     -3.2612      0.1688
          2       3.3724   9413.5540      0.0838           3.3829   9424.5144      0.0654
          3      -0.0873      0.0780   9618.7796           0.0708      0.1095   9629.5917
          (    9482.2252    205.2308      0.9922 ) (    9493.0758    205.0835      0.9940 )
```

The susceptibility's mean is -97.7. For a cell of 173.4 Å³ that is -0.936×10⁻⁶ by volume, so the sample's own field adds −(8π/3) × (-0.936) = 7.84 ppm. Atom 1's tensor without that term has the diagonal -77.82, 52.43, -6.09, whose mean is -10.49. With the term, and averaged over like atoms, O1 has -2.63 ppm. Like atoms differ by at most 0.05 ppm before they are averaged.

| Site | σ₁₁ | σ₂₂ | σ₃₃ | Isotropic |
| --- | --- | --- | --- | --- |
| O1 | -149.8 | 59.9 | 82.0 | -2.6 |
| Sb1 | 2659.5 | 2777.8 | 2777.8 | 2738.4 |
| Tl1 | 9421.8 | 9421.8 | 9626.5 | 9490.1 |

The coarser mesh makes the crystal repeat after at least 21.1 Å, with 48 k-points. On it r²SCAN-L's least direct gap is 3.05 eV. VASP's susceptibility, in 10⁻⁶ cm³ per mole of cells, and its tensors, in ppm, are:

```
Approximate magnetic susceptibility, vGv (10^-6 cm^3/mole)
     1        -98.397168         -0.177284         -4.598155
     2         -0.110528        -98.621872          0.495209
     3         -3.713513          0.689116        -99.933885

CSA tensor (J. Mason, Solid State Nucl. Magn. Reson. 2, 285 (1993))
  for chemical shielding  (including the isotropic core contribution)
  BDIR labels direction of applied magnetic field (i.e. B0)
  For BDIR==1, B0 along x-axis, etc.
  Induced field listed along cartesian directions for each BDIR
 ------------------------------------------------------------------------------------------
                 EXCLUDING G=0 CONTRIBUTION              INCLUDING G=0 CONTRIBUTION
 ------------------------------------------------------------------------------------------
  ion  BDIR            X           Y           Z                X           Y           Z
          (   iso_shield        span        skew ) (   iso_shield        span        skew )
 ------------------------------------------------------------------------------------------
    1     1     -77.7444     -1.3054   -105.4075         -66.8995     -1.3032   -105.1917
          2      -1.7957     50.8928     -3.0551          -1.7736     61.7683     -3.0777
          3    -112.3098     -7.3722     -5.6756        -112.1939     -7.4245      5.3906
          (     -10.8424    229.9150     -0.8003 ) (       0.0865    229.6830     -0.8003 )
    2     1      22.1965    -56.2184     50.2097          33.0415    -56.2162     50.4255
          2     -56.4830    -46.4509     94.0253         -56.4608    -35.5754     94.0027
          3      49.9209    101.8827     -6.5084          50.0368    101.8304      4.5578
          (     -10.2543    231.8524     -0.8220 ) (       0.6746    231.9523     -0.8211 )
    3     1      19.8234     57.9573     55.1338          30.6684     57.9595     55.3496
          2      57.6412    -43.8155    -90.9248          57.6633    -32.9400    -90.9474
          3      63.6542    -93.0050     -5.8983          63.7701    -93.0574      5.1679
          (      -9.9634    231.0024     -0.8228 ) (       0.9654    231.3153     -0.8205 )
    4     1     -77.7444     -1.3054   -105.4075         -66.8995     -1.3032   -105.1917
          2      -1.7957     50.8928     -3.0551          -1.7736     61.7683     -3.0777
          3    -112.3098     -7.3722     -5.6756        -112.1939     -7.4245      5.3906
          (     -10.8424    229.9150     -0.8003 ) (       0.0865    229.6830     -0.8003 )
    5     1      19.8234     57.9573     55.1338          30.6684     57.9595     55.3496
          2      57.6412    -43.8155    -90.9248          57.6633    -32.9400    -90.9474
          3      63.6542    -93.0050     -5.8983          63.7701    -93.0574      5.1679
          (      -9.9634    231.0024     -0.8228 ) (       0.9654    231.3153     -0.8205 )
    6     1      22.1965    -56.2184     50.2097          33.0415    -56.2162     50.4255
          2     -56.4830    -46.4509     94.0253         -56.4608    -35.5754     94.0027
          3      49.9209    101.8827     -6.5084          50.0368    101.8304      4.5578
          (     -10.2543    231.8524     -0.8220 ) (       0.6746    231.9523     -0.8211 )
    7     1    2769.7569     -3.9538     -0.0043        2780.6019     -3.9516      0.2115
          2       3.5176   2768.9802      0.5563           3.5397   2779.8557      0.5337
          3      -0.3670      0.7223   2651.4593          -0.2511      0.6699   2662.5255
          (    2730.0655    118.3595     -0.9850 ) (    2740.9943    118.1328     -0.9856 )
    8     1    2769.7569     -3.9538     -0.0043        2780.6019     -3.9516      0.2115
          2       3.5176   2768.9802      0.5563           3.5397   2779.8557      0.5337
          3      -0.3670      0.7223   2651.4593          -0.2511      0.6699   2662.5255
          (    2730.0655    118.3595     -0.9850 ) (    2740.9943    118.1328     -0.9856 )
    9     1    9414.0849     -4.4661      0.0949        9424.9299     -4.4639      0.3107
          2       3.1530   9413.2068     -1.6204           3.1752   9424.0823     -1.6430
          3       0.0323      0.2918   9619.8483           0.1482      0.2394   9630.9145
          (    9482.3800    206.9959      0.9847 ) (    9493.3089    207.1835      0.9851 )
   10     1    9414.0849     -4.4661      0.0949        9424.9299     -4.4639      0.3107
          2       3.1530   9413.2068     -1.6204           3.1752   9424.0823     -1.6430
          3       0.0323      0.2918   9619.8483           0.1482      0.2394   9630.9145
          (    9482.3800    206.9959      0.9847 ) (    9493.3089    207.1835      0.9851 )
```

The susceptibility's mean is -99.0. For a cell of 173.4 Å³ that is -0.948×10⁻⁶ by volume, so the sample's own field adds −(8π/3) × (-0.948) = 7.94 ppm. Atom 1's tensor without that term has the diagonal -77.74, 50.89, -5.68, whose mean is -10.84. With the term, and averaged over like atoms, O1 has -2.41 ppm. Like atoms differ by at most 0.88 ppm before they are averaged.

| Site | σ₁₁ | σ₂₂ | σ₃₃ | Isotropic |
| --- | --- | --- | --- | --- |
| O1 | -149.2 | 60.3 | 81.7 | -2.4 |
| Sb1 | 2659.5 | 2777.3 | 2777.3 | 2738.0 |
| Tl1 | 9421.5 | 9421.5 | 9627.9 | 9490.3 |

| Site | Atoms | Isotropic shielding (ppm) | Span (ppm) | Skew |
| --- | --- | --- | --- | --- |
| O1 | 6 | -2.6 ± 0.2 | 231.7 ± 0.8 | -0.81 |
| Sb1 | 2 | 2738.4 ± 0.4 | 118.3 ± 0.5 | -1.00 |
| Tl1 | 2 | 9490.1 ± 0.3 | 204.7 ± 1.6 | +1.00 |

### Ag, a competing phase

It has no shieldings, since it has next to no gap in r²SCAN.

### Shifts

Li's mean shielding in LiSbO3 is 88.9 ppm, so Li1 has a shift of 88.9 − (85.7) = +3.2 ppm. The others follow in the same way.

| Element | Reference | Its mean shielding (ppm) |
| --- | --- | --- |
| Li | LiSbO3 | 88.9 |
| O | Rb2Sb4O11 | 55.7 |
| Rb | Rb2Sb4O11 | 3233.2 |
| Sb | Rb2Sb4O11 | 2837.8 |
| Tl | TlSbO3 | 9490.1 |

| Phase | Site | Reference | Shift (ppm) |
| --- | --- | --- | --- |
| F1-1 | Li1 | LiSbO3 | +3.2 ± 0.2 |
| F1-1 | Li2 | LiSbO3 | +3.1 ± 0.2 |
| F1-1 | O1 | Rb2Sb4O11 | +75.8 ± 14.8 |
| F1-1 | O2 | Rb2Sb4O11 | +87.0 ± 1.9 |
| F1-1 | O3 | Rb2Sb4O11 | +11.5 ± 7.2 |
| F1-1 | O4 | Rb2Sb4O11 | +10.6 ± 0.4 |
| F1-1 | O5 | Rb2Sb4O11 | +23.9 ± 3.3 |
| F1-1 | O6 | Rb2Sb4O11 | +22.6 ± 3.3 |
| F1-1 | O7 | Rb2Sb4O11 | +39.6 ± 10.8 |
| F1-1 | O8 | Rb2Sb4O11 | +48.8 ± 16.8 |
| F1-1 | O9 | Rb2Sb4O11 | +45.6 ± 10.3 |
| F1-1 | O10 | Rb2Sb4O11 | +77.0 ± 24.9 |
| F1-1 | O11 | Rb2Sb4O11 | +52.1 ± 6.3 |
| F1-1 | O12 | Rb2Sb4O11 | +22.4 ± 3.4 |
| F1-1 | O13 | Rb2Sb4O11 | +57.5 ± 8.7 |
| F1-1 | O14 | Rb2Sb4O11 | +25.3 ± 15.7 |
| F1-1 | O15 | Rb2Sb4O11 | +12.2 ± 5.2 |
| F1-1 | O16 | Rb2Sb4O11 | +43.6 ± 4.9 |
| F1-1 | O17 | Rb2Sb4O11 | +87.7 ± 12.0 |
| F1-1 | O18 | Rb2Sb4O11 | +45.1 ± 21.9 |
| F1-1 | O19 | Rb2Sb4O11 | +55.1 ± 2.9 |
| F1-1 | O20 | Rb2Sb4O11 | +66.5 ± 28.7 |
| F1-1 | O21 | Rb2Sb4O11 | +38.2 ± 23.2 |
| F1-1 | O22 | Rb2Sb4O11 | +16.4 ± 2.7 |
| F1-1 | O23 | Rb2Sb4O11 | +5.6 ± 2.9 |
| F1-1 | O24 | Rb2Sb4O11 | +3.5 ± 4.3 |
| F1-1 | O25 | Rb2Sb4O11 | +84.1 ± 25.5 |
| F1-1 | O26 | Rb2Sb4O11 | +28.5 ± 4.7 |
| F1-1 | O27 | Rb2Sb4O11 | +9.1 ± 3.4 |
| Rb2Sb4O11 | O1 | Rb2Sb4O11 | +33.9 ± 0.5 |
| Rb2Sb4O11 | O2 | Rb2Sb4O11 | -51.2 ± 1.4 |
| Rb2Sb4O11 | O3 | Rb2Sb4O11 | +28.2 ± 1.2 |
| Rb2Sb4O11 | O4 | Rb2Sb4O11 | +44.6 ± 2.6 |
| Rb2Sb4O11 | O5 | Rb2Sb4O11 | -95.8 ± 3.3 |
| Rb2Sb4O11 | O6 | Rb2Sb4O11 | -43.2 ± 0.7 |
| Rb2Sb4O11 | O7 | Rb2Sb4O11 | +53.9 ± 2.5 |
| Rb2Sb4O11 | O8 | Rb2Sb4O11 | +10.6 ± 0.4 |
| LiSbO3 | O1 | Rb2Sb4O11 | +7.3 ± 2.9 |
| LiSbO3 | O2 | Rb2Sb4O11 | -46.2 ± 2.9 |
| RbSbO3 | O1 | Rb2Sb4O11 | +35.9 ± 2.1 |
| TlSbO3 | O1 | Rb2Sb4O11 | +58.3 ± 2.6 |
| F1-1 | Rb1 | Rb2Sb4O11 | +102.9 ± <0.1 |
| F1-1 | Rb2 | Rb2Sb4O11 | +159.8 ± 6.2 |
| F1-1 | Rb3 | Rb2Sb4O11 | +106.2 ± 7.4 |
| Rb2Sb4O11 | Rb1 | Rb2Sb4O11 | +2.2 ± 0.5 |
| Rb2Sb4O11 | Rb2 | Rb2Sb4O11 | -2.2 ± 0.5 |
| RbSbO3 | Rb1 | Rb2Sb4O11 | +135.9 ± 1.4 |
| F1-1 | Sb1 | Rb2Sb4O11 | -2.9 ± 6.6 |
| F1-1 | Sb2 | Rb2Sb4O11 | +17.4 ± 8.6 |
| F1-1 | Sb3 | Rb2Sb4O11 | +33.1 ± 6.1 |
| F1-1 | Sb4 | Rb2Sb4O11 | +27.7 ± 7.8 |
| F1-1 | Sb5 | Rb2Sb4O11 | -11.7 ± 12.5 |
| F1-1 | Sb6 | Rb2Sb4O11 | +11.5 ± 5.2 |
| F1-1 | Sb7 | Rb2Sb4O11 | +33.6 ± 16.3 |
| F1-1 | Sb8 | Rb2Sb4O11 | +36.6 ± 0.6 |
| F1-1 | Sb9 | Rb2Sb4O11 | +7.0 ± 9.5 |
| Rb2Sb4O11 | Sb1 | Rb2Sb4O11 | -11.5 ± 0.9 |
| Rb2Sb4O11 | Sb2 | Rb2Sb4O11 | -4.1 ± 0.1 |
| Rb2Sb4O11 | Sb3 | Rb2Sb4O11 | +19.8 ± 0.7 |
| LiSbO3 | Sb1 | Rb2Sb4O11 | +47.4 ± 5.7 |
| RbSbO3 | Sb1 | Rb2Sb4O11 | +77.7 ± 2.8 |
| TlSbO3 | Sb1 | Rb2Sb4O11 | +99.4 ± 3.6 |
| F1-1 | Tl1 | TlSbO3 | -198.4 ± 2.5 |
| F1-1 | Tl2 | TlSbO3 | +143.0 ± 5.0 |

### Pictures

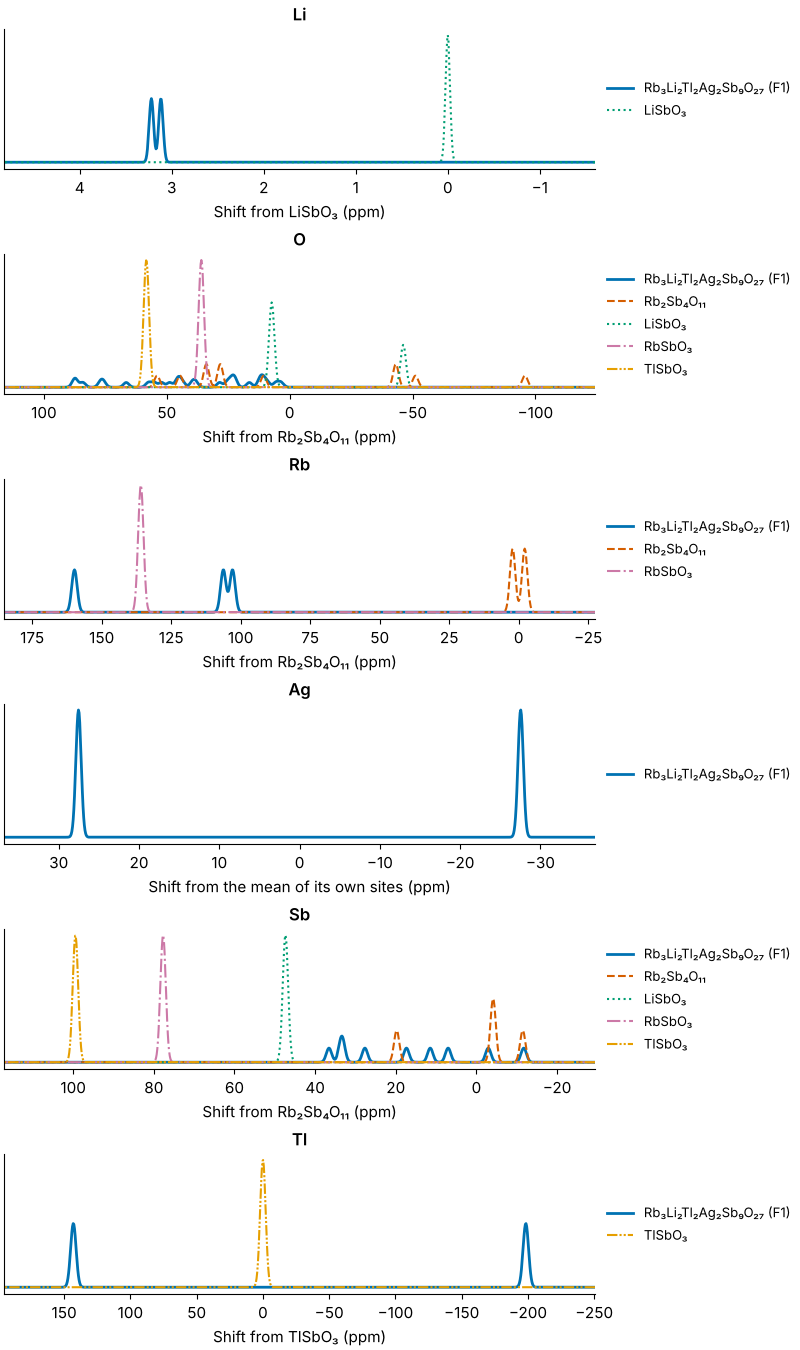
The isotropic NMR lines of Rb3Li2Tl2Ag2Sb9O27 (F1) and of its competing phases, as fast spinning would leave them, in r²SCAN-L. Areas follow the numbers of atoms. The widths are only for drawing, and quadrupolar shifts and broadening are left out.

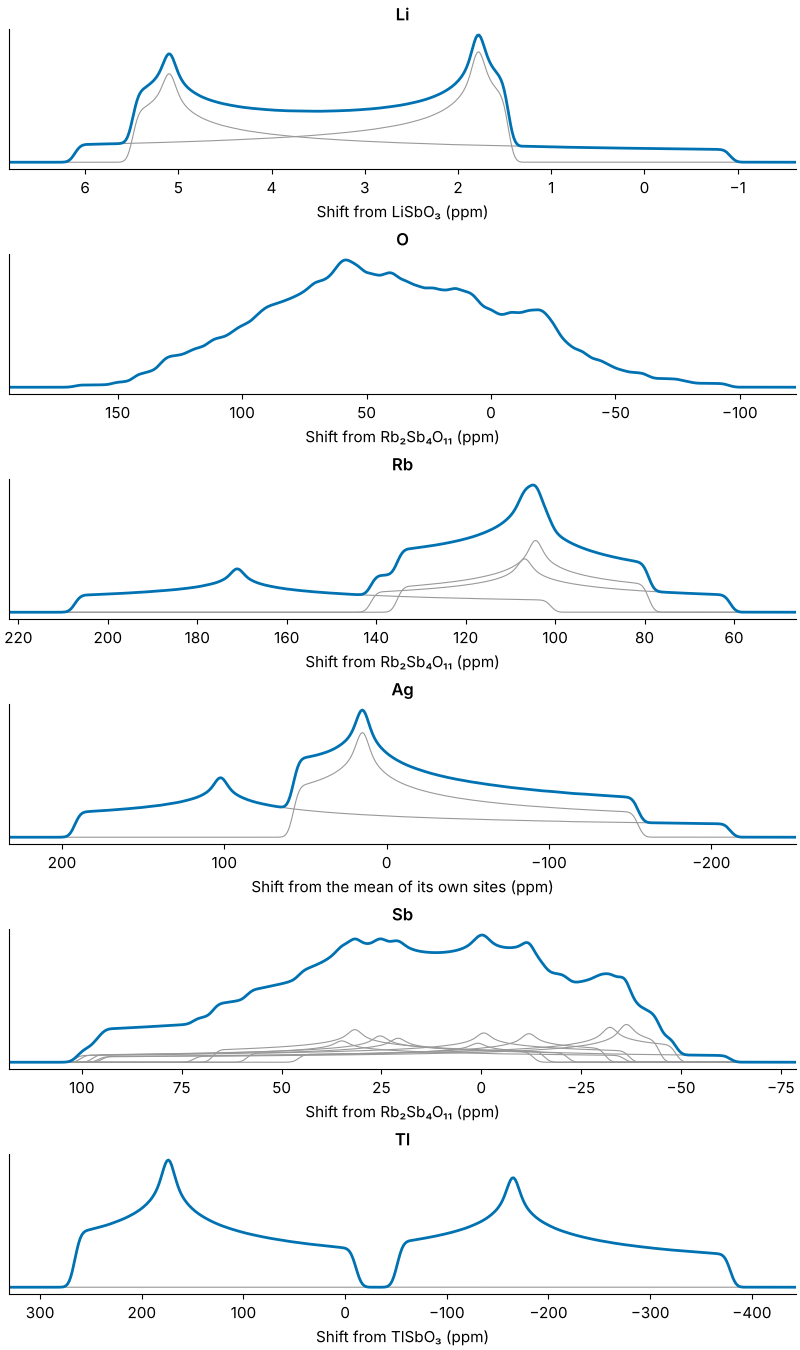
The lines of a powder of Rb3Li2Tl2Ag2Sb9O27 (F1-1) at rest, from the shieldings' anisotropy alone. Thick lines are the sums, and thin ones single sites. Quadrupolar and dipolar broadening are left out.

### Wall times

Each is the whole time from the start to the converged result. Like runs can differ several times over from one machine to another.

```
VASP, r²SCAN-L, NMR shieldings, Rb3Li2Tl2Ag2Sb9O27 (F1-1), 45 atoms, 600 eV, 8 k-points: 250.3 min on 60 virtual CPU cores (Intel(R) Xeon(R) Processor)
VASP, r²SCAN-L, NMR shieldings, Rb3Li2Tl2Ag2Sb9O27 (F1-1), 45 atoms, 600 eV, 4 k-points: 131.9 min on 16 virtual CPU cores (AMD EPYC)
VASP, r²SCAN-L, NMR shieldings, Rb2Sb4O11, 34 atoms, 600 eV, 18 k-points: 77.6 min on 16 virtual CPU cores (AMD EPYC)
VASP, r²SCAN-L, NMR shieldings, Rb2Sb4O11, 34 atoms, 600 eV, 12 k-points: 44.9 min on 16 virtual CPU cores (AMD EPYC)
VASP, r²SCAN-L, NMR shieldings, LiSbO3, 20 atoms, 600 eV, 196 k-points: 89.3 min on 16 virtual CPU cores (AMD EPYC)
VASP, r²SCAN-L, NMR shieldings, LiSbO3, 20 atoms, 600 eV, 75 k-points: 43.6 min on 16 virtual CPU cores (AMD EPYC)
VASP, r²SCAN-L, NMR shieldings, RbSbO3, 10 atoms, 600 eV, 150 k-points: 125.4 min on 16 virtual CPU cores (AMD EPYC)
VASP, r²SCAN-L, NMR shieldings, RbSbO3, 10 atoms, 600 eV, 48 k-points: 26.6 min on 16 virtual CPU cores (AMD EPYC)
VASP, r²SCAN-L, NMR shieldings, TlSbO3, 10 atoms, 600 eV, 150 k-points: 163.6 min on 16 virtual CPU cores (AMD EPYC)
VASP, r²SCAN-L, NMR shieldings, TlSbO3, 10 atoms, 600 eV, 48 k-points: 28.6 min on 16 virtual CPU cores (AMD EPYC)
```

## Core-level photoemission of Rb3Li2Tl2Ag2Sb9O27, polymorph F1

A core electron's binding energy is the cost of taking it out, and has two parts. The first is the depth of its level in the ground state, which follows the electrostatic potential at the atom. The second is the energy that the other electrons gain as they screen the hole. The second's change between crystals can outweigh the first's, so both are calculated. What the hole adds to the depth is E(hole) − E(ground) + the level in that supercell + the images' correction, or in a metal less the Fermi level in place of that correction. Softer PAW files move the zero of all levels, so a supercell's level differs from that in the crystal's own cell.

The depths come from the crystal's own cell, in r²SCAN at a cutoff of 500 eV, on the structure that r²SCAN+rVV10 relaxed. They are repeated in LAK, a meta-GGA of another design, for an error bar. A level includes exchange and correlation, and feels the potential over its own shell, so its shifts differ from shell to shell, and from those of the electrostatic potential at the core. The holes are made one at a time in supercells, in the same functional at 450 eV with the atoms held, and with softer PAW files for the atoms that only screen. They are made on sites that are picked to differ in depth and in neighbours, and each other site takes the screening of the one that is most like it in both.

Every energy with a hole holds a constant of that atom's PAW file, so the sums below aren't binding energies, and only their differences between crystals or sites have meaning. Each crystal's energies are counted from its own valence top, or from its Fermi level if it has no gap. A spectrometer counts from the Fermi level, whose place in a gap depends on the sample, so a measurement would shift all of one insulator's lines together, and their spacings are the safer test. Spin–orbit partners, multiplets and satellites aren't calculated.

Ordering of polymorph F1: F1-1, P1, 45 atoms, standing for orderings with 78% of the polymorph's weight at 300 K. Taken as metals: Ag.

For reference, Rb2Sb4O11, LiSbO3, TlSbO4, RbSbO3, TlSbO3 and Ag are relaxed in the same way and put through the same calculation. They made up the lowest mixture of competing phases at 0 K in the learned potential of the structure search. DFT may favour another mixture, so a sample that split could hold other phases, with other spectra.

### Rb3Li2Tl2Ag2Sb9O27, polymorph F1, ordering F1-1

Within 0.02 Å its space group is P1, and its cell of 45 atoms has these vectors in Å, which fix x, y and z: a₁ = (8.0427, -0.0003, -0.0045); a₂ = (2.3185, 7.8946, -0.0004); a₃ = (0.8855, 2.9856, 10.0961). Each atom's number in VASP's tables for this cell (a supercell has its own), its site and its fractional coordinates are:

(This output is printed above, under “Field gradients at the nuclei of Rb3Li2Tl2Ag2Sb9O27, polymorph F1”.)

(This table is printed above, under “NMR shieldings of Rb3Li2Tl2Ag2Sb9O27, polymorph F1”.)

The ground state in r²SCAN, on a 3×3×3 mesh, where the highest filled level is at 3.4424 and the lowest empty one at 5.0965 eV. Its core levels, by atom, are:

```
       N       E                     dE             d eps       ncg     rms          rms(c)
DAV:  21    -0.657742247639E+03   -0.78044E-05   -0.66334E-05  7624   0.742E-02
   1 F= -.65774225E+03 E0= -.65774225E+03  d E =-.556211E-42

the core state eigenenergies are
   1-  1s    -44.2421
   2-  1s    -44.0179
   3-  1s   -514.7565
   4-  1s   -514.4966
   5-  1s   -513.8456
   6-  1s   -514.6676
   7-  1s   -514.7188
   8-  1s   -514.1043
   9-  1s   -514.6464
  10-  1s   -514.8479
  11-  1s   -514.2870
  12-  1s   -514.6209
  13-  1s   -514.4871
  14-  1s   -514.0755
  15-  1s   -514.8433
  16-  1s   -514.6123
  17-  1s   -513.7277
  18-  1s   -514.7687
  19-  1s   -514.4024
  20-  1s   -514.0576
  21-  1s   -514.4251
  22-  1s   -514.7379
  23-  1s   -514.2183
  24-  1s   -514.7063
  25-  1s   -514.8351
  26-  1s   -514.1880
  27-  1s   -514.5810
  28-  1s   -514.6790
  29-  1s   -513.9380
  30-  1s -15103.9757  2s  -2026.0583  2p  -1799.7454  3s   -299.9515  3p   -226.0869
       3d   -103.5083
  31-  1s -15103.8515  2s  -2025.9366  2p  -1799.6233  3s   -299.8363  3p   -225.9719
       3d   -103.3933
  32-  1s -15104.0606  2s  -2026.1411  2p  -1799.8284  3s   -300.0315  3p   -226.1669
       3d   -103.5881
  33-  1s -25426.6107  2s  -3759.9900  2p  -3377.6617  3s   -692.7306  3p   -565.8983
       3d   -365.8342
  34-  1s -25426.2976  2s  -3759.6760  2p  -3377.3474  3s   -692.4228  3p   -565.5905
       3d   -365.5257
  35-  1s -30411.6790  2s  -4646.9726  2p  -4177.2941  3s   -915.9665  3p   -761.6550
       3d   -526.2907  4s   -149.1549  4p   -101.4074
  36-  1s -30411.7748  2s  -4647.0698  2p  -4177.3914  3s   -916.0611  3p   -761.7496
       3d   -526.3857  4s   -149.2447  4p   -101.4967
  37-  1s -30411.8441  2s  -4647.1390  2p  -4177.4607  3s   -916.1283  3p   -761.8168
       3d   -526.4531  4s   -149.3081  4p   -101.5596
  38-  1s -30411.8511  2s  -4647.1471  2p  -4177.4686  3s   -916.1397  3p   -761.8282
       3d   -526.4641  4s   -149.3253  4p   -101.5775
  39-  1s -30411.7322  2s  -4647.0261  2p  -4177.3476  3s   -916.0208  3p   -761.7093
       3d   -526.3449  4s   -149.2107  4p   -101.4633
  40-  1s -30411.7042  2s  -4646.9965  2p  -4177.3184  3s   -915.9851  3p   -761.6736
       3d   -526.3099  4s   -149.1637  4p   -101.4149
  41-  1s -30411.8216  2s  -4647.1154  2p  -4177.4374  3s   -916.1026  3p   -761.7912
       3d   -526.4276  4s   -149.2785  4p   -101.5295
  42-  1s -30411.8567  2s  -4647.1541  2p  -4177.4755  3s   -916.1481  3p   -761.8366
       3d   -526.4724  4s   -149.3364  4p   -101.5890
  43-  1s -30411.7776  2s  -4647.0733  2p  -4177.3946  3s   -916.0697  3p   -761.7582
       3d   -526.3937  4s   -149.2627  4p   -101.5157
  44-  1s -85805.8214  2s -15314.1360  2p -13178.0577  3s  -3669.1482  3p  -3052.7298
       3d  -2416.2189  4s   -824.3393  4p   -621.2162  4d   -382.9503  4f   -119.1812
       5p    -72.8372
  45-  1s -85806.1078  2s -15314.4208  2p -13178.3424  3s  -3669.4341  3p  -3053.0157
       3d  -2416.5046  4s   -824.6258  4p   -621.5027  4d   -383.2367  4f   -119.4677
       5p    -73.1228
```

The ground state in LAK, on a 3×3×3 mesh, where the highest filled level is at 3.5722 and the lowest empty one at 5.4497 eV. Its core levels, by atom, are:

```
       N       E                     dE             d eps       ncg     rms          rms(c)
DAV:  28     0.280176186162E+03   -0.30220E-05   -0.48128E-05  5528   0.531E-02
   1 F= 0.28017619E+03 E0= 0.28017619E+03  d E =-.182572E-42

the core state eigenenergies are
   1-  1s    -43.9866
   2-  1s    -43.7580
   3-  1s   -515.2177
   4-  1s   -514.9540
   5-  1s   -514.3202
   6-  1s   -515.1398
   7-  1s   -515.2088
   8-  1s   -514.5985
   9-  1s   -515.1529
  10-  1s   -515.3076
  11-  1s   -514.7631
  12-  1s   -515.1005
  13-  1s   -514.9926
  14-  1s   -514.5579
  15-  1s   -515.3283
  16-  1s   -515.1235
  17-  1s   -514.1953
  18-  1s   -515.2292
  19-  1s   -514.8410
  20-  1s   -514.5057
  21-  1s   -514.9282
  22-  1s   -515.2103
  23-  1s   -514.6958
  24-  1s   -515.2180
  25-  1s   -515.3151
  26-  1s   -514.6654
  27-  1s   -515.0439
  28-  1s   -515.1950
  29-  1s   -514.4025
  30-  1s -15119.7406  2s  -2034.2010  2p  -1808.7730  3s   -303.6794  3p   -229.5756
       3d   -106.4374
  31-  1s -15119.6134  2s  -2034.0792  2p  -1808.6503  3s   -303.5688  3p   -229.4653
       3d   -106.3273
  32-  1s -15119.8713  2s  -2034.3285  2p  -1808.9008  3s   -303.8020  3p   -229.6980
       3d   -106.5595
  33-  1s -25447.7688  2s  -3771.5306  2p  -3390.2546  3s   -697.2877  3p   -570.4693
       3d   -370.6593
  34-  1s -25447.5166  2s  -3771.2734  2p  -3389.9990  3s   -697.0086  3p   -570.1901
       3d   -370.3819
  35-  1s -30434.3950  2s  -4659.4694  2p  -4190.9185  3s   -920.7616  3p   -766.5725
       3d   -531.7510  4s   -151.3302  4p   -103.4640
  36-  1s -30434.4973  2s  -4659.5726  2p  -4191.0220  3s   -920.8608  3p   -766.6717
       3d   -531.8507  4s   -151.4219  4p   -103.5552
  37-  1s -30434.5733  2s  -4659.6482  2p  -4191.0979  3s   -920.9335  3p   -766.7444
       3d   -531.9237  4s   -151.4889  4p   -103.6218
  38-  1s -30434.5750  2s  -4659.6519  2p  -4191.1011  3s   -920.9430  3p   -766.7539
       3d   -531.9327  4s   -151.5091  4p   -103.6429
  39-  1s -30434.4493  2s  -4659.5242  2p  -4190.9733  3s   -920.8178  3p   -766.6287
       3d   -531.8071  4s   -151.3890  4p   -103.5230
  40-  1s -30434.4204  2s  -4659.4929  2p  -4190.9426  3s   -920.7788  3p   -766.5897
       3d   -531.7689  4s   -151.3355  4p   -103.4681
  41-  1s -30434.5535  2s  -4659.6274  2p  -4191.0773  3s   -920.9105  3p   -766.7215
       3d   -531.9009  4s   -151.4618  4p   -103.5941
  42-  1s -30434.5869  2s  -4659.6645  2p  -4191.1138  3s   -920.9548  3p   -766.7657
       3d   -531.9445  4s   -151.5197  4p   -103.6537
  43-  1s -30434.4946  2s  -4659.5715  2p  -4191.0204  3s   -920.8673  3p   -766.6782
       3d   -531.8565  4s   -151.4426  4p   -103.5772
  44-  1s -85840.5638  2s -15336.2653  2p -13202.5166  3s  -3679.1002  3p  -3063.2908
       3d  -2428.1098  4s   -829.0199  4p   -625.8361  4d   -387.6420  4f   -123.3181
       5p    -74.1783
  45-  1s -85840.8464  2s -15336.5478  2p -13202.7989  3s  -3679.3843  3p  -3063.5750
       3d  -2428.3937  4s   -829.3060  4p   -626.1222  4d   -387.9281  4f   -123.6046
       5p    -74.4756
```

A level's depth is the highest filled level less its own energy:

| Site | Shell | Depth in r²SCAN (eV) | Depth in LAK (eV) |
| --- | --- | --- | --- |
| Li1 | 1s | 47.684 | 47.559 |
| Li2 | 1s | 47.460 | 47.330 |
| O1 | 1s | 518.199 | 518.790 |
| O2 | 1s | 517.939 | 518.526 |
| O3 | 1s | 517.288 | 517.892 |
| O4 | 1s | 518.110 | 518.712 |
| O5 | 1s | 518.161 | 518.781 |
| O6 | 1s | 517.547 | 518.171 |
| O7 | 1s | 518.089 | 518.725 |
| O8 | 1s | 518.290 | 518.880 |
| O9 | 1s | 517.729 | 518.335 |
| O10 | 1s | 518.063 | 518.673 |
| O11 | 1s | 517.930 | 518.565 |
| O12 | 1s | 517.518 | 518.130 |
| O13 | 1s | 518.286 | 518.900 |
| O14 | 1s | 518.055 | 518.696 |
| O15 | 1s | 517.170 | 517.767 |
| O16 | 1s | 518.211 | 518.801 |
| O17 | 1s | 517.845 | 518.413 |
| O18 | 1s | 517.500 | 518.078 |
| O19 | 1s | 517.868 | 518.500 |
| O20 | 1s | 518.180 | 518.782 |
| O21 | 1s | 517.661 | 518.268 |
| O22 | 1s | 518.149 | 518.790 |
| O23 | 1s | 518.278 | 518.887 |
| O24 | 1s | 517.630 | 518.238 |
| O25 | 1s | 518.023 | 518.616 |
| O26 | 1s | 518.121 | 518.767 |
| O27 | 1s | 517.380 | 517.975 |
| Rb1 | 3d | 106.951 | 110.010 |
| Rb2 | 3d | 106.836 | 109.899 |
| Rb3 | 3d | 107.031 | 110.132 |
| Ag1 | 3d | 369.277 | 374.231 |
| Ag2 | 3d | 368.968 | 373.954 |
| Sb1 | 3d | 529.733 | 535.323 |
| Sb2 | 3d | 529.828 | 535.423 |
| Sb3 | 3d | 529.895 | 535.496 |
| Sb4 | 3d | 529.907 | 535.505 |
| Sb5 | 3d | 529.787 | 535.379 |
| Sb6 | 3d | 529.752 | 535.341 |
| Sb7 | 3d | 529.870 | 535.473 |
| Sb8 | 3d | 529.915 | 535.517 |
| Sb9 | 3d | 529.836 | 535.429 |
| Tl1 | 4f | 122.624 | 126.890 |
| Tl2 | 4f | 122.910 | 127.177 |

Its holes are made in a supercell of 90 atoms, in which a hole's images lie at least 9.8 Å away. The electron leaves the cell, whose charge a uniform background cancels.

The charge's images are screened by the electrons' permittivity, which r²SCAN gives, for independent particles and at zero frequency, as:

```
  frequency dependent      REAL DIELECTRIC FUNCTION (independent particle, no local field effects) density-density
     E(ev)        X           Y           Z
  ------------------------------------------------
    0.000000    4.009486    4.022950    4.063812
```

Only the diagonal is shown and used.

With it, Ewald's sum for a point charge in this supercell gives 0.463 eV, which the images have taken off the hole's energy and is added back.

A hole in Li1's 1s shell, on a 3×2×2 mesh. The settings with the hole are below, and then the last cycles without it and with it.

```
ENCUT = 450
LREAL = Auto
NBANDS = 272
ISMEAR = 0
SIGMA = 0.03
METAGGA = R2SCAN
ICORELEVEL = 2
CLNT = 1
CLN = 1
CLL = 0
CLZ = 1
NELECT = 516.0

       N       E                     dE             d eps       ncg     rms          rms(c)
DAV:   7    -0.131229425128E+04   -0.10820E-03   -0.12759E-03  4624   0.878E-02    0.576E-02
DAV:   8    -0.131229419983E+04    0.51446E-04   -0.13049E-04  2544   0.405E-02
   1 F= -.13122942E+04 E0= -.13122942E+04  d E =-.565645E-13
the core state eigenenergies are
   1-  1s    -44.3218

       N       E                     dE             d eps       ncg     rms          rms(c)
DAV:  19    -0.130850860391E+04    0.26580E-03   -0.21949E-03  4024   0.811E-02    0.144E-02
DAV:  20    -0.130850863190E+04   -0.27998E-04   -0.11996E-04  2808   0.256E-02
   1 F= -.13085086E+04 E0= -.13085086E+04  d E =-.165140E-11
```

VASP's list of core levels for the supercell without the hole has it at -44.3218 eV. So the hole adds (-1308.509) − (-1312.294) + (-44.322) + 0.463 = -40.073 eV to the level's depth.

A hole in Li2's 1s shell, on a 3×2×2 mesh. The settings with the hole are below, and then the last cycles without it and with it.

```
ENCUT = 450
LREAL = Auto
NBANDS = 272
ISMEAR = 0
SIGMA = 0.03
METAGGA = R2SCAN
ICORELEVEL = 2
CLNT = 1
CLN = 1
CLL = 0
CLZ = 1
NELECT = 516.0

       N       E                     dE             d eps       ncg     rms          rms(c)
DAV:   7    -0.131229192970E+04   -0.10375E-03   -0.12950E-03  4624   0.884E-02    0.573E-02
DAV:   8    -0.131229187933E+04    0.50371E-04   -0.13334E-04  2560   0.405E-02
   1 F= -.13122919E+04 E0= -.13122919E+04  d E =-.507272E-12
the core state eigenenergies are
   1-  1s    -44.0990

       N       E                     dE             d eps       ncg     rms          rms(c)
DAV:  16    -0.130877876728E+04    0.56197E-03   -0.33879E-03  4480   0.115E-01    0.559E-02
DAV:  17    -0.130877877259E+04   -0.53081E-05   -0.31641E-04  3176   0.441E-02
   1 F= -.13087788E+04 E0= -.13087788E+04  d E =-.654150E-14
```

VASP's list of core levels for the supercell without the hole has it at -44.0990 eV. So the hole adds (-1308.779) − (-1312.292) + (-44.099) + 0.463 = -40.123 eV to the level's depth.

A hole in O6's 1s shell, on a 3×2×2 mesh. The settings with the hole are below, and then the last cycles without it and with it.

```
ENCUT = 450
LREAL = Auto
NBANDS = 272
ISMEAR = 0
SIGMA = 0.03
METAGGA = R2SCAN
ICORELEVEL = 2
CLNT = 2
CLN = 1
CLL = 0
CLZ = 1
NELECT = 516.0

       N       E                     dE             d eps       ncg     rms          rms(c)
DAV:   7    -0.131230682515E+04   -0.12507E-03   -0.14070E-03  5256   0.983E-02    0.604E-02
DAV:   8    -0.131230675584E+04    0.69310E-04   -0.19694E-04  2712   0.516E-02
   1 F= -.13123068E+04 E0= -.13123068E+04  d E =-.364651E-11
the core state eigenenergies are
   5-  1s   -514.2742

       N       E                     dE             d eps       ncg     rms          rms(c)
DAV:  14    -0.144330739316E+04   -0.31895E-04   -0.44400E-03  5232   0.208E-01    0.950E-02
DAV:  15    -0.144330734357E+04    0.49592E-04   -0.76955E-04  4288   0.981E-02
   1 F= -.14433073E+04 E0= -.14433073E+04  d E =-.124946E-14
```

VASP's list of core levels for the supercell without the hole has it at -514.2742 eV. So the hole adds (-1443.307) − (-1312.307) + (-514.274) + 0.463 = -644.812 eV to the level's depth.

A hole in O8's 1s shell, on a 3×2×2 mesh. The settings with the hole are below, and then the last cycles without it and with it.

```
ENCUT = 450
LREAL = Auto
NBANDS = 272
ISMEAR = 0
SIGMA = 0.03
METAGGA = R2SCAN
ICORELEVEL = 2
CLNT = 2
CLN = 1
CLL = 0
CLZ = 1
NELECT = 516.0

       N       E                     dE             d eps       ncg     rms          rms(c)
DAV:   7    -0.131231680839E+04   -0.12769E-03   -0.14621E-03  5176   0.979E-02    0.618E-02
DAV:   8    -0.131231673739E+04    0.71000E-04   -0.18216E-04  2640   0.492E-02
   1 F= -.13123167E+04 E0= -.13123167E+04  d E =-.130663E-13
the core state eigenenergies are
   5-  1s   -515.0212

       N       E                     dE             d eps       ncg     rms          rms(c)
DAV:  16    -0.144304016370E+04    0.72378E-04   -0.13131E-03  5496   0.117E-01    0.515E-02
DAV:  17    -0.144304016007E+04    0.36398E-05   -0.26501E-04  2968   0.463E-02
   1 F= -.14430402E+04 E0= -.14430402E+04  d E =-.144705E-14
```

VASP's list of core levels for the supercell without the hole has it at -515.0212 eV. So the hole adds (-1443.040) − (-1312.317) + (-515.021) + 0.463 = -645.281 eV to the level's depth.

A hole in O9's 1s shell, on a 3×2×2 mesh. The settings with the hole are below, and then the last cycles without it and with it.

```
ENCUT = 450
LREAL = Auto
NBANDS = 272
ISMEAR = 0
SIGMA = 0.03
METAGGA = R2SCAN
ICORELEVEL = 2
CLNT = 2
CLN = 1
CLL = 0
CLZ = 1
NELECT = 516.0

       N       E                     dE             d eps       ncg     rms          rms(c)
DAV:   7    -0.131230717384E+04   -0.12673E-03   -0.15011E-03  5176   0.994E-02    0.624E-02
DAV:   8    -0.131230710381E+04    0.70029E-04   -0.21259E-04  2800   0.523E-02
   1 F= -.13123071E+04 E0= -.13123071E+04  d E =-.258268E-12
the core state eigenenergies are
   5-  1s   -514.4504

       N       E                     dE             d eps       ncg     rms          rms(c)
DAV:  15    -0.144321004435E+04    0.33407E-03   -0.31085E-03  6320   0.252E-01    0.558E-02
DAV:  16    -0.144321006454E+04   -0.20190E-04   -0.65188E-04  3544   0.560E-02
   1 F= -.14432101E+04 E0= -.14432101E+04  d E =-.981644E-19
```

VASP's list of core levels for the supercell without the hole has it at -514.4504 eV. So the hole adds (-1443.210) − (-1312.307) + (-514.450) + 0.463 = -644.890 eV to the level's depth.

A hole in O15's 1s shell, on a 3×2×2 mesh. The settings with the hole are below, and then the last cycles without it and with it.

```
ENCUT = 450
LREAL = Auto
NBANDS = 272
ISMEAR = 0
SIGMA = 0.03
METAGGA = R2SCAN
ICORELEVEL = 2
CLNT = 2
CLN = 1
CLL = 0
CLZ = 1
NELECT = 516.0

       N       E                     dE             d eps       ncg     rms          rms(c)
DAV:   7    -0.131230750705E+04   -0.12725E-03   -0.13472E-03  5224   0.957E-02    0.605E-02
DAV:   8    -0.131230744154E+04    0.65509E-04   -0.17654E-04  2608   0.519E-02
   1 F= -.13123074E+04 E0= -.13123074E+04  d E =-.628829E-23
the core state eigenenergies are
   5-  1s   -513.8873

       N       E                     dE             d eps       ncg     rms          rms(c)
DAV:  15    -0.144366525762E+04    0.57097E-04   -0.14023E-03  5280   0.151E-01    0.518E-02
DAV:  16    -0.144366522855E+04    0.29068E-04   -0.26669E-04  3048   0.645E-02
   1 F= -.14436652E+04 E0= -.14436652E+04  d E =-.152564E-17
```

VASP's list of core levels for the supercell without the hole has it at -513.8873 eV. So the hole adds (-1443.665) − (-1312.307) + (-513.887) + 0.463 = -644.782 eV to the level's depth.

A hole in O18's 1s shell, on a 3×2×2 mesh. The settings with the hole are below, and then the last cycles without it and with it.

```
ENCUT = 450
LREAL = Auto
NBANDS = 272
ISMEAR = 0
SIGMA = 0.03
METAGGA = R2SCAN
ICORELEVEL = 2
CLNT = 2
CLN = 1
CLL = 0
CLZ = 1
NELECT = 516.0

       N       E                     dE             d eps       ncg     rms          rms(c)
DAV:   7    -0.131230829793E+04   -0.13169E-03   -0.14752E-03  5408   0.101E-01    0.627E-02
DAV:   8    -0.131230822399E+04    0.73944E-04   -0.19594E-04  2672   0.535E-02
   1 F= -.13123082E+04 E0= -.13123082E+04  d E =-.378293E-15
the core state eigenenergies are
   5-  1s   -514.2129

       N       E                     dE             d eps       ncg     rms          rms(c)
DAV:  14    -0.144356535308E+04    0.35597E-04   -0.53646E-03  5216   0.206E-01    0.847E-02
DAV:  15    -0.144356526953E+04    0.83549E-04   -0.70321E-04  4608   0.825E-02
   1 F= -.14435653E+04 E0= -.14435653E+04  d E =-.359801E-21
```

VASP's list of core levels for the supercell without the hole has it at -514.2129 eV. So the hole adds (-1443.565) − (-1312.308) + (-514.213) + 0.463 = -645.007 eV to the level's depth.

A hole in O19's 1s shell, on a 3×2×2 mesh. The settings with the hole are below, and then the last cycles without it and with it.

```
ENCUT = 450
LREAL = Auto
NBANDS = 272
ISMEAR = 0
SIGMA = 0.03
METAGGA = R2SCAN
ICORELEVEL = 2
CLNT = 2
CLN = 1
CLL = 0
CLZ = 1
NELECT = 516.0

       N       E                     dE             d eps       ncg     rms          rms(c)
DAV:   7    -0.131232055007E+04   -0.14086E-03   -0.15549E-03  5008   0.101E-01    0.635E-02
DAV:   8    -0.131232047673E+04    0.73347E-04   -0.21270E-04  2752   0.521E-02
   1 F= -.13123205E+04 E0= -.13123205E+04  d E =-.422542E-14
the core state eigenenergies are
   5-  1s   -514.5871

       N       E                     dE             d eps       ncg     rms          rms(c)
DAV:  16    -0.144321131632E+04    0.11348E-03   -0.63903E-04  4480   0.803E-02    0.368E-02
DAV:  17    -0.144321132158E+04   -0.52639E-05   -0.17826E-04  2752   0.523E-02
   1 F= -.14432113E+04 E0= -.14432113E+04  d E =-.917308E-24
```

VASP's list of core levels for the supercell without the hole has it at -514.5871 eV. So the hole adds (-1443.211) − (-1312.320) + (-514.587) + 0.463 = -645.015 eV to the level's depth.

A hole in O22's 1s shell, on a 3×2×2 mesh. The settings with the hole are below, and then the last cycles without it and with it.

```
ENCUT = 450
LREAL = Auto
NBANDS = 272
ISMEAR = 0
SIGMA = 0.03
METAGGA = R2SCAN
ICORELEVEL = 2
CLNT = 2
CLN = 1
CLL = 0
CLZ = 1
NELECT = 516.0

       N       E                     dE             d eps       ncg     rms          rms(c)
DAV:   7    -0.131231979786E+04   -0.12224E-03   -0.14438E-03  4752   0.961E-02    0.604E-02
DAV:   8    -0.131231973411E+04    0.63751E-04   -0.19561E-04  2656   0.515E-02
   1 F= -.13123197E+04 E0= -.13123197E+04  d E =-.472303E-21
the core state eigenenergies are
   5-  1s   -514.8837

       N       E                     dE             d eps       ncg     rms          rms(c)
DAV:  15    -0.144296327846E+04    0.13058E-04   -0.15576E-03  5016   0.139E-01    0.645E-02
DAV:  16    -0.144296332855E+04   -0.50088E-04   -0.79700E-04  4536   0.103E-01
   1 F= -.14429633E+04 E0= -.14429633E+04  d E =-.280738E-13
```

VASP's list of core levels for the supercell without the hole has it at -514.8837 eV. So the hole adds (-1442.963) − (-1312.320) + (-514.884) + 0.463 = -645.064 eV to the level's depth.

A hole in O25's 1s shell, on a 3×2×2 mesh. The settings with the hole are below, and then the last cycles without it and with it.

```
ENCUT = 450
LREAL = Auto
NBANDS = 272
ISMEAR = 0
SIGMA = 0.03
METAGGA = R2SCAN
ICORELEVEL = 2
CLNT = 2
CLN = 1
CLL = 0
CLZ = 1
NELECT = 516.0

       N       E                     dE             d eps       ncg     rms          rms(c)
DAV:   7    -0.131231918014E+04   -0.12524E-03   -0.14009E-03  5080   0.957E-02    0.613E-02
DAV:   8    -0.131231911201E+04    0.68126E-04   -0.17222E-04  2608   0.485E-02
   1 F= -.13123191E+04 E0= -.13123191E+04  d E =-.329358E-13
the core state eigenenergies are
   5-  1s   -514.7418

       N       E                     dE             d eps       ncg     rms          rms(c)
DAV:  15    -0.144319380938E+04    0.89050E-04   -0.16051E-03  5088   0.120E-01    0.762E-02
DAV:  16    -0.144319375214E+04    0.57236E-04   -0.38473E-04  3488   0.677E-02
   1 F= -.14431938E+04 E0= -.14431938E+04  d E =-.215429E-16
```

VASP's list of core levels for the supercell without the hole has it at -514.7418 eV. So the hole adds (-1443.194) − (-1312.319) + (-514.742) + 0.463 = -645.153 eV to the level's depth.

A hole in Rb1's 3d shell, on a 3×2×2 mesh. The settings with the hole are below, and then the last cycles without it and with it.

```
ENCUT = 450
LREAL = Auto
NBANDS = 273
ISMEAR = 0
SIGMA = 0.03
NELECT = 518.0
METAGGA = R2SCAN
ICORELEVEL = 2
CLNT = 3
CLN = 3
CLL = 2
CLZ = 1

       N       E                     dE             d eps       ncg     rms          rms(c)
DAV:  11    -0.131465139656E+04    0.68747E-03   -0.47913E-03  4920   0.191E-01    0.314E-01
DAV:  12    -0.131465132391E+04    0.72649E-04   -0.87376E-04  4424   0.760E-02
   1 F= -.13146513E+04 E0= -.13146513E+04  d E =-.852272E-11
the core state eigenenergies are
  59-  1s -15103.9060  2s  -2025.9865  2p  -1799.6739  3s   -299.8761  3p   -226.0115
       3d   -103.4327

       N       E                     dE             d eps       ncg     rms          rms(c)
DAV:  21    -0.142159752211E+04    0.15864E-03   -0.76059E-04  4688   0.582E-02    0.208E-01
DAV:  22    -0.142159750207E+04    0.20037E-04   -0.59826E-05  2456   0.195E-02
   1 F= -.14215975E+04 E0= -.14215975E+04  d E =-.345430E-15
```

VASP's list of core levels for the supercell without the hole has it at -103.4327 eV. So the hole adds (-1421.598) − (-1314.651) + (-103.433) + 0.463 = -209.916 eV to the level's depth.

A hole in Rb2's 3d shell, on a 3×2×2 mesh. The settings with the hole are below, and then the last cycles without it and with it.

```
ENCUT = 450
LREAL = Auto
NBANDS = 273
ISMEAR = 0
SIGMA = 0.03
NELECT = 518.0
METAGGA = R2SCAN
ICORELEVEL = 2
CLNT = 3
CLN = 3
CLL = 2
CLZ = 1

       N       E                     dE             d eps       ncg     rms          rms(c)
DAV:  11    -0.131466911170E+04    0.28337E-03   -0.39684E-03  4760   0.170E-01    0.575E-01
DAV:  12    -0.131466907789E+04    0.33808E-04   -0.82293E-04  4672   0.828E-02
   1 F= -.13146691E+04 E0= -.13146691E+04  d E =-.212780E-12
the core state eigenenergies are
  59-  1s -15103.7942  2s  -2025.8767  2p  -1799.5637  3s   -299.7718  3p   -225.9073
       3d   -103.3285

       N       E                     dE             d eps       ncg     rms          rms(c)
DAV:  22    -0.142175803754E+04    0.49615E-03   -0.29209E-03  5440   0.119E-01    0.149E-01
DAV:  23    -0.142175798438E+04    0.53159E-04   -0.20111E-04  2480   0.404E-02
   1 F= -.14217580E+04 E0= -.14217580E+04  d E =-.229532E-14
```

VASP's list of core levels for the supercell without the hole has it at -103.3285 eV. So the hole adds (-1421.758) − (-1314.669) + (-103.329) + 0.463 = -209.954 eV to the level's depth.

A hole in Rb3's 3d shell, on a 3×2×2 mesh. The settings with the hole are below, and then the last cycles without it and with it.

```
ENCUT = 450
LREAL = Auto
NBANDS = 273
ISMEAR = 0
SIGMA = 0.03
NELECT = 518.0
METAGGA = R2SCAN
ICORELEVEL = 2
CLNT = 3
CLN = 3
CLL = 2
CLZ = 1

       N       E                     dE             d eps       ncg     rms          rms(c)
DAV:  11    -0.131464823141E+04    0.68447E-03   -0.46782E-03  4800   0.187E-01    0.273E-01
DAV:  12    -0.131464820885E+04    0.22564E-04   -0.77643E-04  4176   0.711E-02
   1 F= -.13146482E+04 E0= -.13146482E+04  d E =-.137010E-24
the core state eigenenergies are
  59-  1s -15104.0011  2s  -2026.0797  2p  -1799.7673  3s   -299.9669  3p   -226.1022
       3d   -103.5233

       N       E                     dE             d eps       ncg     rms          rms(c)
DAV:  30    -0.142155765127E+04    0.15393E-03   -0.41737E-04  3984   0.497E-02    0.166E-01
DAV:  31    -0.142155759719E+04    0.54080E-04   -0.66143E-05  2560   0.214E-02
   1 F= -.14215576E+04 E0= -.14215576E+04  d E =-.105883E-22
```

VASP's list of core levels for the supercell without the hole has it at -103.5233 eV. So the hole adds (-1421.558) − (-1314.648) + (-103.523) + 0.463 = -209.969 eV to the level's depth.

A hole in Ag1's 3d shell, on a 3×2×2 mesh. The settings with the hole are below, and then the last cycles without it and with it.

```
ENCUT = 450
LREAL = Auto
NBANDS = 276
ISMEAR = 0
SIGMA = 0.03
NELECT = 524.0
METAGGA = R2SCAN
ICORELEVEL = 2
CLNT = 4
CLN = 3
CLL = 2
CLZ = 1

       N       E                     dE             d eps       ncg     rms          rms(c)
DAV:   9    -0.131021849719E+04    0.61798E-05   -0.90261E-04  5056   0.925E-02    0.240E-02
DAV:  10    -0.131021849192E+04    0.52724E-05   -0.66391E-05  2496   0.304E-02
   1 F= -.13102185E+04 E0= -.13102185E+04  d E =-.986236E-65
the core state eigenenergies are
  65-  1s -25426.5326  2s  -3759.9437  2p  -3377.6106  3s   -692.7416  3p   -565.9092
       3d   -365.8407

       N       E                     dE             d eps       ncg     rms          rms(c)
DAV:  13    -0.173822623152E+04    0.23417E-03   -0.78881E-04  5112   0.131E-01    0.594E-02
DAV:  14    -0.173822623432E+04   -0.27956E-05   -0.56497E-04  4576   0.646E-02
   1 F= -.17382262E+04 E0= -.17382262E+04  d E =-.216778E-21
```

VASP's list of core levels for the supercell without the hole has it at -365.8407 eV. So the hole adds (-1738.226) − (-1310.218) + (-365.841) + 0.463 = -793.385 eV to the level's depth.

A hole in Ag2's 3d shell, on a 3×2×2 mesh. The settings with the hole are below, and then the last cycles without it and with it.

```
ENCUT = 450
LREAL = Auto
NBANDS = 276
ISMEAR = 0
SIGMA = 0.03
NELECT = 524.0
METAGGA = R2SCAN
ICORELEVEL = 2
CLNT = 4
CLN = 3
CLL = 2
CLZ = 1

       N       E                     dE             d eps       ncg     rms          rms(c)
DAV:   7    -0.131021514245E+04   -0.16805E-03   -0.20819E-03  4712   0.117E-01    0.845E-02
DAV:   8    -0.131021506385E+04    0.78601E-04   -0.16669E-04  2640   0.721E-02
   1 F= -.13102151E+04 E0= -.13102151E+04  d E =-.179203E-68
the core state eigenenergies are
  65-  1s -25426.2108  2s  -3759.6215  2p  -3377.2881  3s   -692.4243  3p   -565.5919
       3d   -365.5228

       N       E                     dE             d eps       ncg     rms          rms(c)
DAV:  13    -0.173840570759E+04    0.24283E-03   -0.11337E-03  5696   0.140E-01    0.489E-02
DAV:  14    -0.173840572463E+04   -0.17037E-04   -0.43164E-04  3944   0.521E-02
   1 F= -.17384057E+04 E0= -.17384057E+04  d E =-.537350E-14
```

VASP's list of core levels for the supercell without the hole has it at -365.5228 eV. So the hole adds (-1738.406) − (-1310.215) + (-365.523) + 0.463 = -793.250 eV to the level's depth.

A hole in Sb1's 3d shell, on a 3×2×2 mesh. The settings with the hole are below, and then the last cycles without it and with it.

```
ENCUT = 450
LREAL = Auto
NBANDS = 277
ISMEAR = 0
SIGMA = 0.03
NELECT = 526.0
METAGGA = R2SCAN
ICORELEVEL = 2
CLNT = 5
CLN = 3
CLL = 2
CLZ = 1

       N       E                     dE             d eps       ncg     rms          rms(c)
DAV:   7    -0.131221051200E+04   -0.16571E-03   -0.12674E-03  4790   0.872E-02    0.709E-02
DAV:   8    -0.131221044132E+04    0.70679E-04   -0.89631E-05  2680   0.624E-02
   1 F= -.13122104E+04 E0= -.13122104E+04  d E =-.156351E-25
the core state eigenenergies are
  69-  1s -30411.7847  2s  -4647.0794  2p  -4177.4007  3s   -916.0755  3p   -761.7640
       3d   -526.3995  4s   -149.2674  4p   -101.5201

       N       E                     dE             d eps       ncg     rms          rms(c)
DAV:  27    -0.159275849725E+04    0.11770E-03   -0.16953E-03  5930   0.122E-01    0.350E-02
DAV:  28    -0.159275850720E+04   -0.99512E-05   -0.13106E-04  2468   0.399E-02
   1 F= -.15927585E+04 E0= -.15927585E+04  d E =-.101418E-17
```

VASP's list of core levels for the supercell without the hole has it at -526.3995 eV. So the hole adds (-1592.759) − (-1312.210) + (-526.399) + 0.463 = -806.484 eV to the level's depth.

A hole in Sb8's 3d shell, on a 3×2×2 mesh. The settings with the hole are below, and then the last cycles without it and with it.

```
ENCUT = 450
LREAL = Auto
NBANDS = 277
ISMEAR = 0
SIGMA = 0.03
NELECT = 526.0
METAGGA = R2SCAN
ICORELEVEL = 2
CLNT = 5
CLN = 3
CLL = 2
CLZ = 1

       N       E                     dE             d eps       ncg     rms          rms(c)
DAV:   9    -0.131220400269E+04   -0.27399E-04   -0.94125E-04  5252   0.124E-01    0.337E-02
DAV:  10    -0.131220399154E+04    0.11153E-04   -0.57213E-05  2546   0.385E-02
   1 F= -.13122040E+04 E0= -.13122040E+04  d E =-.893976E-19
the core state eigenenergies are
  69-  1s -30411.9631  2s  -4647.2617  2p  -4177.5829  3s   -916.2581  3p   -761.9466
       3d   -526.5822  4s   -149.4502  4p   -101.7033

       N       E                     dE             d eps       ncg     rms          rms(c)
DAV:  14    -0.159254321924E+04   -0.53746E-04   -0.13555E-03  5456   0.864E-02    0.884E-02
DAV:  15    -0.159254314707E+04    0.72171E-04   -0.11191E-04  2544   0.408E-02
   1 F= -.15925431E+04 E0= -.15925431E+04  d E =-.439639E-11
```

VASP's list of core levels for the supercell without the hole has it at -526.5822 eV. So the hole adds (-1592.543) − (-1312.204) + (-526.582) + 0.463 = -806.458 eV to the level's depth.

A hole in Tl1's 4f shell, on a 3×2×2 mesh. The settings with the hole are below, and then the last cycles without it and with it.

```
ENCUT = 450
LREAL = Auto
NBANDS = 278
ISMEAR = 0
SIGMA = 0.03
NELECT = 528.0
METAGGA = R2SCAN
ICORELEVEL = 2
CLNT = 6
CLN = 4
CLL = 3
CLZ = 1

       N       E                     dE             d eps       ncg     rms          rms(c)
DAV:   7    -0.131205526176E+04   -0.15257E-03   -0.31666E-03  4976   0.146E-01    0.864E-02
DAV:   8    -0.131205522533E+04    0.36430E-04   -0.37388E-04  3320   0.795E-02
   1 F= -.13120552E+04 E0= -.13120552E+04  d E =-.279093E-84
the core state eigenenergies are
  87-  1s -85805.8845  2s -15314.2019  2p -13178.1234  3s  -3669.2181  3p  -3052.7997
       3d  -2416.2883  4s   -824.4152  4p   -621.2927  4d   -383.0274  4f   -119.2588
       5p    -72.9234

       N       E                     dE             d eps       ncg     rms          rms(c)
DAV:  14    -0.156095028452E+04    0.34396E-04   -0.98311E-04  5442   0.110E-01    0.729E-02
DAV:  15    -0.156095020260E+04    0.81918E-04   -0.16047E-04  2792   0.678E-02
   1 F= -.15609502E+04 E0= -.15609502E+04  d E =-.978386E-59
```

VASP's list of core levels for the supercell without the hole has it at -119.2588 eV. So the hole adds (-1560.950) − (-1312.055) + (-119.259) + 0.463 = -367.691 eV to the level's depth.

A hole in Tl2's 4f shell, on a 3×2×2 mesh. The settings with the hole are below, and then the last cycles without it and with it.

```
ENCUT = 450
LREAL = Auto
NBANDS = 278
ISMEAR = 0
SIGMA = 0.03
NELECT = 528.0
METAGGA = R2SCAN
ICORELEVEL = 2
CLNT = 6
CLN = 4
CLL = 3
CLZ = 1

       N       E                     dE             d eps       ncg     rms          rms(c)
DAV:   7    -0.131207439295E+04   -0.23548E-03   -0.34001E-03  5024   0.146E-01    0.906E-02
DAV:   8    -0.131207432402E+04    0.68928E-04   -0.42406E-04  3568   0.810E-02
   1 F= -.13120743E+04 E0= -.13120743E+04  d E =-.515775E-81
the core state eigenenergies are
  87-  1s -85806.1660  2s -15314.4816  2p -13178.4030  3s  -3669.4988  3p  -3053.0804
       3d  -2416.5689  4s   -824.6964  4p   -621.5739  4d   -383.3084  4f   -119.5399
       5p    -73.2031

       N       E                     dE             d eps       ncg     rms          rms(c)
DAV:  13    -0.156086586956E+04   -0.25317E-04   -0.27792E-03  5792   0.199E-01    0.809E-02
DAV:  14    -0.156086581739E+04    0.52171E-04   -0.34405E-04  3180   0.637E-02
   1 F= -.15608658E+04 E0= -.15608658E+04  d E =-.155768E-76
```

VASP's list of core levels for the supercell without the hole has it at -119.5399 eV. So the hole adds (-1560.866) − (-1312.074) + (-119.540) + 0.463 = -367.868 eV to the level's depth.

| Site | Depth (eV) | Hole taken from | What it adds (eV) | Sum (eV) |
| --- | --- | --- | --- | --- |
| Li1 | 47.684 | Li1 | -40.073 | 7.612 |
| Li2 | 47.460 | Li2 | -40.123 | 7.338 |
| O1 | 518.199 | O8 | -645.281 | -127.082 |
| O2 | 517.939 | O25 | -645.153 | -127.214 |
| O3 | 517.288 | O15 | -644.782 | -127.494 |
| O4 | 518.110 | O25 | -645.153 | -127.043 |
| O5 | 518.161 | O8 | -645.281 | -127.120 |
| O6 | 517.547 | O6 | -644.812 | -127.265 |
| O7 | 518.089 | O22 | -645.064 | -126.975 |
| O8 | 518.290 | O8 | -645.281 | -126.991 |
| O9 | 517.729 | O9 | -644.890 | -127.161 |
| O10 | 518.063 | O19 | -645.015 | -126.951 |
| O11 | 517.930 | O19 | -645.015 | -127.085 |
| O12 | 517.518 | O18 | -645.007 | -127.489 |
| O13 | 518.286 | O8 | -645.281 | -126.996 |
| O14 | 518.055 | O22 | -645.064 | -127.009 |
| O15 | 517.170 | O15 | -644.782 | -127.612 |
| O16 | 518.211 | O8 | -645.281 | -127.070 |
| O17 | 517.845 | O25 | -645.153 | -127.308 |
| O18 | 517.500 | O18 | -645.007 | -127.507 |
| O19 | 517.868 | O19 | -645.015 | -127.147 |
| O20 | 518.180 | O8 | -645.281 | -127.101 |
| O21 | 517.661 | O25 | -645.153 | -127.492 |
| O22 | 518.149 | O22 | -645.064 | -126.915 |
| O23 | 518.278 | O8 | -645.281 | -127.004 |
| O24 | 517.630 | O6 | -644.812 | -127.181 |
| O25 | 518.023 | O25 | -645.153 | -127.130 |
| O26 | 518.121 | O22 | -645.064 | -126.943 |
| O27 | 517.380 | O9 | -644.890 | -127.510 |
| Rb1 | 106.951 | Rb1 | -209.916 | -102.965 |
| Rb2 | 106.836 | Rb2 | -209.954 | -103.118 |
| Rb3 | 107.031 | Rb3 | -209.969 | -102.939 |
| Ag1 | 369.277 | Ag1 | -793.385 | -424.109 |
| Ag2 | 368.968 | Ag2 | -793.250 | -424.282 |
| Sb1 | 529.733 | Sb1 | -806.484 | -276.751 |
| Sb2 | 529.828 | Sb8 | -806.458 | -276.630 |
| Sb3 | 529.895 | Sb8 | -806.458 | -276.563 |
| Sb4 | 529.907 | Sb8 | -806.458 | -276.552 |
| Sb5 | 529.787 | Sb1 | -806.484 | -276.697 |
| Sb6 | 529.752 | Sb1 | -806.484 | -276.732 |
| Sb7 | 529.870 | Sb8 | -806.458 | -276.588 |
| Sb8 | 529.915 | Sb8 | -806.458 | -276.543 |
| Sb9 | 529.836 | Sb8 | -806.458 | -276.622 |
| Tl1 | 122.624 | Tl1 | -367.691 | -245.067 |
| Tl2 | 122.910 | Tl2 | -367.868 | -244.958 |

### Rb2Sb4O11, a competing phase

Within 0.02 Å its space group is C2/m, and its cell of 34 atoms has these vectors in Å, which fix x, y and z: a₁ = (0.6401, 0.0000, -7.1950); a₂ = (0.0000, -7.5881, 0.0000); a₃ = (-9.7709, 3.7941, 0.0041). Each atom's number in VASP's tables for this cell (a supercell has its own), its site and its fractional coordinates are:

(This output is printed above, under “NMR shieldings of Rb3Li2Tl2Ag2Sb9O27, polymorph F1”.)

(This table is printed above, under “NMR shieldings of Rb3Li2Tl2Ag2Sb9O27, polymorph F1”.)

The ground state in r²SCAN, on a 3×4×3 mesh, where the highest filled level is at 1.7440 and the lowest empty one at 4.5887 eV. Its core levels, by atom, are:

```
       N       E                     dE             d eps       ncg     rms          rms(c)
DAV:  20    -0.459759270680E+03    0.47428E-05   -0.70170E-06  4780   0.446E-02
   1 F= -.45975927E+03 E0= -.45975927E+03  d E =-.510110E-13

the core state eigenenergies are
   1-  1s   -514.7194
   2-  1s   -515.0846
   3-  1s   -514.7194
   4-  1s   -515.0362
   5-  1s   -515.4896
   6-  1s   -515.0629
   7-  1s   -514.8666
   8-  1s   -514.7283
   9-  1s   -515.0364
  10-  1s   -514.8666
  11-  1s   -515.4899
  12-  1s   -515.0362
  13-  1s   -514.8665
  14-  1s   -514.7280
  15-  1s   -514.7191
  16-  1s   -514.8668
  17-  1s   -515.0627
  18-  1s   -515.9422
  19-  1s   -514.7192
  20-  1s   -515.0360
  21-  1s   -515.9421
  22-  1s   -515.0842
  23-  1s -15105.0807  2s  -2027.1481  2p  -1800.8374  3s   -301.0110  3p   -227.1458
       3d   -104.5665
  24-  1s -15104.7658  2s  -2026.8338  2p  -1800.5231  3s   -300.6975  3p   -226.8324
       3d   -104.2531
  25-  1s -15105.0808  2s  -2027.1483  2p  -1800.8376  3s   -301.0112  3p   -227.1460
       3d   -104.5667
  26-  1s -15104.7656  2s  -2026.8337  2p  -1800.5229  3s   -300.6973  3p   -226.8322
       3d   -104.2529
  27-  1s -30412.1109  2s  -4647.4077  2p  -4177.7285  3s   -916.4096  3p   -762.0980
       3d   -526.7329  4s   -149.6123  4p   -101.8664
  28-  1s -30412.1047  2s  -4647.4032  2p  -4177.7238  3s   -916.4074  3p   -762.0958
       3d   -526.7305  4s   -149.6142  4p   -101.8689
  29-  1s -30412.1048  2s  -4647.4033  2p  -4177.7240  3s   -916.4075  3p   -762.0959
       3d   -526.7307  4s   -149.6143  4p   -101.8690
  30-  1s -30412.1048  2s  -4647.4033  2p  -4177.7240  3s   -916.4075  3p   -762.0960
       3d   -526.7307  4s   -149.6144  4p   -101.8691
  31-  1s -30412.5717  2s  -4647.8749  2p  -4178.1957  3s   -916.8736  3p   -762.5621
       3d   -527.1977  4s   -150.0698  4p   -102.3235
  32-  1s -30412.1111  2s  -4647.4078  2p  -4177.7287  3s   -916.4097  3p   -762.0982
       3d   -526.7331  4s   -149.6124  4p   -101.8665
  33-  1s -30412.5717  2s  -4647.8749  2p  -4178.1957  3s   -916.8736  3p   -762.5621
       3d   -527.1977  4s   -150.0697  4p   -102.3235
  34-  1s -30412.1048  2s  -4647.4033  2p  -4177.7240  3s   -916.4075  3p   -762.0959
       3d   -526.7307  4s   -149.6143  4p   -101.8690
```

The ground state in LAK, on a 3×4×3 mesh, where the highest filled level is at 1.8410 and the lowest empty one at 4.8977 eV. Its core levels, by atom, are:

```
       N       E                     dE             d eps       ncg     rms          rms(c)
DAV:  31     0.137590687048E+03    0.67098E-05   -0.67808E-06  4972   0.367E-02
   1 F= 0.13759069E+03 E0= 0.13759069E+03  d E =-.424213E-12

the core state eigenenergies are
   1-  1s   -515.2684
   2-  1s   -515.6454
   3-  1s   -515.2785
   4-  1s   -515.6032
   5-  1s   -516.0538
   6-  1s   -515.6094
   7-  1s   -515.4052
   8-  1s   -515.2905
   9-  1s   -515.6003
  10-  1s   -515.4052
  11-  1s   -516.0541
  12-  1s   -515.6032
  13-  1s   -515.4069
  14-  1s   -515.2902
  15-  1s   -515.2782
  16-  1s   -515.4071
  17-  1s   -515.6093
  18-  1s   -516.5047
  19-  1s   -515.2683
  20-  1s   -515.5999
  21-  1s   -516.5046
  22-  1s   -515.6451
  23-  1s -15120.9162  2s  -2035.3594  2p  -1809.9338  3s   -304.8039  3p   -230.6993
       3d   -107.5604
  24-  1s -15120.5933  2s  -2035.0370  2p  -1809.6113  3s   -304.4820  3p   -230.3774
       3d   -107.2385
  25-  1s -15120.9163  2s  -2035.3596  2p  -1809.9339  3s   -304.8040  3p   -230.6995
       3d   -107.5605
  26-  1s -15120.5931  2s  -2035.0368  2p  -1809.6111  3s   -304.4818  3p   -230.3772
       3d   -107.2383
  27-  1s -30434.8843  2s  -4659.9610  2p  -4191.4098  3s   -921.2585  3p   -767.0694
       3d   -532.2475  4s   -151.8372  4p   -103.9721
  28-  1s -30434.8718  2s  -4659.9504  2p  -4191.3989  3s   -921.2510  3p   -767.0619
       3d   -532.2397  4s   -151.8353  4p   -103.9709
  29-  1s -30434.8724  2s  -4659.9511  2p  -4191.3996  3s   -921.2516  3p   -767.0625
       3d   -532.2403  4s   -151.8360  4p   -103.9715
  30-  1s -30434.8725  2s  -4659.9511  2p  -4191.3996  3s   -921.2517  3p   -767.0626
       3d   -532.2404  4s   -151.8360  4p   -103.9716
  31-  1s -30435.3559  2s  -4660.4396  2p  -4191.8883  3s   -921.7360  3p   -767.5469
       3d   -532.7253  4s   -152.3110  4p   -104.4461
  32-  1s -30434.8844  2s  -4659.9612  2p  -4191.4099  3s   -921.2586  3p   -767.0696
       3d   -532.2476  4s   -151.8373  4p   -103.9723
  33-  1s -30435.3559  2s  -4660.4396  2p  -4191.8882  3s   -921.7359  3p   -767.5468
       3d   -532.7252  4s   -152.3109  4p   -104.4461
  34-  1s -30434.8719  2s  -4659.9505  2p  -4191.3990  3s   -921.2511  3p   -767.0620
       3d   -532.2398  4s   -151.8355  4p   -103.9710
```

A level's depth is the highest filled level less its own energy:

| Site | Shell | Depth in r²SCAN (eV) | Depth in LAK (eV) |
| --- | --- | --- | --- |
| O1 | 1s | 516.463 | 517.114 |
| O2 | 1s | 516.828 | 517.486 |
| O3 | 1s | 516.780 | 517.443 |
| O4 | 1s | 517.234 | 517.895 |
| O5 | 1s | 516.807 | 517.450 |
| O6 | 1s | 516.611 | 517.247 |
| O7 | 1s | 516.472 | 517.131 |
| O8 | 1s | 517.686 | 518.346 |
| Rb1 | 3d | 106.311 | 109.401 |
| Rb2 | 3d | 105.997 | 109.079 |
| Sb1 | 3d | 528.477 | 534.089 |
| Sb2 | 3d | 528.475 | 534.081 |
| Sb3 | 3d | 528.942 | 534.566 |

Its holes are made in a supercell of 68 atoms, in which a hole's images lie at least 10.5 Å away. The electron leaves the cell, whose charge a uniform background cancels.

The charge's images are screened by the electrons' permittivity, which r²SCAN gives, for independent particles and at zero frequency, as:

```
  frequency dependent      REAL DIELECTRIC FUNCTION (independent particle, no local field effects) density-density
     E(ev)        X           Y           Z          XY          YZ          ZX
  --------------------------------------------------------------------------------------------------------------
    0.000000    3.356498    3.281998    3.276699    0.000000    0.000000    0.052864
```

With it, Ewald's sum for a point charge in this supercell gives 0.609 eV, which the images have taken off the hole's energy and is added back.

A hole in O1's 1s shell, on a 2×2×2 mesh. The settings with the hole are below, and then the last cycles without it and with it.

```
ENCUT = 450
LREAL = Auto
NBANDS = 211
ISMEAR = 0
SIGMA = 0.03
METAGGA = R2SCAN
ICORELEVEL = 2
CLNT = 1
CLN = 1
CLL = 0
CLZ = 1
NELECT = 400.0

       N       E                     dE             d eps       ncg     rms          rms(c)
DAV:   8    -0.902342206245E+03    0.32118E-04   -0.13458E-03  4032   0.108E-01    0.476E-02
DAV:   9    -0.902342156111E+03    0.50134E-04   -0.31964E-04  2968   0.483E-02
   1 F= -.90234216E+03 E0= -.90234216E+03  d E =-.853245E-25
the core state eigenenergies are
   1-  1s   -515.5459

       N       E                     dE             d eps       ncg     rms          rms(c)
DAV:  14    -0.103222420061E+04   -0.40565E-04   -0.11441E-03  3488   0.934E-02    0.563E-02
DAV:  15    -0.103222417881E+04    0.21799E-04   -0.32531E-04  3056   0.661E-02
   1 F= -.10322242E+04 E0= -.10322242E+04  d E =-.970350E-23
```

VASP's list of core levels for the supercell without the hole has it at -515.5459 eV. So the hole adds (-1032.224) − (-902.342) + (-515.546) + 0.609 = -644.819 eV to the level's depth.

A hole in O5's 1s shell, on a 2×2×2 mesh. The settings with the hole are below, and then the last cycles without it and with it.

```
ENCUT = 450
LREAL = Auto
NBANDS = 211
ISMEAR = 0
SIGMA = 0.03
METAGGA = R2SCAN
ICORELEVEL = 2
CLNT = 1
CLN = 1
CLL = 0
CLZ = 1
NELECT = 400.0

       N       E                     dE             d eps       ncg     rms          rms(c)
DAV:   8    -0.902330568239E+03    0.28561E-04   -0.13170E-03  3792   0.100E-01    0.518E-02
DAV:   9    -0.902330555417E+03    0.12822E-04   -0.38097E-04  3040   0.532E-02
   1 F= -.90233056E+03 E0= -.90233056E+03  d E =-.656889E-25
the core state eigenenergies are
   1-  1s   -515.8821

       N       E                     dE             d eps       ncg     rms          rms(c)
DAV:  13    -0.103174434145E+04   -0.15758E-03   -0.25103E-03  3568   0.146E-01    0.619E-02
DAV:  14    -0.103174436076E+04   -0.19305E-04   -0.38702E-04  3376   0.646E-02
   1 F= -.10317444E+04 E0= -.10317444E+04  d E =-.131791E-13
```

VASP's list of core levels for the supercell without the hole has it at -515.8821 eV. So the hole adds (-1031.744) − (-902.331) + (-515.882) + 0.609 = -644.687 eV to the level's depth.

A hole in O6's 1s shell, on a 2×2×2 mesh. The settings with the hole are below, and then the last cycles without it and with it.

```
ENCUT = 450
LREAL = Auto
NBANDS = 211
ISMEAR = 0
SIGMA = 0.03
METAGGA = R2SCAN
ICORELEVEL = 2
CLNT = 1
CLN = 1
CLL = 0
CLZ = 1
NELECT = 400.0

       N       E                     dE             d eps       ncg     rms          rms(c)
DAV:   8    -0.902335248568E+03    0.74679E-04   -0.13371E-03  4048   0.109E-01    0.466E-02
DAV:   9    -0.902335200386E+03    0.48182E-04   -0.36034E-04  3040   0.513E-02
   1 F= -.90233520E+03 E0= -.90233520E+03  d E =-.109170E-12
the core state eigenenergies are
   1-  1s   -515.7065

       N       E                     dE             d eps       ncg     rms          rms(c)
DAV:  13    -0.103202535007E+04   -0.28466E-03   -0.21888E-03  3704   0.129E-01    0.522E-02
DAV:  14    -0.103202534824E+04    0.18327E-05   -0.17947E-04  2368   0.546E-02
   1 F= -.10320253E+04 E0= -.10320253E+04  d E =-.218283E-24
```

VASP's list of core levels for the supercell without the hole has it at -515.7065 eV. So the hole adds (-1032.025) − (-902.335) + (-515.707) + 0.609 = -644.787 eV to the level's depth.

A hole in O8's 1s shell, on a 2×2×2 mesh. The settings with the hole are below, and then the last cycles without it and with it.

```
ENCUT = 450
LREAL = Auto
NBANDS = 211
ISMEAR = 0
SIGMA = 0.03
METAGGA = R2SCAN
ICORELEVEL = 2
CLNT = 1
CLN = 1
CLL = 0
CLZ = 1
NELECT = 400.0

       N       E                     dE             d eps       ncg     rms          rms(c)
DAV:   8    -0.902326199208E+03   -0.34864E-04   -0.17878E-03  3552   0.103E-01    0.564E-02
DAV:   9    -0.902326147966E+03    0.51243E-04   -0.31468E-04  2896   0.496E-02
   1 F= -.90232615E+03 E0= -.90232615E+03  d E =-.215191E-18
the core state eigenenergies are
   1-  1s   -516.7911

       N       E                     dE             d eps       ncg     rms          rms(c)
DAV:  13    -0.103104222288E+04    0.14001E-03   -0.11449E-03  4016   0.127E-01    0.668E-02
DAV:  14    -0.103104218856E+04    0.34321E-04   -0.42274E-04  3208   0.830E-02
   1 F= -.10310422E+04 E0= -.10310422E+04  d E =-.406517E-15
```

VASP's list of core levels for the supercell without the hole has it at -516.7911 eV. So the hole adds (-1031.042) − (-902.326) + (-516.791) + 0.609 = -644.898 eV to the level's depth.

A hole in Rb1's 3d shell, on a 2×2×2 mesh. The settings with the hole are below, and then the last cycles without it and with it.

```
ENCUT = 450
LREAL = Auto
NBANDS = 212
ISMEAR = 0
SIGMA = 0.03
NELECT = 402.0
METAGGA = R2SCAN
ICORELEVEL = 2
CLNT = 2
CLN = 3
CLL = 2
CLZ = 1

       N       E                     dE             d eps       ncg     rms          rms(c)
DAV:   7    -0.904625739777E+03   -0.30568E-03   -0.49807E-03  3864   0.182E-01    0.111E-01
DAV:   8    -0.904625759237E+03   -0.19460E-04   -0.51590E-04  3344   0.731E-02
   1 F= -.90462576E+03 E0= -.90462576E+03  d E =-.334021E-24
the core state eigenenergies are
  45-  1s -15105.6568  2s  -2027.7233  2p  -1801.4127  3s   -301.5846  3p   -227.7193
       3d   -105.1400

       N       E                     dE             d eps       ncg     rms          rms(c)
DAV:  15    -0.100972378662E+04    0.19255E-03   -0.61185E-04  3440   0.763E-02    0.500E-01
DAV:  16    -0.100972374404E+04    0.42576E-04   -0.34716E-04  3152   0.506E-02
   1 F= -.10097237E+04 E0= -.10097237E+04  d E =-.870082E-21
```

VASP's list of core levels for the supercell without the hole has it at -105.1400 eV. So the hole adds (-1009.724) − (-904.626) + (-105.140) + 0.609 = -209.629 eV to the level's depth.

A hole in Rb2's 3d shell, on a 2×2×2 mesh. The settings with the hole are below, and then the last cycles without it and with it.

```
ENCUT = 450
LREAL = Auto
NBANDS = 212
ISMEAR = 0
SIGMA = 0.03
NELECT = 402.0
METAGGA = R2SCAN
ICORELEVEL = 2
CLNT = 2
CLN = 3
CLL = 2
CLZ = 1

       N       E                     dE             d eps       ncg     rms          rms(c)
DAV:   7    -0.904628570288E+03   -0.35457E-03   -0.50765E-03  3888   0.181E-01    0.112E-01
DAV:   8    -0.904628584764E+03   -0.14476E-04   -0.52452E-04  3336   0.751E-02
   1 F= -.90462858E+03 E0= -.90462858E+03  d E =-.193222E-22
the core state eigenenergies are
  45-  1s -15105.3315  2s  -2027.3984  2p  -1801.0878  3s   -301.2602  3p   -227.3950
       3d   -104.8156

       N       E                     dE             d eps       ncg     rms          rms(c)
DAV:  14    -0.101002968299E+04   -0.14715E-03   -0.35042E-04  3208   0.547E-02    0.608E-02
DAV:  15    -0.101002968329E+04   -0.29561E-06   -0.34324E-04  3128   0.496E-02
   1 F= -.10100297E+04 E0= -.10100297E+04  d E =-.262192E-19
```

VASP's list of core levels for the supercell without the hole has it at -104.8156 eV. So the hole adds (-1010.030) − (-904.629) + (-104.816) + 0.609 = -209.607 eV to the level's depth.

A hole in Sb2's 3d shell, on a 2×2×2 mesh. The settings with the hole are below, and then the last cycles without it and with it.

```
ENCUT = 450
LREAL = Auto
NBANDS = 216
ISMEAR = 0
SIGMA = 0.03
NELECT = 410.0
METAGGA = R2SCAN
ICORELEVEL = 2
CLNT = 3
CLN = 3
CLL = 2
CLZ = 1

       N       E                     dE             d eps       ncg     rms          rms(c)
DAV:   8    -0.902221901445E+03    0.82072E-04   -0.95262E-04  5312   0.112E-01    0.473E-02
DAV:   9    -0.902221862374E+03    0.39071E-04   -0.34011E-04  3344   0.546E-02
   1 F= -.90222186E+03 E0= -.90222186E+03  d E =-.330917E-16
the core state eigenenergies are
  53-  1s -30412.8842  2s  -4648.1838  2p  -4178.5043  3s   -917.1902  3p   -762.8786
       3d   -527.5131  4s   -150.4006  4p   -102.6557

       N       E                     dE             d eps       ncg     rms          rms(c)
DAV:  12    -0.118156957499E+04    0.10462E-03   -0.21288E-03  5112   0.197E-01    0.129E-01
DAV:  13    -0.118156952822E+04    0.46771E-04   -0.18558E-04  2536   0.125E-01
   1 F= -.11815695E+04 E0= -.11815695E+04  d E =-.730949E-12
```

VASP's list of core levels for the supercell without the hole has it at -527.5131 eV. So the hole adds (-1181.570) − (-902.222) + (-527.513) + 0.609 = -806.252 eV to the level's depth.

A hole in Sb3's 3d shell, on a 2×2×2 mesh. The settings with the hole are below, and then the last cycles without it and with it.

```
ENCUT = 450
LREAL = Auto
NBANDS = 216
ISMEAR = 0
SIGMA = 0.03
NELECT = 410.0
METAGGA = R2SCAN
ICORELEVEL = 2
CLNT = 3
CLN = 3
CLL = 2
CLZ = 1

       N       E                     dE             d eps       ncg     rms          rms(c)
DAV:   7    -0.902224476411E+03    0.35521E-04   -0.16536E-03  4912   0.135E-01    0.794E-02
DAV:   8    -0.902224441859E+03    0.34553E-04   -0.57780E-04  4632   0.996E-02
   1 F= -.90222444E+03 E0= -.90222444E+03  d E =-.336423E-22
the core state eigenenergies are
  53-  1s -30413.3595  2s  -4648.6639  2p  -4178.9845  3s   -917.6653  3p   -763.3537
       3d   -527.9891  4s   -150.8657  4p   -103.1198

       N       E                     dE             d eps       ncg     rms          rms(c)
DAV:  13    -0.118111595780E+04    0.11470E-03   -0.14999E-03  5768   0.222E-01    0.595E-02
DAV:  14    -0.118111592695E+04    0.30845E-04   -0.19298E-04  2656   0.692E-02
   1 F= -.11811159E+04 E0= -.11811159E+04  d E =-.175511E-26
```

VASP's list of core levels for the supercell without the hole has it at -527.9891 eV. So the hole adds (-1181.116) − (-902.224) + (-527.989) + 0.609 = -806.271 eV to the level's depth.

| Site | Depth (eV) | Hole taken from | What it adds (eV) | Sum (eV) |
| --- | --- | --- | --- | --- |
| O1 | 516.463 | O1 | -644.819 | -128.355 |
| O2 | 516.828 | O5 | -644.687 | -127.858 |
| O3 | 516.780 | O5 | -644.687 | -127.906 |
| O4 | 517.234 | O8 | -644.898 | -127.664 |
| O5 | 516.807 | O5 | -644.687 | -127.880 |
| O6 | 516.611 | O6 | -644.787 | -128.177 |
| O7 | 516.472 | O1 | -644.819 | -128.347 |
| O8 | 517.686 | O8 | -644.898 | -127.212 |
| Rb1 | 106.311 | Rb1 | -209.629 | -103.318 |
| Rb2 | 105.997 | Rb2 | -209.607 | -103.610 |
| Sb1 | 528.477 | Sb2 | -806.252 | -277.775 |
| Sb2 | 528.475 | Sb2 | -806.252 | -277.777 |
| Sb3 | 528.942 | Sb3 | -806.271 | -277.330 |

### LiSbO3, a competing phase

Within 0.02 Å its space group is Pnna, and its cell of 20 atoms has these vectors in Å, which fix x, y and z: a₁ = (0.0000, -4.8581, 0.0000); a₂ = (-5.1909, 0.0000, 0.0000); a₃ = (0.0000, 0.0000, -8.5141). Each atom's number in VASP's tables for this cell (a supercell has its own), its site and its fractional coordinates are:

(This output is printed above, under “NMR shieldings of Rb3Li2Tl2Ag2Sb9O27, polymorph F1”.)

(This table is printed above, under “NMR shieldings of Rb3Li2Tl2Ag2Sb9O27, polymorph F1”.)

The ground state in r²SCAN, on a 5×5×3 mesh, where the highest filled level is at 2.6477 and the lowest empty one at 5.8290 eV. Its core levels, by atom, are:

```
       N       E                     dE             d eps       ncg     rms          rms(c)
DAV:   8    -0.221374165005E+03    0.39458E-05   -0.14934E-05  3112   0.891E-02
   1 F= -.22137417E+03 E0= -.22137417E+03  d E =-.411303E-20

the core state eigenenergies are
   1-  1s    -43.4274
   2-  1s    -43.4274
   3-  1s    -43.4274
   4-  1s    -43.4274
   5-  1s   -514.2124
   6-  1s   -514.2124
   7-  1s   -514.2124
   8-  1s   -514.4477
   9-  1s   -514.4477
  10-  1s   -514.4477
  11-  1s   -514.2124
  12-  1s   -514.4477
  13-  1s   -514.2124
  14-  1s   -514.2124
  15-  1s   -514.2124
  16-  1s   -514.2124
  17-  1s -30411.4770  2s  -4646.7767  2p  -4177.0973  3s   -915.7810  3p   -761.4694
       3d   -526.1042  4s   -148.9875  4p   -101.2421
  18-  1s -30411.4770  2s  -4646.7767  2p  -4177.0973  3s   -915.7810  3p   -761.4694
       3d   -526.1042  4s   -148.9875  4p   -101.2421
  19-  1s -30411.4770  2s  -4646.7767  2p  -4177.0973  3s   -915.7810  3p   -761.4694
       3d   -526.1042  4s   -148.9875  4p   -101.2421
  20-  1s -30411.4770  2s  -4646.7767  2p  -4177.0973  3s   -915.7810  3p   -761.4694
       3d   -526.1042  4s   -148.9875  4p   -101.2421
```

The ground state in LAK, on a 5×5×3 mesh, where the highest filled level is at 2.7887 and the lowest empty one at 6.2552 eV. Its core levels, by atom, are:

```
       N       E                     dE             d eps       ncg     rms          rms(c)
DAV:  16     0.113512884910E+02   -0.36744E-05   -0.31002E-06  2304   0.514E-02
   1 F= 0.11351288E+02 E0= 0.11351288E+02  d E =-.166738E-21

the core state eigenenergies are
   1-  1s    -43.1484
   2-  1s    -43.1484
   3-  1s    -43.1484
   4-  1s    -43.1484
   5-  1s   -514.7053
   6-  1s   -514.7053
   7-  1s   -514.7053
   8-  1s   -514.9330
   9-  1s   -514.9330
  10-  1s   -514.9330
  11-  1s   -514.7053
  12-  1s   -514.9330
  13-  1s   -514.7053
  14-  1s   -514.7053
  15-  1s   -514.7053
  16-  1s   -514.7053
  17-  1s -30434.1942  2s  -4659.2742  2p  -4190.7226  3s   -920.5749  3p   -766.3858
       3d   -531.5636  4s   -151.1594  4p   -103.2951
  18-  1s -30434.1942  2s  -4659.2742  2p  -4190.7226  3s   -920.5749  3p   -766.3858
       3d   -531.5636  4s   -151.1594  4p   -103.2951
  19-  1s -30434.1942  2s  -4659.2742  2p  -4190.7226  3s   -920.5749  3p   -766.3858
       3d   -531.5636  4s   -151.1594  4p   -103.2951
  20-  1s -30434.1942  2s  -4659.2742  2p  -4190.7226  3s   -920.5749  3p   -766.3858
       3d   -531.5636  4s   -151.1594  4p   -103.2951
```

A level's depth is the highest filled level less its own energy:

| Site | Shell | Depth in r²SCAN (eV) | Depth in LAK (eV) |
| --- | --- | --- | --- |
| Li1 | 1s | 46.075 | 45.937 |
| O1 | 1s | 516.860 | 517.494 |
| O2 | 1s | 517.095 | 517.722 |
| Sb1 | 3d | 528.752 | 534.352 |

Its holes are made in a supercell of 80 atoms, in which a hole's images lie at least 10.0 Å away. The electron leaves the cell, whose charge a uniform background cancels.

The charge's images are screened by the electrons' permittivity, which r²SCAN gives, for independent particles and at zero frequency, as:

```
  frequency dependent      REAL DIELECTRIC FUNCTION (independent particle, no local field effects) density-density
     E(ev)        X           Y           Z          XY          YZ          ZX
  --------------------------------------------------------------------------------------------------------------
    0.000000    3.756763    3.404845    3.604400    0.000000    0.000000    0.000000
```

With it, Ewald's sum for a point charge in this supercell gives 0.606 eV, which the images have taken off the hole's energy and is added back.

A hole in Li1's 1s shell, on a 2×2×2 mesh. The settings with the hole are below, and then the last cycles without it and with it.

```
ENCUT = 450
LREAL = Auto
NBANDS = 204
ISMEAR = 0
SIGMA = 0.03
METAGGA = R2SCAN
ICORELEVEL = 2
CLNT = 1
CLN = 1
CLL = 0
CLZ = 1
NELECT = 384.0

       N       E                     dE             d eps       ncg     rms          rms(c)
DAV:   8    -0.887068211943E+03    0.85072E-04   -0.44115E-04  2224   0.801E-02    0.226E-02
DAV:   9    -0.887068222675E+03   -0.10732E-04   -0.13505E-04  1448   0.303E-02
   1 F= -.88706822E+03 E0= -.88706822E+03  d E =-.133585E-21
the core state eigenenergies are
   1-  1s    -42.2655

       N       E                     dE             d eps       ncg     rms          rms(c)
DAV:  14    -0.885258067283E+03    0.10834E-03   -0.54868E-04  2336   0.617E-02    0.209E-02
DAV:  15    -0.885258089306E+03   -0.22023E-04   -0.13060E-04  1568   0.288E-02
   1 F= -.88525809E+03 E0= -.88525809E+03  d E =-.801236E-13
```

VASP's list of core levels for the supercell without the hole has it at -42.2655 eV. So the hole adds (-885.258) − (-887.068) + (-42.266) + 0.606 = -39.850 eV to the level's depth.

A hole in O1's 1s shell, on a 2×2×2 mesh. The settings with the hole are below, and then the last cycles without it and with it.

```
ENCUT = 450
LREAL = Auto
NBANDS = 204
ISMEAR = 0
SIGMA = 0.03
METAGGA = R2SCAN
ICORELEVEL = 2
CLNT = 2
CLN = 1
CLL = 0
CLZ = 1
NELECT = 384.0

       N       E                     dE             d eps       ncg     rms          rms(c)
DAV:   7    -0.887088941305E+03   -0.43728E-04   -0.16455E-03  4328   0.160E-01    0.670E-02
DAV:   8    -0.887088862306E+03    0.78999E-04   -0.35555E-04  2824   0.944E-02
   1 F= -.88708886E+03 E0= -.88708886E+03  d E =-.159014E-21
the core state eigenenergies are
  17-  1s   -513.1427

       N       E                     dE             d eps       ncg     rms          rms(c)
DAV:  13    -0.101931545357E+04   -0.19211E-04   -0.14896E-03  3696   0.121E-01    0.388E-02
DAV:  14    -0.101931545220E+04    0.13707E-05   -0.28586E-04  2616   0.544E-02
   1 F= -.10193155E+04 E0= -.10193155E+04  d E =-.838033E-17
```

VASP's list of core levels for the supercell without the hole has it at -513.1427 eV. So the hole adds (-1019.315) − (-887.089) + (-513.143) + 0.606 = -644.764 eV to the level's depth.

A hole in O2's 1s shell, on a 2×2×2 mesh. The settings with the hole are below, and then the last cycles without it and with it.

```
ENCUT = 450
LREAL = Auto
NBANDS = 204
ISMEAR = 0
SIGMA = 0.03
METAGGA = R2SCAN
ICORELEVEL = 2
CLNT = 2
CLN = 1
CLL = 0
CLZ = 1
NELECT = 384.0

       N       E                     dE             d eps       ncg     rms          rms(c)
DAV:   7    -0.887083209748E+03   -0.29314E-04   -0.13380E-03  3144   0.143E-01    0.586E-02
DAV:   8    -0.887083153625E+03    0.56123E-04   -0.25844E-04  1856   0.844E-02
   1 F= -.88708315E+03 E0= -.88708315E+03  d E =-.110552E-21
the core state eigenenergies are
  17-  1s   -513.3760

       N       E                     dE             d eps       ncg     rms          rms(c)
DAV:  13    -0.101908744044E+04    0.17542E-03   -0.34234E-03  3352   0.187E-01    0.497E-02
DAV:  14    -0.101908741904E+04    0.21404E-04   -0.43631E-04  2168   0.646E-02
   1 F= -.10190874E+04 E0= -.10190874E+04  d E =-.124157E-23
```

VASP's list of core levels for the supercell without the hole has it at -513.3760 eV. So the hole adds (-1019.087) − (-887.083) + (-513.376) + 0.606 = -644.775 eV to the level's depth.

A hole in Sb1's 3d shell, on a 2×2×2 mesh. The settings with the hole are below, and then the last cycles without it and with it.

```
ENCUT = 450
LREAL = Auto
NBANDS = 209
ISMEAR = 0
SIGMA = 0.03
NELECT = 394.0
METAGGA = R2SCAN
ICORELEVEL = 2
CLNT = 3
CLN = 3
CLL = 2
CLZ = 1

       N       E                     dE             d eps       ncg     rms          rms(c)
DAV:   7    -0.886970158038E+03   -0.31388E-04   -0.85435E-04  3200   0.868E-02    0.358E-02
DAV:   8    -0.886970129273E+03    0.28764E-04   -0.60612E-05  1576   0.589E-02
   1 F= -.88697013E+03 E0= -.88697013E+03  d E =-.195592E-16
the core state eigenenergies are
  65-  1s -30410.3659  2s  -4645.6666  2p  -4175.9871  3s   -914.6728  3p   -760.3612
       3d   -524.9958  4s   -147.8823  4p   -100.1372

       N       E                     dE             d eps       ncg     rms          rms(c)
DAV:  13    -0.116886009525E+04    0.11381E-03   -0.41978E-04  2464   0.102E-01    0.590E-02
DAV:  14    -0.116886011732E+04   -0.22074E-04   -0.57687E-04  2960   0.118E-01
   1 F= -.11688601E+04 E0= -.11688601E+04  d E =-.943778E-37
```

VASP's list of core levels for the supercell without the hole has it at -524.9958 eV. So the hole adds (-1168.860) − (-886.970) + (-524.996) + 0.606 = -806.280 eV to the level's depth.

| Site | Depth (eV) | Hole taken from | What it adds (eV) | Sum (eV) |
| --- | --- | --- | --- | --- |
| Li1 | 46.075 | Li1 | -39.850 | 6.225 |
| O1 | 516.860 | O1 | -644.764 | -127.904 |
| O2 | 517.095 | O2 | -644.775 | -127.679 |
| Sb1 | 528.752 | Sb1 | -806.280 | -277.528 |

### TlSbO4, a competing phase

Within 0.02 Å its space group is P21/c, and its cell of 24 atoms has these vectors in Å, which fix x, y and z: a₁ = (0.0000, 5.3158, 0.0000); a₂ = (-1.4021, 0.0000, 7.3549); a₃ = (7.6854, 0.0000, 0.0021). Each atom's number in VASP's tables for this cell (a supercell has its own), its site and its fractional coordinates are:

(This output is printed above, under “Field gradients at the nuclei of Rb3Li2Tl2Ag2Sb9O27, polymorph F1”.)

(This table is printed above, under “Field gradients at the nuclei of Rb3Li2Tl2Ag2Sb9O27, polymorph F1”.)

The ground state in r²SCAN, on a 5×3×3 mesh, where the highest filled level is at 3.3145 and the lowest empty one at 4.0283 eV. Its core levels, by atom, are:

```
       N       E                     dE             d eps       ncg     rms          rms(c)
DAV:  10    -0.441234109114E+03   -0.40077E-05   -0.14293E-05  3528   0.105E-01
   1 F= -.44123411E+03 E0= -.44123411E+03  d E =-.855741E-13

the core state eigenenergies are
   1-  1s   -513.7389
   2-  1s   -513.7389
   3-  1s   -513.9066
   4-  1s   -513.9066
   5-  1s   -513.9066
   6-  1s   -513.9066
   7-  1s   -513.7389
   8-  1s   -513.7389
   9-  1s   -513.6981
  10-  1s   -513.6981
  11-  1s   -513.6981
  12-  1s   -513.6981
  13-  1s   -513.7083
  14-  1s   -513.7083
  15-  1s   -513.7083
  16-  1s   -513.7083
  17-  1s -30410.8874  2s  -4646.1766  2p  -4176.4983  3s   -915.1709  3p   -760.8594
       3d   -525.4949  4s   -148.3597  4p   -100.6116
  18-  1s -30410.8874  2s  -4646.1766  2p  -4176.4983  3s   -915.1709  3p   -760.8594
       3d   -525.4949  4s   -148.3597  4p   -100.6116
  19-  1s -30410.8874  2s  -4646.1766  2p  -4176.4983  3s   -915.1709  3p   -760.8594
       3d   -525.4949  4s   -148.3597  4p   -100.6116
  20-  1s -30410.8874  2s  -4646.1766  2p  -4176.4983  3s   -915.1709  3p   -760.8594
       3d   -525.4949  4s   -148.3597  4p   -100.6116
  21-  1s -85805.2894  2s -15313.5440  2p -13177.4624  3s  -3668.6104  3p  -3052.1928
       3d  -2415.6717  4s   -823.8701  4p   -620.7504  4d   -382.4857  4f   -118.7255
       5p    -72.5417
  22-  1s -85805.2894  2s -15313.5440  2p -13177.4624  3s  -3668.6104  3p  -3052.1928
       3d  -2415.6717  4s   -823.8701  4p   -620.7504  4d   -382.4857  4f   -118.7255
       5p    -72.5417
  23-  1s -85805.2894  2s -15313.5440  2p -13177.4624  3s  -3668.6104  3p  -3052.1928
       3d  -2415.6717  4s   -823.8701  4p   -620.7504  4d   -382.4857  4f   -118.7255
       5p    -72.5417
  24-  1s -85805.2894  2s -15313.5440  2p -13177.4624  3s  -3668.6104  3p  -3052.1928
       3d  -2415.6717  4s   -823.8701  4p   -620.7504  4d   -382.4857  4f   -118.7255
       5p    -72.5417
```

The ground state in LAK, on a 5×3×3 mesh, where the highest filled level is at 3.5190 and the lowest empty one at 4.4487 eV. Its core levels, by atom, are:

```
       N       E                     dE             d eps       ncg     rms          rms(c)
DAV:  12     0.232063018948E+03   -0.29913E-05   -0.15772E-05  3480   0.577E-02
   1 F= 0.23206302E+03 E0= 0.23206302E+03  d E =-.192917E-23

the core state eigenenergies are
   1-  1s   -514.1583
   2-  1s   -514.1583
   3-  1s   -514.3103
   4-  1s   -514.3103
   5-  1s   -514.3103
   6-  1s   -514.3103
   7-  1s   -514.1583
   8-  1s   -514.1583
   9-  1s   -514.0378
  10-  1s   -514.0378
  11-  1s   -514.0378
  12-  1s   -514.0378
  13-  1s   -514.0640
  14-  1s   -514.0640
  15-  1s   -514.0640
  16-  1s   -514.0640
  17-  1s -30433.5524  2s  -4658.6219  2p  -4190.0713  3s   -919.9117  3p   -765.7227
       3d   -530.9013  4s   -150.4765  4p   -102.6093
  18-  1s -30433.5524  2s  -4658.6219  2p  -4190.0713  3s   -919.9117  3p   -765.7227
       3d   -530.9013  4s   -150.4765  4p   -102.6093
  19-  1s -30433.5524  2s  -4658.6219  2p  -4190.0713  3s   -919.9117  3p   -765.7227
       3d   -530.9013  4s   -150.4765  4p   -102.6093
  20-  1s -30433.5524  2s  -4658.6219  2p  -4190.0713  3s   -919.9117  3p   -765.7227
       3d   -530.9013  4s   -150.4765  4p   -102.6093
  21-  1s -85839.8916  2s -15335.5362  2p -13201.7834  3s  -3678.4426  3p  -3062.6347
       3d  -2427.4415  4s   -828.4574  4p   -625.2758  4d   -387.0827  4f   -122.7761
       5p    -73.9392
  22-  1s -85839.8916  2s -15335.5362  2p -13201.7834  3s  -3678.4426  3p  -3062.6347
       3d  -2427.4415  4s   -828.4574  4p   -625.2758  4d   -387.0827  4f   -122.7761
       5p    -73.9392
  23-  1s -85839.8916  2s -15335.5362  2p -13201.7834  3s  -3678.4426  3p  -3062.6347
       3d  -2427.4415  4s   -828.4574  4p   -625.2758  4d   -387.0827  4f   -122.7761
       5p    -73.9392
  24-  1s -85839.8916  2s -15335.5362  2p -13201.7834  3s  -3678.4426  3p  -3062.6347
       3d  -2427.4415  4s   -828.4574  4p   -625.2758  4d   -387.0827  4f   -122.7761
       5p    -73.9392
```

A level's depth is the highest filled level less its own energy:

| Site | Shell | Depth in r²SCAN (eV) | Depth in LAK (eV) |
| --- | --- | --- | --- |
| O1 | 1s | 517.053 | 517.677 |
| O2 | 1s | 517.221 | 517.829 |
| O3 | 1s | 517.013 | 517.557 |
| O4 | 1s | 517.023 | 517.583 |
| Sb1 | 3d | 528.809 | 534.420 |
| Tl1 | 4f | 122.040 | 126.295 |

Its holes are made in a supercell of 48 atoms, in which a hole's images lie at least 9.2 Å away. The electron leaves the cell, whose charge a uniform background cancels.

The charge's images are screened by the electrons' permittivity, which r²SCAN gives, for independent particles and at zero frequency, as:

```
  frequency dependent      REAL DIELECTRIC FUNCTION (independent particle, no local field effects) density-density
     E(ev)        X           Y           Z          XY          YZ          ZX
  --------------------------------------------------------------------------------------------------------------
    0.000000    5.061834    5.584971    5.363427    0.000000    0.000000   -0.013275
```

With it, Ewald's sum for a point charge in this supercell gives 0.462 eV, which the images have taken off the hole's energy and is added back.

A hole in O1's 1s shell, on a 3×3×3 mesh. The settings with the hole are below, and then the last cycles without it and with it.

```
ENCUT = 450
LREAL = Auto
NBANDS = 136
ISMEAR = 0
SIGMA = 0.03
METAGGA = R2SCAN
ICORELEVEL = 2
CLNT = 1
CLN = 1
CLL = 0
CLZ = 1
NELECT = 256.0

       N       E                     dE             d eps       ncg     rms          rms(c)
DAV:   9    -0.881782599699E+03    0.93122E-05   -0.49961E-04  4672   0.671E-02    0.427E-02
DAV:  10    -0.881782574840E+03    0.24859E-04   -0.69871E-05  2240   0.344E-02
   1 F= -.88178257E+03 E0= -.88178257E+03  d E =-.432826E-11
the core state eigenenergies are
   1-  1s   -513.1154

       N       E                     dE             d eps       ncg     rms          rms(c)
DAV:  13    -0.101435974785E+04   -0.53936E-04   -0.23006E-04  2792   0.565E-02    0.342E-02
DAV:  14    -0.101435975524E+04   -0.73850E-05   -0.64587E-05  2240   0.367E-02
   1 F= -.10143598E+04 E0= -.10143598E+04  d E =-.217204E-25
```

VASP's list of core levels for the supercell without the hole has it at -513.1154 eV. So the hole adds (-1014.360) − (-881.783) + (-513.115) + 0.462 = -645.231 eV to the level's depth.

A hole in O2's 1s shell, on a 3×3×3 mesh. The settings with the hole are below, and then the last cycles without it and with it.

```
ENCUT = 450
LREAL = Auto
NBANDS = 136
ISMEAR = 0
SIGMA = 0.03
METAGGA = R2SCAN
ICORELEVEL = 2
CLNT = 1
CLN = 1
CLL = 0
CLZ = 1
NELECT = 256.0

       N       E                     dE             d eps       ncg     rms          rms(c)
DAV:   9    -0.881777270637E+03    0.18632E-04   -0.54681E-04  4968   0.721E-02    0.393E-02
DAV:  10    -0.881777249618E+03    0.21019E-04   -0.65553E-05  2240   0.339E-02
   1 F= -.88177725E+03 E0= -.88177725E+03  d E =-.589561E-11
the core state eigenenergies are
   1-  1s   -513.2698

       N       E                     dE             d eps       ncg     rms          rms(c)
DAV:  12    -0.101430646233E+04    0.18304E-03   -0.29355E-03  5072   0.253E-01    0.709E-02
DAV:  13    -0.101430644834E+04    0.13995E-04   -0.47512E-04  3088   0.112E-01
   1 F= -.10143064E+04 E0= -.10143064E+04  d E =-.513034E-18
```

VASP's list of core levels for the supercell without the hole has it at -513.2698 eV. So the hole adds (-1014.306) − (-881.777) + (-513.270) + 0.462 = -645.337 eV to the level's depth.

A hole in O3's 1s shell, on a 3×3×3 mesh. The settings with the hole are below, and then the last cycles without it and with it.

```
ENCUT = 450
LREAL = Auto
NBANDS = 136
ISMEAR = 0
SIGMA = 0.03
METAGGA = R2SCAN
ICORELEVEL = 2
CLNT = 1
CLN = 1
CLL = 0
CLZ = 1
NELECT = 256.0

       N       E                     dE             d eps       ncg     rms          rms(c)
DAV:   9    -0.881780942695E+03    0.45384E-04   -0.11038E-03  5416   0.132E-01    0.434E-02
DAV:  10    -0.881780926159E+03    0.16536E-04   -0.14822E-04  2640   0.467E-02
   1 F= -.88178093E+03 E0= -.88178093E+03  d E =-.395666E-11
the core state eigenenergies are
   1-  1s   -513.0538

       N       E                     dE             d eps       ncg     rms          rms(c)
DAV:  13    -0.101492414268E+04   -0.54457E-04   -0.36596E-04  2984   0.114E-01    0.337E-02
DAV:  14    -0.101492414736E+04   -0.46724E-05   -0.75484E-05  2472   0.494E-02
   1 F= -.10149241E+04 E0= -.10149241E+04  d E =-.290244E-14
```

VASP's list of core levels for the supercell without the hole has it at -513.0538 eV. So the hole adds (-1014.924) − (-881.781) + (-513.054) + 0.462 = -645.735 eV to the level's depth.

A hole in Sb1's 3d shell, on a 3×3×3 mesh. The settings with the hole are below, and then the last cycles without it and with it.

```
ENCUT = 450
LREAL = Auto
NBANDS = 141
ISMEAR = 0
SIGMA = 0.03
NELECT = 266.0
METAGGA = R2SCAN
ICORELEVEL = 2
CLNT = 2
CLN = 3
CLL = 2
CLZ = 1

       N       E                     dE             d eps       ncg     rms          rms(c)
DAV:   8    -0.881684151851E+03    0.13703E-03   -0.15408E-04  3135   0.806E-02    0.315E-02
DAV:   9    -0.881684168236E+03   -0.16385E-04   -0.35439E-04  4375   0.107E-01
   1 F= -.88168417E+03 E0= -.88168417E+03  d E =-.144420E-26
the core state eigenenergies are
  33-  1s -30410.2692  2s  -4645.5590  2p  -4175.8806  3s   -914.5546  3p   -760.2431
       3d   -524.8784  4s   -147.7452  4p    -99.9972

       N       E                     dE             d eps       ncg     rms          rms(c)
DAV:  13    -0.116390084788E+04    0.17940E-03   -0.11279E-03  6252   0.212E-01    0.820E-02
DAV:  14    -0.116390085659E+04   -0.87094E-05   -0.15467E-04  3168   0.539E-02
   1 F= -.11639009E+04 E0= -.11639009E+04  d E =-.194660E-15
```

VASP's list of core levels for the supercell without the hole has it at -524.8784 eV. So the hole adds (-1163.901) − (-881.684) + (-524.878) + 0.462 = -806.633 eV to the level's depth.

A hole in Tl1's 4f shell, on a 3×3×3 mesh. The settings with the hole are below, and then the last cycles without it and with it.

```
ENCUT = 450
LREAL = Auto
NBANDS = 142
ISMEAR = 0
SIGMA = 0.03
NELECT = 268.0
METAGGA = R2SCAN
ICORELEVEL = 2
CLNT = 3
CLN = 4
CLL = 3
CLZ = 1

       N       E                     dE             d eps       ncg     rms          rms(c)
DAV:   8    -0.881956562098E+03    0.11709E-03   -0.12428E-03  4792   0.118E-01    0.310E-02
DAV:   9    -0.881956552181E+03    0.99172E-05   -0.71824E-05  2518   0.548E-02
   1 F= -.88195655E+03 E0= -.88195655E+03  d E =-.157741E-43
the core state eigenenergies are
  41-  1s -85804.6159  2s -15312.8732  2p -13176.7914  3s  -3667.9433  3p  -3051.5257
       3d  -2415.0042  4s   -823.2086  4p   -620.0895  4d   -381.8253  4f   -118.0656
       5p    -71.8885

       N       E                     dE             d eps       ncg     rms          rms(c)
DAV:  10    -0.113265615870E+04   -0.15580E-04   -0.19942E-03  6064   0.301E-01    0.662E-02
DAV:  11    -0.113265611836E+04    0.40337E-04   -0.31794E-04  4204   0.781E-02
   1 F= -.11326561E+04 E0= -.11326561E+04  d E =-.358548E-22
```

VASP's list of core levels for the supercell without the hole has it at -118.0656 eV. So the hole adds (-1132.656) − (-881.957) + (-118.066) + 0.462 = -368.303 eV to the level's depth.

| Site | Depth (eV) | Hole taken from | What it adds (eV) | Sum (eV) |
| --- | --- | --- | --- | --- |
| O1 | 517.053 | O1 | -645.231 | -128.177 |
| O2 | 517.221 | O2 | -645.337 | -128.116 |
| O3 | 517.013 | O3 | -645.735 | -128.723 |
| O4 | 517.023 | O3 | -645.735 | -128.712 |
| Sb1 | 528.809 | Sb1 | -806.633 | -277.824 |
| Tl1 | 122.040 | Tl1 | -368.303 | -246.263 |

### RbSbO3, a competing phase

Within 0.02 Å its space group is R-3, and its cell of 10 atoms has these vectors in Å, which fix x, y and z: a₁ = (-5.4288, 0.0000, 0.0000); a₂ = (2.7144, -4.7015, 0.0000); a₃ = (2.7144, 1.5672, 6.4239). Each atom's number in VASP's tables for this cell (a supercell has its own), its site and its fractional coordinates are:

(This output is printed above, under “Field gradients at the nuclei of Rb3Li2Tl2Ag2Sb9O27, polymorph F1”.)

(This table is printed above, under “NMR shieldings of Rb3Li2Tl2Ag2Sb9O27, polymorph F1”.)

The ground state in r²SCAN, on a 6×5×4 mesh, where the highest filled level is at 1.6149 and the lowest empty one at 5.1046 eV. Its core levels, by atom, are:

```
       N       E                     dE             d eps       ncg     rms          rms(c)
DAV:  12    -0.137257116944E+03   -0.10534E-05   -0.13374E-06  5360   0.193E-02
   1 F= -.13725712E+03 E0= -.13725712E+03  d E =-.276339E-18

the core state eigenenergies are
   1-  1s   -514.8423
   2-  1s   -514.8425
   3-  1s   -514.8423
   4-  1s   -514.8426
   5-  1s   -514.8423
   6-  1s   -514.8426
   7-  1s -15104.8512  2s  -2026.9371  2p  -1800.6237  3s   -300.8398  3p   -226.9755
       3d   -104.3969
   8-  1s -15104.8512  2s  -2026.9371  2p  -1800.6236  3s   -300.8398  3p   -226.9755
       3d   -104.3968
   9-  1s -30412.0465  2s  -4647.3465  2p  -4177.6680  3s   -916.3364  3p   -762.0249
       3d   -526.6614  4s   -149.5160  4p   -101.7676
  10-  1s -30412.0465  2s  -4647.3465  2p  -4177.6680  3s   -916.3364  3p   -762.0249
       3d   -526.6614  4s   -149.5160  4p   -101.7677
```

The ground state in LAK, on a 6×5×4 mesh, where the highest filled level is at 1.6988 and the lowest empty one at 5.3398 eV. Its core levels, by atom, are:

```
       N       E                     dE             d eps       ncg     rms          rms(c)
DAV:  27     0.462042920981E+02    0.13801E-05   -0.83884E-07  4704   0.191E-02
   1 F= 0.46204292E+02 E0= 0.46204292E+02  d E =-.167217E-28

the core state eigenenergies are
   1-  1s   -515.4057
   2-  1s   -515.4059
   3-  1s   -515.4028
   4-  1s   -515.4031
   5-  1s   -515.4028
   6-  1s   -515.4030
   7-  1s -15120.6077  2s  -2035.0773  2p  -1809.6479  3s   -304.5750  3p   -230.4717
       3d   -107.3338
   8-  1s -15120.6076  2s  -2035.0773  2p  -1809.6478  3s   -304.5750  3p   -230.4717
       3d   -107.3338
   9-  1s -30434.8177  2s  -4659.8984  2p  -4191.3476  3s   -921.1865  3p   -766.9975
       3d   -532.1766  4s   -151.7458  4p   -103.8791
  10-  1s -30434.8178  2s  -4659.8984  2p  -4191.3477  3s   -921.1866  3p   -766.9975
       3d   -532.1767  4s   -151.7458  4p   -103.8792
```

A level's depth is the highest filled level less its own energy:

| Site | Shell | Depth in r²SCAN (eV) | Depth in LAK (eV) |
| --- | --- | --- | --- |
| O1 | 1s | 516.457 | 517.103 |
| Rb1 | 3d | 106.012 | 109.033 |
| Sb1 | 3d | 528.276 | 533.875 |

Its holes are made in a supercell of 40 atoms, in which a hole's images lie at least 9.0 Å away. The electron leaves the cell, whose charge a uniform background cancels.

The charge's images are screened by the electrons' permittivity, which r²SCAN gives, for independent particles and at zero frequency, as:

```
  frequency dependent      REAL DIELECTRIC FUNCTION (independent particle, no local field effects) density-density
     E(ev)        X           Y           Z          XY          YZ          ZX
  --------------------------------------------------------------------------------------------------------------
    0.000000    3.322541    3.322541    3.200398    0.002792    0.000000   -0.000000
```

With it, Ewald's sum for a point charge in this supercell gives 0.725 eV, which the images have taken off the hole's energy and is added back.

A hole in O1's 1s shell, on a 2×2×2 mesh. The settings with the hole are below, and then the last cycles without it and with it.

```
ENCUT = 450
LREAL = Auto
NBANDS = 128
ISMEAR = 0
SIGMA = 0.03
METAGGA = R2SCAN
ICORELEVEL = 2
CLNT = 1
CLN = 1
CLL = 0
CLZ = 1
NELECT = 240.0

       N       E                     dE             d eps       ncg     rms          rms(c)
DAV:   6    -0.530752088326E+03    0.96953E-04   -0.53749E-04  2608   0.113E-01    0.706E-02
DAV:   7    -0.530752097127E+03   -0.88019E-05   -0.20323E-04  1816   0.524E-02
   1 F= -.53075210E+03 E0= -.53075210E+03  d E =-.359977E-22
the core state eigenenergies are
   1-  1s   -516.4912

       N       E                     dE             d eps       ncg     rms          rms(c)
DAV:  13    -0.659865134810E+03   -0.16636E-03   -0.11960E-03  2400   0.164E-01    0.477E-02
DAV:  14    -0.659865130020E+03    0.47896E-05   -0.26376E-04  1768   0.676E-02
   1 F= -.65986513E+03 E0= -.65986513E+03  d E =-.852623E-15
```

VASP's list of core levels for the supercell without the hole has it at -516.4912 eV. So the hole adds (-659.865) − (-530.752) + (-516.491) + 0.725 = -644.879 eV to the level's depth.

A hole in Rb1's 3d shell, on a 2×2×2 mesh. The settings with the hole are below, and then the last cycles without it and with it.

```
ENCUT = 450
LREAL = Auto
NBANDS = 129
ISMEAR = 0
SIGMA = 0.03
NELECT = 242.0
METAGGA = R2SCAN
ICORELEVEL = 2
CLNT = 2
CLN = 3
CLL = 2
CLZ = 1

       N       E                     dE             d eps       ncg     rms          rms(c)
DAV:  10    -0.533109186546E+03    0.23694E-03   -0.15432E-03  2415   0.140E-01    0.655E-02
DAV:  11    -0.533109204959E+03   -0.18414E-04   -0.22515E-04  1985   0.550E-02
   1 F= -.53310920E+03 E0= -.53310920E+03  d E =-.239696E-20
the core state eigenenergies are
  25-  1s -15106.1527  2s  -2028.2372  2p  -1801.9239  3s   -302.1375  3p   -228.2731
       3d   -105.6943

       N       E                     dE             d eps       ncg     rms          rms(c)
DAV:  14    -0.637992371991E+03    0.10823E-03   -0.58298E-04  2320   0.876E-02    0.681E-01
DAV:  15    -0.637992346330E+03    0.25661E-04   -0.29639E-04  2312   0.571E-02
   1 F= -.63799235E+03 E0= -.63799235E+03  d E =-.178765E-12
```

VASP's list of core levels for the supercell without the hole has it at -105.6943 eV. So the hole adds (-637.992) − (-533.109) + (-105.694) + 0.725 = -209.852 eV to the level's depth.

A hole in Sb1's 3d shell, on a 2×2×2 mesh. The settings with the hole are below, and then the last cycles without it and with it.

```
ENCUT = 450
LREAL = Auto
NBANDS = 133
ISMEAR = 0
SIGMA = 0.03
NELECT = 250.0
METAGGA = R2SCAN
ICORELEVEL = 2
CLNT = 3
CLN = 3
CLL = 2
CLZ = 1

       N       E                     dE             d eps       ncg     rms          rms(c)
DAV:   6    -0.530634466806E+03    0.22663E-03   -0.15331E-03  2794   0.214E-01    0.372E-02
DAV:   7    -0.530634460487E+03    0.63191E-05   -0.80160E-05  1457   0.539E-02
   1 F= -.53063446E+03 E0= -.53063446E+03  d E =-.169224E-25
the core state eigenenergies are
  33-  1s -30413.6690  2s  -4648.9704  2p  -4179.2917  3s   -917.9630  3p   -763.6515
       3d   -528.2878  4s   -151.1470  4p   -103.3991

       N       E                     dE             d eps       ncg     rms          rms(c)
DAV:  12    -0.809318040472E+03   -0.57382E-04   -0.53356E-04  3013   0.197E-01    0.575E-02
DAV:  13    -0.809318029517E+03    0.10955E-04   -0.18110E-04  1899   0.802E-02
   1 F= -.80931803E+03 E0= -.80931803E+03  d E =-.819616E-33
```

VASP's list of core levels for the supercell without the hole has it at -528.2878 eV. So the hole adds (-809.318) − (-530.634) + (-528.288) + 0.725 = -806.246 eV to the level's depth.

| Site | Depth (eV) | Hole taken from | What it adds (eV) | Sum (eV) |
| --- | --- | --- | --- | --- |
| O1 | 516.457 | O1 | -644.879 | -128.422 |
| Rb1 | 106.012 | Rb1 | -209.852 | -103.841 |
| Sb1 | 528.276 | Sb1 | -806.246 | -277.970 |

### TlSbO3, a competing phase

Within 0.02 Å its space group is R-3, and its cell of 10 atoms has these vectors in Å, which fix x, y and z: a₁ = (2.6648, 4.6156, 0.0000); a₂ = (-2.6648, 4.6156, 0.0000); a₃ = (0.0000, -3.0770, 7.0488). Each atom's number in VASP's tables for this cell (a supercell has its own), its site and its fractional coordinates are:

(This output is printed above, under “NMR shieldings of Rb3Li2Tl2Ag2Sb9O27, polymorph F1”.)

(This table is printed above, under “NMR shieldings of Rb3Li2Tl2Ag2Sb9O27, polymorph F1”.)

The ground state in r²SCAN, on a 5×5×4 mesh, where the highest filled level is at 2.1906 and the lowest empty one at 5.0064 eV. Its core levels, by atom, are:

```
       N       E                     dE             d eps       ncg     rms          rms(c)
DAV:   9    -0.207632136540E+03    0.35842E-06   -0.10786E-06  3652   0.613E-02
   1 F= -.20763214E+03 E0= -.20763214E+03  d E =-.216341E-27

the core state eigenenergies are
   1-  1s   -515.8865
   2-  1s   -515.8865
   3-  1s   -515.8865
   4-  1s   -515.8870
   5-  1s   -515.8870
   6-  1s   -515.8869
   7-  1s -30412.9085  2s  -4648.2140  2p  -4178.5345  3s   -917.2158  3p   -762.9043
       3d   -527.5396  4s   -150.4178  4p   -102.6724
   8-  1s -30412.9085  2s  -4648.2140  2p  -4178.5345  3s   -917.2158  3p   -762.9043
       3d   -527.5396  4s   -150.4178  4p   -102.6724
   9-  1s -85807.2421  2s -15315.5520  2p -13179.4737  3s  -3670.5636  3p  -3054.1451
       3d  -2417.6343  4s   -825.7522  4p   -622.6286  4d   -384.3622  4f   -120.5927
       5p    -74.2377
  10-  1s -85807.2418  2s -15315.5518  2p -13179.4734  3s  -3670.5634  3p  -3054.1449
       3d  -2417.6340  4s   -825.7519  4p   -622.6283  4d   -384.3619  4f   -120.5924
       5p    -74.2374
```

The ground state in LAK, on a 5×5×4 mesh, where the highest filled level is at 2.3518 and the lowest empty one at 5.3553 eV. Its core levels, by atom, are:

```
       N       E                     dE             d eps       ncg     rms          rms(c)
DAV:  14     0.125943124205E+03   -0.11005E-05   -0.36878E-07  3612   0.204E-02
   1 F= 0.12594312E+03 E0= 0.12594312E+03  d E =-.108889E-91

the core state eigenenergies are
   1-  1s   -516.3736
   2-  1s   -516.3726
   3-  1s   -516.3733
   4-  1s   -516.3740
   5-  1s   -516.3738
   6-  1s   -516.3730
   7-  1s -30435.6277  2s  -4660.7144  2p  -4192.1626  3s   -922.0151  3p   -767.8260
       3d   -533.0040  4s   -152.5983  4p   -104.7346
   8-  1s -30435.6277  2s  -4660.7144  2p  -4192.1626  3s   -922.0151  3p   -767.8260
       3d   -533.0040  4s   -152.5983  4p   -104.7346
   9-  1s -85841.9603  2s -15337.6571  2p -13203.9082  3s  -3680.4926  3p  -3064.6832
       3d  -2429.5020  4s   -830.4120  4p   -627.2275  4d   -389.0329  4f   -124.7092
       5p    -75.5673
  10-  1s -85841.9600  2s -15337.6568  2p -13203.9080  3s  -3680.4923  3p  -3064.6830
       3d  -2429.5017  4s   -830.4117  4p   -627.2273  4d   -389.0326  4f   -124.7090
       5p    -75.5671
```

A level's depth is the highest filled level less its own energy:

| Site | Shell | Depth in r²SCAN (eV) | Depth in LAK (eV) |
| --- | --- | --- | --- |
| O1 | 1s | 518.077 | 518.725 |
| Sb1 | 3d | 529.730 | 535.356 |
| Tl1 | 4f | 122.783 | 127.061 |

Its holes are made in a supercell of 40 atoms, in which a hole's images lie at least 9.4 Å away. The electron leaves the cell, whose charge a uniform background cancels.

The charge's images are screened by the electrons' permittivity, which r²SCAN gives, for independent particles and at zero frequency, as:

```
  frequency dependent      REAL DIELECTRIC FUNCTION (independent particle, no local field effects) density-density
     E(ev)        X           Y           Z          XY          YZ          ZX
  --------------------------------------------------------------------------------------------------------------
    0.000000    4.237777    4.237777    4.089208   -0.001263   -0.000000   -0.000000
```

With it, Ewald's sum for a point charge in this supercell gives 0.559 eV, which the images have taken off the hole's energy and is added back.

A hole in O1's 1s shell, on a 2×2×2 mesh. The settings with the hole are below, and then the last cycles without it and with it.

```
ENCUT = 450
LREAL = Auto
NBANDS = 112
ISMEAR = 0
SIGMA = 0.03
METAGGA = R2SCAN
ICORELEVEL = 2
CLNT = 1
CLN = 1
CLL = 0
CLZ = 1
NELECT = 208.0

       N       E                     dE             d eps       ncg     rms          rms(c)
DAV:   6    -0.832680162868E+03    0.11845E-03   -0.58120E-04  2336   0.103E-01    0.714E-02
DAV:   7    -0.832680196592E+03   -0.33724E-04   -0.37494E-04  2368   0.834E-02
   1 F= -.83268020E+03 E0= -.83268020E+03  d E =-.151771E-12
the core state eigenenergies are
   1-  1s   -515.2741

       N       E                     dE             d eps       ncg     rms          rms(c)
DAV:  13    -0.963145101388E+03    0.70045E-04   -0.64811E-04  2000   0.117E-01    0.734E-02
DAV:  14    -0.963145090175E+03    0.11213E-04   -0.24747E-04  1712   0.572E-02
   1 F= -.96314509E+03 E0= -.96314509E+03  d E =-.110940E-26
```

VASP's list of core levels for the supercell without the hole has it at -515.2741 eV. So the hole adds (-963.145) − (-832.680) + (-515.274) + 0.559 = -645.180 eV to the level's depth.

A hole in Sb1's 3d shell, on a 2×2×2 mesh. The settings with the hole are below, and then the last cycles without it and with it.

```
ENCUT = 450
LREAL = Auto
NBANDS = 117
ISMEAR = 0
SIGMA = 0.03
NELECT = 218.0
METAGGA = R2SCAN
ICORELEVEL = 2
CLNT = 2
CLN = 3
CLL = 2
CLZ = 1

       N       E                     dE             d eps       ncg     rms          rms(c)
DAV:   6    -0.832567657628E+03    0.39118E-03   -0.40354E-03  1576   0.379E-01    0.446E-02
DAV:   7    -0.832567667236E+03   -0.96078E-05   -0.23469E-04   976   0.684E-02
   1 F= -.83256767E+03 E0= -.83256767E+03  d E =-.265642E-14
the core state eigenenergies are
  25-  1s -30412.2628  2s  -4647.5693  2p  -4177.8897  3s   -916.5736  3p   -762.2620
       3d   -526.8971  4s   -149.7793  4p   -102.0343

       N       E                     dE             d eps       ncg     rms          rms(c)
DAV:  12    -0.111269040782E+04    0.72487E-04   -0.29467E-04  1192   0.116E-01    0.367E-02
DAV:  13    -0.111269037285E+04    0.34968E-04   -0.96341E-05   800   0.251E-01
   1 F= -.11126904E+04 E0= -.11126904E+04  d E =-.461978E-17
```

VASP's list of core levels for the supercell without the hole has it at -526.8971 eV. So the hole adds (-1112.690) − (-832.568) + (-526.897) + 0.559 = -806.461 eV to the level's depth.

A hole in Tl1's 4f shell, on a 2×2×2 mesh. The settings with the hole are below, and then the last cycles without it and with it.

```
ENCUT = 450
LREAL = Auto
NBANDS = 118
ISMEAR = 0
SIGMA = 0.03
NELECT = 220.0
METAGGA = R2SCAN
ICORELEVEL = 2
CLNT = 3
CLN = 4
CLL = 3
CLZ = 1

       N       E                     dE             d eps       ncg     rms          rms(c)
DAV:   6    -0.832498315645E+03    0.36740E-04   -0.10925E-03  1352   0.119E-01    0.407E-02
DAV:   7    -0.832498336203E+03   -0.20558E-04   -0.91970E-05   664   0.442E-02
   1 F= -.83249834E+03 E0= -.83249834E+03  d E =-.199608E-98
the core state eigenenergies are
  33-  1s -85806.5708  2s -15314.8834  2p -13178.8048  3s  -3669.8985  3p  -3053.4801
       3d  -2416.9688  4s   -825.0925  4p   -621.9695  4d   -383.7035  4f   -119.9345
       5p    -73.5865

       N       E                     dE             d eps       ncg     rms          rms(c)
DAV:  12    -0.108094555225E+04   -0.33465E-04   -0.63788E-04  1336   0.120E-01    0.327E-02
DAV:  13    -0.108094557605E+04   -0.23794E-04   -0.13487E-04   776   0.883E-02
   1 F= -.10809456E+04 E0= -.10809456E+04  d E =-.599736E-48
```

VASP's list of core levels for the supercell without the hole has it at -119.9345 eV. So the hole adds (-1080.946) − (-832.498) + (-119.934) + 0.559 = -367.823 eV to the level's depth.

| Site | Depth (eV) | Hole taken from | What it adds (eV) | Sum (eV) |
| --- | --- | --- | --- | --- |
| O1 | 518.077 | O1 | -645.180 | -127.103 |
| Sb1 | 529.730 | Sb1 | -806.461 | -276.731 |
| Tl1 | 122.783 | Tl1 | -367.823 | -245.040 |

### Ag, a competing phase

Within 0.02 Å its space group is Fm-3m, and its cell of 1 atom has these vectors in Å, which fix x, y and z: a₁ = (0.0000, 2.0382, 2.0382); a₂ = (2.0382, 0.0000, 2.0382); a₃ = (2.0382, 2.0382, 0.0000). Each atom's number in VASP's tables for this cell (a supercell has its own), its site and its fractional coordinates are:

```
  1 Ag1   0.50000 0.50000 0.50000
```

| Site | Atoms in the cell | Neighbours (within 1.2 times either atom's nearest, as they are or scaled by covalent radii, with no atom but hydrogen between; a cation among anions lists only those) |
| --- | --- | --- |
| Ag1 | 1 | 12 Ag at 2.88 Å |

The ground state in r²SCAN, on a 14×14×14 mesh, where the Fermi level is at 7.2591 eV. Its core levels, by atom, are:

```
       N       E                     dE             d eps       ncg     rms          rms(c)
DAV:   9    -0.192454027454E+02    0.10417E-07   -0.12926E-08  2050   0.247E-03
   1 F= -.19245403E+02 E0= -.19244593E+02  d E =-.161924E-02

the core state eigenenergies are
   1-  1s -25425.2666  2s  -3758.7712  2p  -3376.4386  3s   -691.4762  3p   -564.6449
       3d   -364.5905
```

The ground state in LAK, on a 14×14×14 mesh, where the Fermi level is at 7.8200 eV. Its core levels, by atom, are:

```
       N       E                     dE             d eps       ncg     rms          rms(c)
DAV:   9     0.293468194097E+02    0.10500E-07   -0.53004E-08  2050   0.450E-03
   1 F= 0.29346819E+02 E0= 0.29347677E+02  d E =-.171577E-02

the core state eigenenergies are
   1-  1s -25446.1868  2s  -3770.0643  2p  -3388.7871  3s   -695.7918  3p   -568.9740
       3d   -369.1701
```

A level's depth is the Fermi level less its own energy:

| Site | Shell | Depth in r²SCAN (eV) | Depth in LAK (eV) |
| --- | --- | --- | --- |
| Ag1 | 3d | 371.850 | 376.990 |

Its holes are made in a supercell of 27 atoms, in which a hole's images lie at least 8.6 Å away. It has no gap, so the electron stays in the cell, at the Fermi level.

A hole in Ag1's 3d shell, on a 5×5×5 mesh. The settings with the hole are below, and then the last cycles without it and with it.

```
ENCUT = 450
LREAL = Auto
NBANDS = 165
ISMEAR = 0
SIGMA = 0.1
NELECT = 306.0
METAGGA = R2SCAN
ICORELEVEL = 2
CLNT = 1
CLN = 3
CLL = 2
CLZ = 1

       N       E                     dE             d eps       ncg     rms          rms(c)
DAV:   5    -0.574399924427E+03   -0.13233E-03   -0.10876E-03  7638   0.151E-01    0.162E-02
DAV:   6    -0.574399933184E+03   -0.87566E-05   -0.26106E-05  3689   0.309E-02
   1 F= -.57439993E+03 E0= -.57437677E+03  d E =-.463259E-01
the core state eigenenergies are
   1-  1s -25423.9433  2s  -3757.4801  2p  -3375.1428  3s   -690.2412  3p   -563.4098
       3d   -363.3511

       N       E                     dE             d eps       ncg     rms          rms(c)
DAV:  10    -0.997259953323E+03   -0.60398E-04   -0.10584E-04  4216   0.475E-02    0.255E-02
DAV:  11    -0.997259958418E+03   -0.50955E-05   -0.34777E-05  3906   0.451E-02
   1 F= -.99725996E+03 E0= -.99722874E+03  d E =-.624422E-01
```

VASP's list of core levels for the supercell without the hole has it at -363.3511 eV, and that run has its Fermi level at 8.5966 eV. So the hole adds (-997.229) − (-574.377) + (-363.351) − (8.597) = -794.800 eV to the level's depth.

| Site | Depth (eV) | Hole taken from | What it adds (eV) | Sum (eV) |
| --- | --- | --- | --- | --- |
| Ag1 | 371.850 | Ag1 | -794.800 | -422.950 |

### Shifts

The mean of Li's sums in LiSbO3, weighted by atoms, is 6.225 eV. So Li1's line lies at 7.612 − (6.225) = +1.39 eV from it. The column without the hole is the same difference of the depths alone, and the error bar is how much that changes in LAK.

| Element | Reference | Mean of its sums (eV) |
| --- | --- | --- |
| Li | LiSbO3 | 6.225 |
| O | Rb2Sb4O11 | -127.985 |
| Rb | Rb2Sb4O11 | -103.464 |
| Ag | Ag | -422.950 |
| Sb | Rb2Sb4O11 | -277.664 |
| Tl | TlSbO4 | -246.263 |

| Line | Phase | Site | Atoms | Reference | Shift (eV) | That shell's level, without the hole (eV) | Own hole |
| --- | --- | --- | --- | --- | --- | --- | --- |
| Li 1s | F1-1 | Li1 | 1 | LiSbO3 | +1.39 ± 0.01 | +1.61 | yes |
| Li 1s | F1-1 | Li2 | 1 | LiSbO3 | +1.11 ± 0.01 | +1.39 | yes |
| O 1s | F1-1 | O1 | 1 | Rb2Sb4O11 | +0.90 ± 0.06 | +1.40 | no |
| O 1s | F1-1 | O2 | 1 | Rb2Sb4O11 | +0.77 ± 0.07 | +1.14 | no |
| O 1s | F1-1 | O3 | 1 | Rb2Sb4O11 | +0.49 ± 0.05 | +0.49 | no |
| O 1s | F1-1 | O4 | 1 | Rb2Sb4O11 | +0.94 ± 0.05 | +1.32 | no |
| O 1s | F1-1 | O5 | 1 | Rb2Sb4O11 | +0.87 ± 0.03 | +1.37 | no |
| O 1s | F1-1 | O6 | 1 | Rb2Sb4O11 | +0.72 ± 0.03 | +0.75 | yes |
| O 1s | F1-1 | O7 | 1 | Rb2Sb4O11 | +1.01 ± 0.02 | +1.29 | no |
| O 1s | F1-1 | O8 | 1 | Rb2Sb4O11 | +0.99 ± 0.06 | +1.50 | yes |
| O 1s | F1-1 | O9 | 1 | Rb2Sb4O11 | +0.82 ± 0.05 | +0.94 | yes |
| O 1s | F1-1 | O10 | 1 | Rb2Sb4O11 | +1.03 ± 0.04 | +1.27 | no |
| O 1s | F1-1 | O11 | 1 | Rb2Sb4O11 | +0.90 ± 0.02 | +1.14 | no |
| O 1s | F1-1 | O12 | 1 | Rb2Sb4O11 | +0.50 ± 0.04 | +0.72 | no |
| O 1s | F1-1 | O13 | 1 | Rb2Sb4O11 | +0.99 ± 0.04 | +1.49 | no |
| O 1s | F1-1 | O14 | 1 | Rb2Sb4O11 | +0.98 ± 0.01 | +1.26 | no |
| O 1s | F1-1 | O15 | 1 | Rb2Sb4O11 | +0.37 ± 0.06 | +0.38 | yes |
| O 1s | F1-1 | O16 | 1 | Rb2Sb4O11 | +0.91 ± 0.06 | +1.42 | no |
| O 1s | F1-1 | O17 | 1 | Rb2Sb4O11 | +0.68 ± 0.08 | +1.05 | no |
| O 1s | F1-1 | O18 | 1 | Rb2Sb4O11 | +0.48 ± 0.07 | +0.71 | yes |
| O 1s | F1-1 | O19 | 1 | Rb2Sb4O11 | +0.84 ± 0.02 | +1.07 | yes |
| O 1s | F1-1 | O20 | 1 | Rb2Sb4O11 | +0.88 ± 0.05 | +1.39 | no |
| O 1s | F1-1 | O21 | 1 | Rb2Sb4O11 | +0.49 ± 0.05 | +0.87 | no |
| O 1s | F1-1 | O22 | 1 | Rb2Sb4O11 | +1.07 ± 0.01 | +1.35 | yes |
| O 1s | F1-1 | O23 | 1 | Rb2Sb4O11 | +0.98 ± 0.04 | +1.48 | no |
| O 1s | F1-1 | O24 | 1 | Rb2Sb4O11 | +0.80 ± 0.05 | +0.84 | no |
| O 1s | F1-1 | O25 | 1 | Rb2Sb4O11 | +0.86 ± 0.06 | +1.23 | yes |
| O 1s | F1-1 | O26 | 1 | Rb2Sb4O11 | +1.04 ± 0.01 | +1.33 | no |
| O 1s | F1-1 | O27 | 1 | Rb2Sb4O11 | +0.48 ± 0.06 | +0.59 | no |
| O 1s | Rb2Sb4O11 | O1 | 4 | Rb2Sb4O11 | -0.37 ± <0.01 | -0.33 | yes |
| O 1s | Rb2Sb4O11 | O2 | 2 | Rb2Sb4O11 | +0.13 ± 0.01 | +0.03 | no |
| O 1s | Rb2Sb4O11 | O3 | 4 | Rb2Sb4O11 | +0.08 ± 0.01 | -0.01 | no |
| O 1s | Rb2Sb4O11 | O4 | 2 | Rb2Sb4O11 | +0.32 ± 0.01 | +0.44 | no |
| O 1s | Rb2Sb4O11 | O5 | 2 | Rb2Sb4O11 | +0.11 ± 0.01 | +0.01 | yes |
| O 1s | Rb2Sb4O11 | O6 | 4 | Rb2Sb4O11 | -0.19 ± 0.02 | -0.18 | yes |
| O 1s | Rb2Sb4O11 | O7 | 2 | Rb2Sb4O11 | -0.36 ± 0.01 | -0.32 | no |
| O 1s | Rb2Sb4O11 | O8 | 2 | Rb2Sb4O11 | +0.77 ± 0.01 | +0.89 | yes |
| O 1s | LiSbO3 | O1 | 8 | Rb2Sb4O11 | +0.08 ± 0.02 | +0.07 | yes |
| O 1s | LiSbO3 | O2 | 4 | Rb2Sb4O11 | +0.31 ± 0.03 | +0.30 | yes |
| O 1s | TlSbO4 | O1 | 4 | Rb2Sb4O11 | -0.19 ± 0.03 | +0.26 | yes |
| O 1s | TlSbO4 | O2 | 4 | Rb2Sb4O11 | -0.13 ± 0.04 | +0.43 | yes |
| O 1s | TlSbO4 | O3 | 4 | Rb2Sb4O11 | -0.74 ± 0.11 | +0.22 | yes |
| O 1s | TlSbO4 | O4 | 4 | Rb2Sb4O11 | -0.73 ± 0.09 | +0.23 | no |
| O 1s | RbSbO3 | O1 | 6 | Rb2Sb4O11 | -0.44 ± 0.01 | -0.34 | yes |
| O 1s | TlSbO3 | O1 | 6 | Rb2Sb4O11 | +0.88 ± <0.01 | +1.28 | yes |
| Rb 3d | F1-1 | Rb1 | 1 | Rb2Sb4O11 | +0.50 ± 0.03 | +0.80 | yes |
| Rb 3d | F1-1 | Rb2 | 1 | Rb2Sb4O11 | +0.35 ± 0.02 | +0.68 | yes |
| Rb 3d | F1-1 | Rb3 | 1 | Rb2Sb4O11 | +0.53 ± 0.01 | +0.88 | yes |
| Rb 3d | Rb2Sb4O11 | Rb1 | 2 | Rb2Sb4O11 | +0.15 ± <0.01 | +0.16 | yes |
| Rb 3d | Rb2Sb4O11 | Rb2 | 2 | Rb2Sb4O11 | -0.15 ± <0.01 | -0.16 | yes |
| Rb 3d | RbSbO3 | Rb1 | 2 | Rb2Sb4O11 | -0.38 ± 0.07 | -0.14 | yes |
| Ag 3d | F1-1 | Ag1 | 1 | Ag | -1.16 ± 0.19 | -2.57 | yes |
| Ag 3d | F1-1 | Ag2 | 1 | Ag | -1.33 ± 0.15 | -2.88 | yes |
| Sb 3d | F1-1 | Sb1 | 1 | Rb2Sb4O11 | +0.91 ± 0.02 | +1.14 | yes |
| Sb 3d | F1-1 | Sb2 | 1 | Rb2Sb4O11 | +1.03 ± 0.02 | +1.24 | no |
| Sb 3d | F1-1 | Sb3 | 1 | Rb2Sb4O11 | +1.10 ± 0.01 | +1.30 | no |
| Sb 3d | F1-1 | Sb4 | 1 | Rb2Sb4O11 | +1.11 ± 0.01 | +1.31 | no |
| Sb 3d | F1-1 | Sb5 | 1 | Rb2Sb4O11 | +0.97 ± 0.02 | +1.20 | no |
| Sb 3d | F1-1 | Sb6 | 1 | Rb2Sb4O11 | +0.93 ± 0.02 | +1.16 | no |
| Sb 3d | F1-1 | Sb7 | 1 | Rb2Sb4O11 | +1.08 ± 0.01 | +1.28 | no |
| Sb 3d | F1-1 | Sb8 | 1 | Rb2Sb4O11 | +1.12 ± 0.01 | +1.32 | yes |
| Sb 3d | F1-1 | Sb9 | 1 | Rb2Sb4O11 | +1.04 ± 0.02 | +1.24 | no |
| Sb 3d | Rb2Sb4O11 | Sb1 | 2 | Rb2Sb4O11 | -0.11 ± <0.01 | -0.12 | no |
| Sb 3d | Rb2Sb4O11 | Sb2 | 4 | Rb2Sb4O11 | -0.11 ± 0.01 | -0.12 | yes |
| Sb 3d | Rb2Sb4O11 | Sb3 | 2 | Rb2Sb4O11 | +0.33 ± 0.01 | +0.35 | yes |
| Sb 3d | LiSbO3 | Sb1 | 4 | Rb2Sb4O11 | +0.14 ± 0.01 | +0.16 | yes |
| Sb 3d | TlSbO4 | Sb1 | 4 | Rb2Sb4O11 | -0.16 ± <0.01 | +0.22 | yes |
| Sb 3d | RbSbO3 | Sb1 | 2 | Rb2Sb4O11 | -0.31 ± 0.01 | -0.32 | yes |
| Sb 3d | TlSbO3 | Sb1 | 2 | Rb2Sb4O11 | +0.93 ± 0.01 | +1.14 | yes |
| Tl 4f | F1-1 | Tl1 | 1 | TlSbO4 | +1.20 ± 0.01 | +0.58 | yes |
| Tl 4f | F1-1 | Tl2 | 1 | TlSbO4 | +1.31 ± 0.01 | +0.87 | yes |
| Tl 4f | TlSbO3 | Tl1 | 2 | TlSbO4 | +1.22 ± 0.02 | +0.74 | yes |

The spacing of two elements' lines needs no valence top, and no correction for images while both holes stay compact, so its change from a competing phase is the surer mark. Its error bar is how much the same change, taken from the depths alone, differs in LAK.

| Lines | Phase | Competing phase | Difference of the mean sums (eV) | The same in the competing phase (eV) | Change (eV) |
| --- | --- | --- | --- | --- | --- |
| O 1s − Li 1s | F1-1 | LiSbO3 | -134.652 | -134.054 | -0.60 ± 0.03 |
| Sb 3d − Li 1s | F1-1 | LiSbO3 | -284.105 | -283.754 | -0.35 ± 0.01 |
| Rb 3d − O 1s | F1-1 | Rb2Sb4O11 | 24.170 | 24.521 | -0.35 ± 0.03 |
| Rb 3d − O 1s | F1-1 | RbSbO3 | 24.170 | 24.581 | -0.41 ± 0.09 |
| Sb 3d − O 1s | F1-1 | Rb2Sb4O11 | -149.453 | -149.679 | +0.23 ± 0.03 |
| Sb 3d − O 1s | F1-1 | LiSbO3 | -149.453 | -149.699 | +0.25 ± 0.02 |
| Sb 3d − O 1s | F1-1 | TlSbO4 | -149.453 | -149.392 | -0.06 ± 0.04 |
| Sb 3d − O 1s | F1-1 | RbSbO3 | -149.453 | -149.548 | +0.09 ± 0.03 |
| Sb 3d − O 1s | F1-1 | TlSbO3 | -149.453 | -149.628 | +0.17 ± 0.01 |
| Tl 4f − O 1s | F1-1 | TlSbO4 | -117.835 | -117.831 | +0.00 ± 0.01 |
| Tl 4f − O 1s | F1-1 | TlSbO3 | -117.835 | -117.937 | +0.10 ± 0.03 |
| Sb 3d − Rb 3d | F1-1 | Rb2Sb4O11 | -173.623 | -174.200 | +0.58 ± <0.01 |
| Sb 3d − Rb 3d | F1-1 | RbSbO3 | -173.623 | -174.129 | +0.51 ± 0.06 |
| Tl 4f − Sb 3d | F1-1 | TlSbO4 | 31.618 | 31.561 | +0.06 ± 0.03 |
| Tl 4f − Sb 3d | F1-1 | TlSbO3 | 31.618 | 31.691 | -0.07 ± 0.02 |

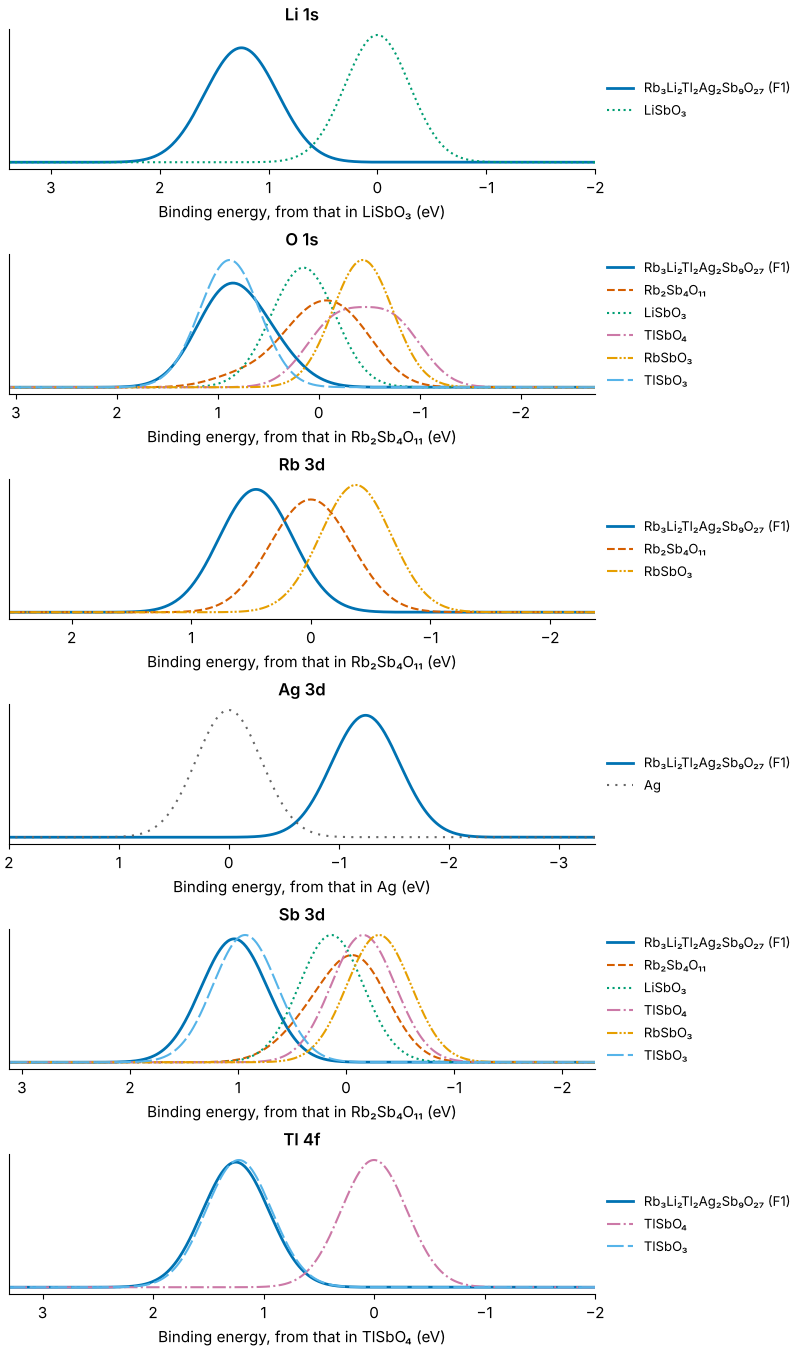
The core-level photoemission lines of Rb3Li2Tl2Ag2Sb9O27 (F1) and of its competing phases, with a core hole, in r²SCAN. Each crystal's energies are counted from its own valence top, or Fermi level if it has no gap, so unless both are metals, an offset between two crystals' lines includes the difference between those zeros. Each panel's zero is the mean line of the phase that its axis names. Lines are drawn 0.7 eV wide, without spin–orbit partners or satellites.

### Wall times

Each is the whole time from the start to the converged result. Like runs can differ several times over from one machine to another.

```
VASP, r²SCAN, core levels, Rb3Li2Tl2Ag2Sb9O27 (F1-1), 45 atoms, 500 eV, 3×3×3 k-points: 24.6 min on 16 virtual CPU cores (AMD EPYC)
VASP, LAK, core levels, Rb3Li2Tl2Ag2Sb9O27 (F1-1), 45 atoms, 500 eV, 3×3×3 k-points: 21.7 min on 16 virtual CPU cores (AMD EPYC)
VASP, r²SCAN, permittivity, Rb3Li2Tl2Ag2Sb9O27 (F1-1), 45 atoms, 450 eV, 4×4×3 k-points: 28.2 min on 16 virtual CPU cores (AMD EPYC)
VASP, r²SCAN, ground state, a hole in Li1's 1s and its K edge, Rb3Li2Tl2Ag2Sb9O27 (F1-1), 90 atoms, 450 eV, 3×2×2 k-points, then 976 bands on 3×3×2: 38.1 min on 16 virtual CPU cores (AMD EPYC)
VASP, r²SCAN, ground state, a hole in Li2's 1s and its K edge, Rb3Li2Tl2Ag2Sb9O27 (F1-1), 90 atoms, 450 eV, 3×2×2 k-points, then 976 bands on 3×3×2: 43.4 min on 16 virtual CPU cores (AMD EPYC)
VASP, r²SCAN, ground state, a hole in O6's 1s and its K edge, Rb3Li2Tl2Ag2Sb9O27 (F1-1), 90 atoms, 450 eV, 3×2×2 k-points, then 976 bands on 3×3×2: 37.9 min on 16 virtual CPU cores (AMD EPYC)
VASP, r²SCAN, ground state, a hole in O8's 1s and its K edge, Rb3Li2Tl2Ag2Sb9O27 (F1-1), 90 atoms, 450 eV, 3×2×2 k-points, then 976 bands on 3×3×2: 43.1 min on 16 virtual CPU cores (Intel(R) Xeon(R) Processor @ 2.80GHz)
VASP, r²SCAN, ground state, a hole in O9's 1s and its K edge, Rb3Li2Tl2Ag2Sb9O27 (F1-1), 90 atoms, 450 eV, 3×2×2 k-points, then 976 bands on 3×3×2: 46.3 min on 16 virtual CPU cores (AMD EPYC)
VASP, r²SCAN, ground state, a hole in O15's 1s and its K edge, Rb3Li2Tl2Ag2Sb9O27 (F1-1), 90 atoms, 450 eV, 3×2×2 k-points, then 976 bands on 3×3×2: 45.5 min on 16 virtual CPU cores (AMD EPYC)
VASP, r²SCAN, ground state, a hole in O18's 1s and its K edge, Rb3Li2Tl2Ag2Sb9O27 (F1-1), 90 atoms, 450 eV, 3×2×2 k-points, then 976 bands on 3×3×2: 20.1 min on 16 virtual CPU cores (AMD EPYC)
VASP, r²SCAN, ground state, a hole in O19's 1s and its K edge, Rb3Li2Tl2Ag2Sb9O27 (F1-1), 90 atoms, 450 eV, 3×2×2 k-points, then 976 bands on 3×3×2: 18.9 min on 16 virtual CPU cores (AMD EPYC)
VASP, r²SCAN, ground state, a hole in O22's 1s and its K edge, Rb3Li2Tl2Ag2Sb9O27 (F1-1), 90 atoms, 450 eV, 3×2×2 k-points, then 976 bands on 3×3×2: 18.2 min on 16 virtual CPU cores (AMD EPYC)
VASP, r²SCAN, ground state, a hole in O25's 1s and its K edge, Rb3Li2Tl2Ag2Sb9O27 (F1-1), 90 atoms, 450 eV, 3×2×2 k-points, then 976 bands on 3×3×2: 50.3 min on 16 virtual CPU cores (AMD EPYC)
VASP, r²SCAN, ground state and a hole in Rb1's 3d, Rb3Li2Tl2Ag2Sb9O27 (F1-1), 90 atoms, 450 eV, 3×2×2 k-points: 20.9 min on 16 virtual CPU cores (AMD EPYC)
VASP, r²SCAN, ground state and a hole in Rb2's 3d, Rb3Li2Tl2Ag2Sb9O27 (F1-1), 90 atoms, 450 eV, 3×2×2 k-points: 34.1 min on 16 virtual CPU cores (Intel(R) Xeon(R) Processor @ 2.80GHz)
VASP, r²SCAN, ground state and a hole in Rb3's 3d, Rb3Li2Tl2Ag2Sb9O27 (F1-1), 90 atoms, 450 eV, 3×2×2 k-points: 26.9 min on 16 virtual CPU cores (AMD EPYC)
VASP, r²SCAN, ground state and a hole in Ag1's 3d, Rb3Li2Tl2Ag2Sb9O27 (F1-1), 90 atoms, 450 eV, 3×2×2 k-points: 16.3 min on 16 virtual CPU cores (Intel(R) Xeon(R) Processor)
VASP, r²SCAN, ground state and a hole in Ag2's 3d, Rb3Li2Tl2Ag2Sb9O27 (F1-1), 90 atoms, 450 eV, 3×2×2 k-points: 18.2 min on 16 virtual CPU cores (AMD EPYC)
VASP, r²SCAN, ground state and a hole in Sb1's 3d, Rb3Li2Tl2Ag2Sb9O27 (F1-1), 90 atoms, 450 eV, 3×2×2 k-points: 13.9 min on 16 virtual CPU cores (AMD EPYC)
VASP, r²SCAN, ground state and a hole in Sb8's 3d, Rb3Li2Tl2Ag2Sb9O27 (F1-1), 90 atoms, 450 eV, 3×2×2 k-points: 11.3 min on 16 virtual CPU cores (AMD EPYC)
VASP, r²SCAN, ground state and a hole in Tl1's 4f, Rb3Li2Tl2Ag2Sb9O27 (F1-1), 90 atoms, 450 eV, 3×2×2 k-points: 17.7 min on 16 virtual CPU cores (AMD EPYC)
VASP, r²SCAN, ground state and a hole in Tl2's 4f, Rb3Li2Tl2Ag2Sb9O27 (F1-1), 90 atoms, 450 eV, 3×2×2 k-points: 20.7 min on 16 virtual CPU cores (Intel(R) Xeon(R) Processor @ 2.80GHz)
VASP, r²SCAN, core levels, Rb2Sb4O11, 34 atoms, 500 eV, 3×4×3 k-points: 7.2 min on 16 virtual CPU cores (AMD EPYC)
VASP, LAK, core levels, Rb2Sb4O11, 34 atoms, 500 eV, 3×4×3 k-points: 22.5 min on 16 virtual CPU cores (AMD EPYC)
VASP, r²SCAN, permittivity, Rb2Sb4O11, 34 atoms, 450 eV, 4×4×3 k-points: 8.2 min on 16 virtual CPU cores (AMD EPYC)
VASP, r²SCAN, ground state, a hole in O1's 1s and its K edge, Rb2Sb4O11, 68 atoms, 450 eV, 2×2×2 k-points, then 800 bands on 3×3×3: 26.1 min on 16 virtual CPU cores (AMD EPYC)
VASP, r²SCAN, ground state, a hole in O5's 1s and its K edge, Rb2Sb4O11, 68 atoms, 450 eV, 2×2×2 k-points, then 800 bands on 3×3×3: 13.8 min on 16 virtual CPU cores (AMD EPYC)
VASP, r²SCAN, ground state, a hole in O6's 1s and its K edge, Rb2Sb4O11, 68 atoms, 450 eV, 2×2×2 k-points, then 800 bands on 3×3×3: 28.2 min on 16 virtual CPU cores (AMD EPYC)
VASP, r²SCAN, ground state, a hole in O8's 1s and its K edge, Rb2Sb4O11, 68 atoms, 450 eV, 2×2×2 k-points, then 800 bands on 3×3×3: 20.9 min on 16 virtual CPU cores (AMD EPYC)
VASP, r²SCAN, ground state and a hole in Rb1's 3d, Rb2Sb4O11, 68 atoms, 450 eV, 2×2×2 k-points: 5.6 min on 16 virtual CPU cores (AMD EPYC)
VASP, r²SCAN, ground state and a hole in Rb2's 3d, Rb2Sb4O11, 68 atoms, 450 eV, 2×2×2 k-points: 8.9 min on 16 virtual CPU cores (AMD EPYC)
VASP, r²SCAN, ground state and a hole in Sb2's 3d, Rb2Sb4O11, 68 atoms, 450 eV, 2×2×2 k-points: 8.8 min on 16 virtual CPU cores (AMD EPYC)
VASP, r²SCAN, ground state and a hole in Sb3's 3d, Rb2Sb4O11, 68 atoms, 450 eV, 2×2×2 k-points: 9.9 min on 16 virtual CPU cores (AMD EPYC)
VASP, r²SCAN, core levels, LiSbO3, 20 atoms, 500 eV, 5×5×3 k-points: 1.8 min on 16 virtual CPU cores (AMD EPYC)
VASP, LAK, core levels, LiSbO3, 20 atoms, 500 eV, 5×5×3 k-points: 2.1 min on 16 virtual CPU cores (AMD EPYC)
VASP, r²SCAN, permittivity, LiSbO3, 20 atoms, 450 eV, 5×4×3 k-points: 0.97 min on 16 virtual CPU cores (AMD EPYC)
VASP, r²SCAN, ground state, a hole in Li1's 1s and its K edge, LiSbO3, 80 atoms, 450 eV, 2×2×2 k-points, then 688 bands on 3×3×3: 6.0 min on 16 virtual CPU cores (AMD EPYC)
VASP, r²SCAN, ground state, a hole in O1's 1s and its K edge, LiSbO3, 80 atoms, 450 eV, 2×2×2 k-points, then 688 bands on 3×3×3: 19.4 min on 16 virtual CPU cores (AMD EPYC)
VASP, r²SCAN, ground state, a hole in O2's 1s and its K edge, LiSbO3, 80 atoms, 450 eV, 2×2×2 k-points, then 688 bands on 3×3×3: 12.9 min on 16 virtual CPU cores (AMD EPYC)
VASP, r²SCAN, ground state and a hole in Sb1's 3d, LiSbO3, 80 atoms, 450 eV, 2×2×2 k-points: 8.6 min on 16 virtual CPU cores (AMD EPYC)
VASP, r²SCAN, core levels, TlSbO4, 24 atoms, 500 eV, 5×3×3 k-points: 2.6 min on 16 virtual CPU cores (AMD EPYC)
VASP, LAK, core levels, TlSbO4, 24 atoms, 500 eV, 5×3×3 k-points: 4.3 min on 16 virtual CPU cores (AMD EPYC)
VASP, r²SCAN, permittivity, TlSbO4, 24 atoms, 450 eV, 6×5×5 k-points: 7.7 min on 16 virtual CPU cores (AMD EPYC)
VASP, r²SCAN, ground state, a hole in O1's 1s and its K edge, TlSbO4, 48 atoms, 450 eV, 3×3×3 k-points, then 480 bands on 4×3×4: 9.2 min on 16 virtual CPU cores (AMD EPYC)
VASP, r²SCAN, ground state, a hole in O2's 1s and its K edge, TlSbO4, 48 atoms, 450 eV, 3×3×3 k-points, then 480 bands on 4×3×4: 7.7 min on 16 virtual CPU cores (AMD EPYC)
VASP, r²SCAN, ground state, a hole in O3's 1s and its K edge, TlSbO4, 48 atoms, 450 eV, 3×3×3 k-points, then 480 bands on 4×3×4: 17.8 min on 16 virtual CPU cores (AMD EPYC)
VASP, r²SCAN, ground state and a hole in Sb1's 3d, TlSbO4, 48 atoms, 450 eV, 3×3×3 k-points: 8.3 min on 16 virtual CPU cores (AMD EPYC)
VASP, r²SCAN, ground state and a hole in Tl1's 4f, TlSbO4, 48 atoms, 450 eV, 3×3×3 k-points: 6.7 min on 16 virtual CPU cores (AMD EPYC)
VASP, r²SCAN, core levels, RbSbO3, 10 atoms, 500 eV, 6×5×4 k-points: 1.0 min on 16 virtual CPU cores (AMD EPYC)
VASP, LAK, core levels, RbSbO3, 10 atoms, 500 eV, 6×5×4 k-points: 1.7 min on 16 virtual CPU cores (AMD EPYC)
VASP, r²SCAN, permittivity, RbSbO3, 10 atoms, 450 eV, 5×5×4 k-points: 0.73 min on 16 virtual CPU cores (AMD EPYC)
VASP, r²SCAN, ground state, a hole in O1's 1s and its K edge, RbSbO3, 40 atoms, 450 eV, 2×2×2 k-points, then 496 bands on 3×3×3: 8.4 min on 16 virtual CPU cores (AMD EPYC)
VASP, r²SCAN, ground state and a hole in Rb1's 3d, RbSbO3, 40 atoms, 450 eV, 2×2×2 k-points: 2.4 min on 16 virtual CPU cores (AMD EPYC)
VASP, r²SCAN, ground state and a hole in Sb1's 3d, RbSbO3, 40 atoms, 450 eV, 2×2×2 k-points: 3.8 min on 16 virtual CPU cores (AMD EPYC)
VASP, r²SCAN, core levels, TlSbO3, 10 atoms, 500 eV, 5×5×4 k-points: 1.7 min on 16 virtual CPU cores (AMD EPYC)
VASP, LAK, core levels, TlSbO3, 10 atoms, 500 eV, 5×5×4 k-points: 1.9 min on 16 virtual CPU cores (Intel(R) Xeon(R) Processor)
VASP, r²SCAN, permittivity, TlSbO3, 10 atoms, 450 eV, 6×6×4 k-points: 1.4 min on 16 virtual CPU cores (AMD EPYC)
VASP, r²SCAN, ground state, a hole in O1's 1s and its K edge, TlSbO3, 40 atoms, 450 eV, 2×2×2 k-points, then 496 bands on 3×3×3: 5.3 min on 16 virtual CPU cores (AMD EPYC)
VASP, r²SCAN, ground state and a hole in Sb1's 3d, TlSbO3, 40 atoms, 450 eV, 2×2×2 k-points: 2.6 min on 16 virtual CPU cores (AMD EPYC)
VASP, r²SCAN, ground state and a hole in Tl1's 4f, TlSbO3, 40 atoms, 450 eV, 2×2×2 k-points: 1.0 min on 16 virtual CPU cores (AMD EPYC)
VASP, r²SCAN, core levels, Ag, 1 atoms, 500 eV, 14×14×14 k-points: 0.27 min on 16 virtual CPU cores (AMD EPYC)
VASP, LAK, core levels, Ag, 1 atoms, 500 eV, 14×14×14 k-points: 0.28 min on 16 virtual CPU cores (AMD EPYC)
VASP, r²SCAN, ground state and a hole in Ag1's 3d, Ag, 27 atoms, 450 eV, 5×5×5 k-points: 6.8 min on 16 virtual CPU cores (AMD EPYC)
```

Further known sources of error: forms, sites, paths or phases that the search missed; a numerical error that none of the above covers.

## Valence photoemission of Rb3Li2Tl2Ag2Sb9O27, polymorph F1

An X-ray ejects a valence electron from close to a nucleus, where its orbital is much as in the free atom. So the spectrum is the density of filled states, with each element's s, p, d and f parts weighted by that atomic shell's cross-section: I(E) = Σ (σ/s) × D(E), with s the share that is explained below. The weights fall at different rates as the photons harden, so two photon energies tell the orbitals apart.

The states are from r²SCAN, at a cutoff of 500 eV, on the structure that r²SCAN+rVV10 relaxed, and are repeated in LAK, a meta-GGA of another design, for an error bar. Their energies are Kohn–Sham levels, which put localised bands at too small a binding energy. Spin–orbit splitting, satellites, lifetimes and the angle of emission are left out. Spectra are broadened to 0.6 eV at half height.

A cross-section is for a whole electron, while D(E) counts only the part of each state that lies inside the atoms' spheres. So each cross-section is divided by the share of the free atom's orbital that lies inside the same sphere. That is rough where the share is small, as for a cation's empty outer shells.

Nothing bound by more than 34 eV is shown.

Ordering of polymorph F1: F1-1, P1, 45 atoms, standing for orderings with 78% of the polymorph's weight at 300 K. Taken as metals: Ag.

For reference, Rb2Sb4O11, LiSbO3, TlSbO4, RbSbO3, TlSbO3 and Ag are relaxed in the same way and put through the same calculation. They made up the lowest mixture of competing phases at 0 K in the learned potential of the structure search. DFT may favour another mixture, so a sample that split could hold other phases, with other spectra.

The cross-sections are calculated for free atoms in their ground configurations, in the Hartree–Fock–Slater model, without relativity. For each electron of a shell l they are σ = (4π²αω/3)[l R(l − 1)² + (l + 1) R(l + 1)²]/(2l + 1), with R the radial dipole integral to the continuum. Each orbital is given the cross-section of the element's outermost shell of that kind. Where the filled s or p shell beneath is in the valence too, states within 6 eV of that deep band's peak are given the deep shell's cross-section instead. A d or f part with no such shell in the valence is mostly the neighbours' tails, and gets no weight.

| Shell | Level in the free atom (eV) | Barns per electron at 1.5 keV | Barns per electron at 6 keV | Radius set for the sphere (Å) | Share inside it |
| --- | --- | --- | --- | --- | --- |
| Li 2s | -5.5 | 10.7 | 0.123 | 1.28 | 0.203 |
| Li 2p | -3.5 | 0.0302 | 0.0000921 | 1.28 | 0.132 |
| O 2s | -29.2 | 934 | 18.3 | 0.85 | 0.85 |
| O 2p | -14.2 | 63.5 | 0.31 | 0.85 | 0.778 |
| Rb 5s | -4.0 | 94.8 | 5.84 | 1.45 | 0.0643 |
| Rb 4s | -35.6 | 1690 | 105 | 1.45 | 0.981 |
| Rb 5p | -2.5 | 39.7 | 1.16 | 1.45 | 0.0171 |
| Rb 4p | -20.1 | 1380 | 40.5 | 1.45 | 0.94 |
| Ag 5s | -6.4 | 271 | 18.3 | 1.45 | 0.375 |
| Ag 4d | -12.7 | 2100 | 24.3 | 1.45 | 0.969 |
| Sb 5s | -14.9 | 737 | 50.7 | 1.39 | 0.737 |
| Sb 5p | -7.3 | 516 | 23.3 | 1.39 | 0.503 |
| Sb 4d | -43.0 | 4230 | 58.2 | 1.39 | 0.998 |
| Tl 6s | -10.0 | 470 | 36.6 | 1.45 | 0.576 |
| Tl 5d | -24.0 | 3410 | 132 | 1.45 | 0.985 |
| Tl 6p | -4.6 | 237 | 17.1 | 1.45 | 0.273 |
| Rb 4d | -1.8 | 39.5 | 0.28 | 1.45 | 0.128 |
| Ag 5p | -3.3 | 85 | 3.48 | 1.45 | 0.101 |

### Rb3Li2Tl2Ag2Sb9O27, polymorph F1, ordering F1-1

In r²SCAN, on a 4×4×3 mesh, the highest filled level is at 3.5544 eV. The settings and the last cycles are below, and then, as a sample of VASP's projections, those of the highest filled band at the first k-point. The atoms are 2 Li, 27 O, 3 Rb, 2 Ag, 9 Sb, 2 Tl, in that order.

```
ENCUT = 500
ISMEAR = 0
SIGMA = 0.03
METAGGA = R2SCAN
LORBIT = 1
RWIGS = 1.28 0.85 1.45 1.45 1.39 1.45

       N       E                     dE             d eps       ncg     rms          rms(c)
DAV:   4    -0.661408865119E+03   -0.58584E-04   -0.58104E-04 19040   0.169E-01    0.131E-01
DAV:   5    -0.661408882240E+03   -0.17121E-04   -0.14036E-04 10984   0.982E-02
   1 F= -.66140888E+03 E0= -.66140888E+03  d E =-.639028-109

band   199 # energy    3.55442097 # occ.  2.00000000
ion      s     py     pz     px    dxy    dyz    dz2    dxz  x2-y2  fy3x2   fxyz   fyz2    fz3   fxz2   fzx2    fx3    tot
    1  0.000  0.000  0.000  0.000  0.000  0.000  0.000  0.000  0.000  0.000  0.000  0.000  0.000  0.000  0.000  0.000  0.000
    2  0.000  0.000  0.000  0.000  0.000  0.000  0.000  0.000  0.000  0.000  0.000  0.000  0.000  0.000  0.000  0.000  0.000
    3  0.000  0.002  0.000  0.001  0.000  0.000  0.000  0.000  0.000  0.000  0.000  0.000  0.000  0.000  0.000  0.000  0.003
    4  0.000  0.000  0.000  0.000  0.000  0.000  0.000  0.000  0.000  0.000  0.000  0.000  0.000  0.000  0.000  0.000  0.000
    5  0.000  0.015  0.003  0.002  0.000  0.000  0.000  0.000  0.000  0.000  0.000  0.000  0.000  0.000  0.000  0.000  0.020
    6  0.003  0.023  0.001  0.048  0.000  0.000  0.000  0.000  0.000  0.000  0.000  0.000  0.000  0.000  0.000  0.000  0.074
    7  0.000  0.002  0.004  0.005  0.000  0.000  0.000  0.000  0.000  0.000  0.000  0.000  0.000  0.000  0.000  0.000  0.012
    8  0.000  0.001  0.002  0.003  0.000  0.000  0.000  0.000  0.000  0.000  0.000  0.000  0.000  0.000  0.000  0.000  0.005
    9  0.000  0.000  0.005  0.005  0.000  0.000  0.000  0.000  0.000  0.000  0.000  0.000  0.000  0.000  0.000  0.000  0.010
   10  0.003  0.013  0.001  0.044  0.000  0.000  0.000  0.000  0.000  0.000  0.000  0.000  0.000  0.000  0.000  0.000  0.062
   11  0.000  0.000  0.000  0.000  0.000  0.000  0.000  0.000  0.000  0.000  0.000  0.000  0.000  0.000  0.000  0.000  0.000
   12  0.000  0.000  0.000  0.000  0.000  0.000  0.000  0.000  0.000  0.000  0.000  0.000  0.000  0.000  0.000  0.000  0.000
   13  0.000  0.000  0.000  0.000  0.000  0.000  0.000  0.000  0.000  0.000  0.000  0.000  0.000  0.000  0.000  0.000  0.000
   14  0.000  0.000  0.000  0.000  0.000  0.000  0.000  0.000  0.000  0.000  0.000  0.000  0.000  0.000  0.000  0.000  0.000
   15  0.000  0.001  0.001  0.000  0.000  0.000  0.000  0.000  0.000  0.000  0.000  0.000  0.000  0.000  0.000  0.000  0.003
   16  0.000  0.000  0.000  0.000  0.000  0.000  0.000  0.000  0.000  0.000  0.000  0.000  0.000  0.000  0.000  0.000  0.001
   17  0.000  0.000  0.000  0.000  0.000  0.000  0.000  0.000  0.000  0.000  0.000  0.000  0.000  0.000  0.000  0.000  0.000
   18  0.002  0.053  0.012  0.000  0.000  0.000  0.000  0.000  0.000  0.000  0.000  0.000  0.000  0.000  0.000  0.000  0.068
   19  0.000  0.000  0.000  0.005  0.000  0.000  0.000  0.000  0.000  0.000  0.000  0.000  0.000  0.000  0.000  0.000  0.005
   20  0.000  0.000  0.002  0.003  0.000  0.000  0.000  0.000  0.000  0.000  0.000  0.000  0.000  0.000  0.000  0.000  0.005
   21  0.000  0.000  0.000  0.001  0.000  0.000  0.000  0.000  0.000  0.000  0.000  0.000  0.000  0.000  0.000  0.000  0.001
   22  0.000  0.000  0.001  0.000  0.000  0.000  0.000  0.000  0.000  0.000  0.000  0.000  0.000  0.000  0.000  0.000  0.001
   23  0.000  0.008  0.002  0.000  0.000  0.000  0.000  0.000  0.000  0.000  0.000  0.000  0.000  0.000  0.000  0.000  0.010
   24  0.000  0.000  0.001  0.004  0.000  0.000  0.000  0.000  0.000  0.000  0.000  0.000  0.000  0.000  0.000  0.000  0.005
   25  0.003  0.035  0.013  0.003  0.000  0.000  0.000  0.000  0.000  0.000  0.000  0.000  0.000  0.000  0.000  0.000  0.054
   26  0.000  0.000  0.001  0.000  0.000  0.000  0.000  0.000  0.000  0.000  0.000  0.000  0.000  0.000  0.000  0.000  0.002
   27  0.000  0.000  0.000  0.000  0.000  0.000  0.000  0.000  0.000  0.000  0.000  0.000  0.000  0.000  0.000  0.000  0.000
   28  0.000  0.000  0.000  0.000  0.000  0.000  0.000  0.000  0.000  0.000  0.000  0.000  0.000  0.000  0.000  0.000  0.000
   29  0.000  0.000  0.001  0.000  0.000  0.000  0.000  0.000  0.000  0.000  0.000  0.000  0.000  0.000  0.000  0.000  0.001
   30  0.000  0.000  0.000  0.000  0.000  0.000  0.000  0.000  0.000  0.000  0.000  0.000  0.000  0.000  0.000  0.000  0.000
   31  0.000  0.000  0.000  0.000  0.000  0.000  0.000  0.000  0.000  0.000  0.000  0.000  0.000  0.000  0.000  0.000  0.000
   32  0.000  0.000  0.000  0.000  0.000  0.000  0.000  0.000  0.000  0.000  0.000  0.000  0.000  0.000  0.000  0.000  0.000
   33  0.000  0.000  0.000  0.000  0.003  0.002  0.001  0.000  0.006  0.000  0.000  0.000  0.000  0.000  0.000  0.000  0.014
   34  0.000  0.000  0.000  0.000  0.141  0.120  0.037  0.000  0.215  0.000  0.000  0.000  0.000  0.000  0.000  0.000  0.514
   35  0.000  0.000  0.000  0.000  0.000  0.000  0.001  0.000  0.000  0.000  0.000  0.000  0.001  0.000  0.000  0.000  0.003
   36  0.002  0.000  0.000  0.000  0.003  0.000  0.001  0.000  0.000  0.000  0.000  0.000  0.000  0.000  0.000  0.000  0.008
   37  0.000  0.000  0.000  0.000  0.000  0.000  0.001  0.000  0.000  0.000  0.000  0.000  0.001  0.000  0.000  0.000  0.003
   38  0.000  0.000  0.000  0.000  0.000  0.000  0.000  0.000  0.000  0.000  0.000  0.000  0.000  0.000  0.000  0.000  0.000
   39  0.000  0.000  0.000  0.000  0.000  0.001  0.000  0.000  0.000  0.000  0.000  0.001  0.000  0.000  0.000  0.000  0.003
   40  0.000  0.000  0.000  0.001  0.001  0.000  0.000  0.000  0.000  0.001  0.000  0.000  0.000  0.000  0.000  0.000  0.004
   41  0.000  0.000  0.000  0.001  0.002  0.000  0.000  0.000  0.000  0.000  0.000  0.000  0.000  0.000  0.000  0.000  0.004
   42  0.000  0.000  0.001  0.000  0.000  0.000  0.001  0.000  0.000  0.000  0.000  0.001  0.000  0.000  0.000  0.000  0.003
   43  0.000  0.000  0.000  0.000  0.000  0.000  0.000  0.000  0.000  0.000  0.000  0.000  0.000  0.000  0.000  0.000  0.000
   44  0.001  0.000  0.000  0.000  0.000  0.000  0.000  0.000  0.000  0.000  0.000  0.000  0.000  0.000  0.000  0.000  0.001
   45  0.000  0.000  0.000  0.000  0.000  0.000  0.000  0.000  0.000  0.000  0.000  0.000  0.000  0.000  0.000  0.000  0.000
tot    0.015  0.155  0.052  0.128  0.151  0.125  0.042  0.001  0.223  0.001  0.001  0.002  0.002  0.000  0.000  0.000  0.898
```

In LAK, on a 4×4×3 mesh, the highest filled level is at 3.6840 eV. The settings and the last cycles are below, and then, as a sample of VASP's projections, those of the highest filled band at the first k-point. The atoms are 2 Li, 27 O, 3 Rb, 2 Ag, 9 Sb, 2 Tl, in that order.

```
ENCUT = 500
ISMEAR = 0
SIGMA = 0.03
METAGGA = LAK
LORBIT = 1
RWIGS = 1.28 0.85 1.45 1.45 1.39 1.45

       N       E                     dE             d eps       ncg     rms          rms(c)
DAV:  27     0.276498452019E+03   -0.12713E-03   -0.20201E-03 17576   0.348E-01    0.222E-01
DAV:  28     0.276498488149E+03    0.36131E-04   -0.39983E-04 13768   0.253E-01
   1 F= 0.27649849E+03 E0= 0.27649849E+03  d E =-.253824E-32

band   199 # energy    3.68397608 # occ.  2.00000000
ion      s     py     pz     px    dxy    dyz    dz2    dxz  x2-y2  fy3x2   fxyz   fyz2    fz3   fxz2   fzx2    fx3    tot
    1  0.000  0.000  0.000  0.000  0.000  0.000  0.000  0.000  0.000  0.000  0.000  0.000  0.000  0.000  0.000  0.000  0.000
    2  0.000  0.000  0.000  0.000  0.000  0.000  0.000  0.000  0.000  0.000  0.000  0.000  0.000  0.000  0.000  0.000  0.000
    3  0.000  0.002  0.000  0.001  0.000  0.000  0.000  0.000  0.000  0.000  0.000  0.000  0.000  0.000  0.000  0.000  0.003
    4  0.000  0.000  0.000  0.000  0.000  0.000  0.000  0.000  0.000  0.000  0.000  0.000  0.000  0.000  0.000  0.000  0.000
    5  0.000  0.015  0.003  0.002  0.000  0.000  0.000  0.000  0.000  0.000  0.000  0.000  0.000  0.000  0.000  0.000  0.020
    6  0.003  0.023  0.001  0.048  0.000  0.000  0.000  0.000  0.000  0.000  0.000  0.000  0.000  0.000  0.000  0.000  0.074
    7  0.000  0.002  0.004  0.005  0.000  0.000  0.000  0.000  0.000  0.000  0.000  0.000  0.000  0.000  0.000  0.000  0.011
    8  0.000  0.001  0.002  0.003  0.000  0.000  0.000  0.000  0.000  0.000  0.000  0.000  0.000  0.000  0.000  0.000  0.005
    9  0.000  0.000  0.005  0.005  0.000  0.000  0.000  0.000  0.000  0.000  0.000  0.000  0.000  0.000  0.000  0.000  0.009
   10  0.003  0.013  0.001  0.044  0.000  0.000  0.000  0.000  0.000  0.000  0.000  0.000  0.000  0.000  0.000  0.000  0.061
   11  0.000  0.000  0.000  0.000  0.000  0.000  0.000  0.000  0.000  0.000  0.000  0.000  0.000  0.000  0.000  0.000  0.000
   12  0.000  0.000  0.000  0.000  0.000  0.000  0.000  0.000  0.000  0.000  0.000  0.000  0.000  0.000  0.000  0.000  0.000
   13  0.000  0.000  0.000  0.000  0.000  0.000  0.000  0.000  0.000  0.000  0.000  0.000  0.000  0.000  0.000  0.000  0.000
   14  0.000  0.000  0.000  0.000  0.000  0.000  0.000  0.000  0.000  0.000  0.000  0.000  0.000  0.000  0.000  0.000  0.000
   15  0.000  0.001  0.001  0.000  0.000  0.000  0.000  0.000  0.000  0.000  0.000  0.000  0.000  0.000  0.000  0.000  0.002
   16  0.000  0.000  0.000  0.000  0.000  0.000  0.000  0.000  0.000  0.000  0.000  0.000  0.000  0.000  0.000  0.000  0.001
   17  0.000  0.000  0.000  0.000  0.000  0.000  0.000  0.000  0.000  0.000  0.000  0.000  0.000  0.000  0.000  0.000  0.000
   18  0.002  0.053  0.012  0.000  0.000  0.000  0.000  0.000  0.000  0.000  0.000  0.000  0.000  0.000  0.000  0.000  0.068
   19  0.000  0.000  0.000  0.005  0.000  0.000  0.000  0.000  0.000  0.000  0.000  0.000  0.000  0.000  0.000  0.000  0.005
   20  0.000  0.000  0.002  0.003  0.000  0.000  0.000  0.000  0.000  0.000  0.000  0.000  0.000  0.000  0.000  0.000  0.005
   21  0.000  0.000  0.000  0.001  0.000  0.000  0.000  0.000  0.000  0.000  0.000  0.000  0.000  0.000  0.000  0.000  0.001
   22  0.000  0.000  0.000  0.000  0.000  0.000  0.000  0.000  0.000  0.000  0.000  0.000  0.000  0.000  0.000  0.000  0.001
   23  0.000  0.008  0.002  0.000  0.000  0.000  0.000  0.000  0.000  0.000  0.000  0.000  0.000  0.000  0.000  0.000  0.010
   24  0.000  0.000  0.001  0.004  0.000  0.000  0.000  0.000  0.000  0.000  0.000  0.000  0.000  0.000  0.000  0.000  0.005
   25  0.003  0.035  0.013  0.003  0.000  0.000  0.000  0.000  0.000  0.000  0.000  0.000  0.000  0.000  0.000  0.000  0.053
   26  0.000  0.000  0.001  0.000  0.000  0.000  0.000  0.000  0.000  0.000  0.000  0.000  0.000  0.000  0.000  0.000  0.002
   27  0.000  0.000  0.000  0.000  0.000  0.000  0.000  0.000  0.000  0.000  0.000  0.000  0.000  0.000  0.000  0.000  0.000
   28  0.000  0.000  0.000  0.000  0.000  0.000  0.000  0.000  0.000  0.000  0.000  0.000  0.000  0.000  0.000  0.000  0.000
   29  0.000  0.000  0.001  0.000  0.000  0.000  0.000  0.000  0.000  0.000  0.000  0.000  0.000  0.000  0.000  0.000  0.001
   30  0.000  0.000  0.000  0.000  0.000  0.000  0.000  0.000  0.000  0.000  0.000  0.000  0.000  0.000  0.000  0.000  0.000
   31  0.000  0.000  0.000  0.000  0.000  0.000  0.000  0.000  0.000  0.000  0.000  0.000  0.000  0.000  0.000  0.000  0.000
   32  0.000  0.000  0.000  0.000  0.000  0.000  0.000  0.000  0.000  0.000  0.000  0.000  0.000  0.000  0.000  0.000  0.000
   33  0.000  0.000  0.000  0.000  0.003  0.002  0.001  0.000  0.006  0.000  0.000  0.000  0.000  0.000  0.000  0.000  0.013
   34  0.000  0.000  0.000  0.000  0.142  0.121  0.037  0.000  0.217  0.000  0.000  0.000  0.000  0.000  0.000  0.000  0.517
   35  0.000  0.000  0.000  0.000  0.000  0.000  0.001  0.000  0.000  0.000  0.000  0.000  0.001  0.000  0.000  0.000  0.003
   36  0.002  0.000  0.000  0.000  0.003  0.000  0.001  0.000  0.000  0.000  0.000  0.000  0.000  0.000  0.000  0.000  0.007
   37  0.000  0.000  0.000  0.000  0.000  0.000  0.001  0.000  0.000  0.000  0.000  0.000  0.001  0.000  0.000  0.000  0.003
   38  0.000  0.000  0.000  0.000  0.000  0.000  0.000  0.000  0.000  0.000  0.000  0.000  0.000  0.000  0.000  0.000  0.000
   39  0.000  0.000  0.000  0.000  0.000  0.001  0.000  0.000  0.000  0.000  0.000  0.001  0.000  0.000  0.000  0.000  0.003
   40  0.000  0.000  0.000  0.001  0.001  0.000  0.000  0.000  0.000  0.001  0.000  0.000  0.000  0.000  0.000  0.000  0.004
   41  0.000  0.000  0.000  0.001  0.002  0.000  0.000  0.000  0.000  0.000  0.000  0.000  0.000  0.000  0.000  0.000  0.004
   42  0.000  0.000  0.001  0.000  0.000  0.000  0.001  0.000  0.000  0.000  0.000  0.001  0.000  0.000  0.000  0.000  0.003
   43  0.000  0.000  0.000  0.000  0.000  0.000  0.000  0.000  0.000  0.000  0.000  0.000  0.000  0.000  0.000  0.000  0.000
   44  0.001  0.000  0.000  0.000  0.000  0.000  0.000  0.000  0.000  0.000  0.000  0.000  0.000  0.000  0.000  0.000  0.001
   45  0.000  0.000  0.000  0.000  0.000  0.000  0.000  0.000  0.000  0.000  0.000  0.000  0.000  0.000  0.000  0.000  0.000
tot    0.014  0.154  0.051  0.127  0.152  0.125  0.042  0.001  0.224  0.001  0.001  0.002  0.002  0.000  0.000  0.000  0.898
```

The filled states of r²SCAN, per eV and atom, summed from VASP's projections with a Gaussian of standard deviation 0.15 eV, and the two spectra in barns per eV and atom, are below. Rows with next to no filled states are left out.

| Binding energy (eV) | Li s | Li p | O s | O p | Rb s | Rb p | Ag s | Ag d | Sb s | Sb p | Sb d | Sb f | Tl s | Tl d | At 1.5 keV | At 6 keV |
| --- | --- | --- | --- | --- | --- | --- | --- | --- | --- | --- | --- | --- | --- | --- | --- | --- |
| -0.4 | 0.000 | 0.000 | 0.000 | 0.000 | 0.000 | 0.000 | 0.000 | 0.000 | 0.000 | 0.000 | 0.000 | 0.000 | 0.000 | 0.000 | 15.6 | 0.195 |
| -0.2 | 0.000 | 0.000 | 0.000 | 0.007 | 0.000 | 0.000 | 0.000 | 0.012 | 0.000 | 0.000 | 0.000 | 0.000 | 0.000 | 0.000 | 52.6 | 0.69 |
| 0.0 | 0.000 | 0.000 | 0.001 | 0.033 | 0.000 | 0.000 | 0.000 | 0.054 | 0.000 | 0.001 | 0.001 | 0.001 | 0.001 | 0.000 | 108 | 1.57 |
| 0.2 | 0.000 | 0.000 | 0.002 | 0.062 | 0.000 | 0.000 | 0.000 | 0.064 | 0.001 | 0.001 | 0.001 | 0.001 | 0.009 | 0.000 | 154 | 2.58 |
| 0.4 | 0.000 | 0.000 | 0.002 | 0.122 | 0.000 | 0.000 | 0.000 | 0.068 | 0.001 | 0.002 | 0.002 | 0.003 | 0.030 | 0.001 | 169 | 3.28 |
| 0.6 | 0.000 | 0.000 | 0.002 | 0.130 | 0.000 | 0.000 | 0.000 | 0.048 | 0.001 | 0.001 | 0.002 | 0.003 | 0.029 | 0.001 | 155 | 3.21 |
| 0.8 | 0.000 | 0.000 | 0.001 | 0.184 | 0.000 | 0.000 | 0.001 | 0.029 | 0.001 | 0.001 | 0.002 | 0.004 | 0.016 | 0.000 | 147 | 2.8 |
| 1.0 | 0.000 | 0.001 | 0.001 | 0.334 | 0.000 | 0.001 | 0.001 | 0.047 | 0.001 | 0.001 | 0.004 | 0.006 | 0.011 | 0.001 | 180 | 2.86 |
| 1.2 | 0.000 | 0.003 | 0.001 | 0.451 | 0.000 | 0.001 | 0.001 | 0.072 | 0.001 | 0.001 | 0.007 | 0.009 | 0.008 | 0.001 | 252 | 3.53 |
| 1.4 | 0.000 | 0.004 | 0.001 | 0.481 | 0.000 | 0.002 | 0.001 | 0.106 | 0.001 | 0.002 | 0.008 | 0.011 | 0.006 | 0.001 | 360 | 4.74 |
| 1.6 | 0.000 | 0.003 | 0.001 | 0.466 | 0.000 | 0.002 | 0.001 | 0.185 | 0.001 | 0.003 | 0.011 | 0.012 | 0.004 | 0.002 | 489 | 6.28 |
| 1.8 | 0.000 | 0.004 | 0.002 | 0.544 | 0.000 | 0.003 | 0.001 | 0.245 | 0.001 | 0.004 | 0.018 | 0.014 | 0.003 | 0.002 | 572 | 7.33 |
| 2.0 | 0.001 | 0.006 | 0.002 | 0.622 | 0.000 | 0.005 | 0.001 | 0.162 | 0.001 | 0.006 | 0.025 | 0.017 | 0.002 | 0.002 | 577 | 7.52 |
| 2.2 | 0.001 | 0.008 | 0.002 | 0.644 | 0.000 | 0.005 | 0.001 | 0.140 | 0.001 | 0.007 | 0.035 | 0.017 | 0.002 | 0.002 | 572 | 7.62 |
| 2.4 | 0.001 | 0.007 | 0.002 | 0.630 | 0.000 | 0.005 | 0.002 | 0.166 | 0.001 | 0.009 | 0.042 | 0.015 | 0.003 | 0.002 | 579 | 7.84 |
| 2.6 | 0.001 | 0.006 | 0.002 | 0.528 | 0.001 | 0.004 | 0.003 | 0.154 | 0.001 | 0.010 | 0.038 | 0.013 | 0.002 | 0.001 | 552 | 7.6 |
| 2.8 | 0.002 | 0.005 | 0.003 | 0.422 | 0.001 | 0.003 | 0.004 | 0.132 | 0.001 | 0.011 | 0.030 | 0.010 | 0.002 | 0.001 | 485 | 6.86 |
| 3.0 | 0.003 | 0.004 | 0.003 | 0.363 | 0.000 | 0.003 | 0.004 | 0.112 | 0.001 | 0.013 | 0.024 | 0.009 | 0.002 | 0.001 | 403 | 5.91 |
| 3.2 | 0.004 | 0.003 | 0.004 | 0.305 | 0.000 | 0.003 | 0.003 | 0.079 | 0.001 | 0.015 | 0.019 | 0.008 | 0.003 | 0.001 | 318 | 4.9 |
| 3.4 | 0.004 | 0.002 | 0.004 | 0.251 | 0.000 | 0.002 | 0.003 | 0.049 | 0.001 | 0.016 | 0.015 | 0.006 | 0.004 | 0.001 | 242 | 4.02 |
| 3.6 | 0.004 | 0.002 | 0.005 | 0.222 | 0.000 | 0.002 | 0.002 | 0.030 | 0.001 | 0.018 | 0.013 | 0.005 | 0.005 | 0.000 | 189 | 3.47 |
| 3.8 | 0.004 | 0.002 | 0.006 | 0.206 | 0.000 | 0.002 | 0.002 | 0.018 | 0.001 | 0.021 | 0.013 | 0.004 | 0.005 | 0.000 | 161 | 3.26 |
| 4.0 | 0.003 | 0.002 | 0.007 | 0.218 | 0.000 | 0.002 | 0.002 | 0.012 | 0.001 | 0.028 | 0.014 | 0.004 | 0.004 | 0.001 | 150 | 3.34 |
| 4.2 | 0.002 | 0.002 | 0.006 | 0.213 | 0.000 | 0.001 | 0.001 | 0.008 | 0.002 | 0.038 | 0.012 | 0.005 | 0.003 | 0.001 | 146 | 3.63 |
| 4.4 | 0.001 | 0.002 | 0.006 | 0.203 | 0.000 | 0.001 | 0.001 | 0.007 | 0.003 | 0.047 | 0.010 | 0.005 | 0.007 | 0.000 | 149 | 4.15 |
| 4.6 | 0.000 | 0.001 | 0.007 | 0.209 | 0.000 | 0.002 | 0.001 | 0.007 | 0.004 | 0.051 | 0.011 | 0.005 | 0.017 | 0.001 | 157 | 4.81 |
| 4.8 | 0.000 | 0.001 | 0.008 | 0.195 | 0.000 | 0.002 | 0.001 | 0.007 | 0.005 | 0.049 | 0.010 | 0.004 | 0.026 | 0.001 | 164 | 5.28 |
| 5.0 | 0.000 | 0.001 | 0.008 | 0.182 | 0.000 | 0.003 | 0.001 | 0.006 | 0.004 | 0.051 | 0.010 | 0.003 | 0.023 | 0.001 | 168 | 5.49 |
| 5.2 | 0.000 | 0.001 | 0.011 | 0.203 | 0.000 | 0.003 | 0.001 | 0.006 | 0.004 | 0.066 | 0.009 | 0.003 | 0.013 | 0.001 | 178 | 5.73 |
| 5.4 | 0.000 | 0.002 | 0.017 | 0.241 | 0.000 | 0.004 | 0.001 | 0.008 | 0.005 | 0.083 | 0.009 | 0.003 | 0.008 | 0.001 | 189 | 6.02 |
| 5.6 | 0.000 | 0.002 | 0.019 | 0.237 | 0.000 | 0.004 | 0.001 | 0.008 | 0.005 | 0.086 | 0.007 | 0.003 | 0.007 | 0.001 | 185 | 5.94 |
| 5.8 | 0.000 | 0.001 | 0.014 | 0.190 | 0.000 | 0.003 | 0.001 | 0.006 | 0.006 | 0.072 | 0.005 | 0.003 | 0.008 | 0.001 | 158 | 5.27 |
| 6.0 | 0.000 | 0.001 | 0.008 | 0.132 | 0.000 | 0.002 | 0.001 | 0.003 | 0.006 | 0.054 | 0.004 | 0.002 | 0.005 | 0.001 | 124 | 4.32 |
| 6.2 | 0.000 | 0.001 | 0.005 | 0.105 | 0.000 | 0.002 | 0.000 | 0.002 | 0.008 | 0.046 | 0.002 | 0.002 | 0.003 | 0.001 | 96 | 3.52 |
| 6.4 | 0.000 | 0.000 | 0.004 | 0.091 | 0.000 | 0.002 | 0.000 | 0.001 | 0.008 | 0.042 | 0.002 | 0.002 | 0.002 | 0.001 | 73.1 | 2.78 |
| 6.6 | 0.000 | 0.000 | 0.003 | 0.052 | 0.000 | 0.001 | 0.000 | 0.000 | 0.006 | 0.023 | 0.001 | 0.001 | 0.002 | 0.000 | 49.6 | 1.95 |
| 6.8 | 0.000 | 0.000 | 0.002 | 0.019 | 0.000 | 0.000 | 0.000 | 0.000 | 0.004 | 0.008 | 0.000 | 0.000 | 0.001 | 0.000 | 31.7 | 1.3 |
| 7.0 | 0.000 | 0.000 | 0.003 | 0.019 | 0.000 | 0.000 | 0.000 | 0.000 | 0.007 | 0.008 | 0.000 | 0.001 | 0.000 | 0.000 | 27 | 1.17 |
| 7.2 | 0.000 | 0.000 | 0.004 | 0.028 | 0.000 | 0.001 | 0.000 | 0.000 | 0.011 | 0.011 | 0.000 | 0.001 | 0.000 | 0.000 | 30 | 1.33 |
| 7.4 | 0.000 | 0.000 | 0.004 | 0.024 | 0.000 | 0.001 | 0.000 | 0.000 | 0.011 | 0.009 | 0.000 | 0.001 | 0.000 | 0.000 | 33.3 | 1.5 |
| 7.6 | 0.000 | 0.000 | 0.005 | 0.023 | 0.000 | 0.001 | 0.000 | 0.000 | 0.013 | 0.008 | 0.000 | 0.001 | 0.000 | 0.000 | 40.1 | 1.84 |
| 7.8 | 0.000 | 0.000 | 0.007 | 0.030 | 0.000 | 0.002 | 0.000 | 0.000 | 0.023 | 0.008 | 0.001 | 0.001 | 0.000 | 0.000 | 55.9 | 2.61 |
| 8.0 | 0.000 | 0.000 | 0.012 | 0.047 | 0.000 | 0.004 | 0.000 | 0.000 | 0.041 | 0.011 | 0.001 | 0.001 | 0.000 | 0.000 | 76.8 | 3.58 |
| 8.2 | 0.000 | 0.000 | 0.014 | 0.050 | 0.000 | 0.006 | 0.000 | 0.000 | 0.047 | 0.010 | 0.002 | 0.001 | 0.000 | 0.001 | 93.7 | 4.31 |
| 8.4 | 0.000 | 0.000 | 0.017 | 0.045 | 0.000 | 0.009 | 0.000 | 0.000 | 0.047 | 0.007 | 0.002 | 0.001 | 0.000 | 0.001 | 108 | 4.84 |
| 8.6 | 0.000 | 0.000 | 0.019 | 0.048 | 0.000 | 0.015 | 0.000 | 0.000 | 0.054 | 0.006 | 0.002 | 0.001 | 0.000 | 0.001 | 136 | 5.75 |
| 8.8 | 0.000 | 0.000 | 0.016 | 0.044 | 0.000 | 0.031 | 0.000 | 0.000 | 0.053 | 0.006 | 0.002 | 0.001 | 0.000 | 0.002 | 218 | 8.26 |
| 9.0 | 0.000 | 0.000 | 0.012 | 0.042 | 0.000 | 0.157 | 0.000 | 0.000 | 0.050 | 0.006 | 0.001 | 0.001 | 0.000 | 0.005 | 416 | 14.3 |
| 9.2 | 0.000 | 0.000 | 0.009 | 0.038 | 0.000 | 0.411 | 0.000 | 0.000 | 0.042 | 0.005 | 0.001 | 0.001 | 0.000 | 0.014 | 749 | 25.2 |
| 9.4 | 0.000 | 0.000 | 0.009 | 0.038 | 0.000 | 0.525 | 0.000 | 0.000 | 0.040 | 0.004 | 0.001 | 0.001 | 0.000 | 0.078 | 1200 | 42 |
| 9.6 | 0.000 | 0.000 | 0.007 | 0.034 | 0.000 | 0.349 | 0.000 | 0.000 | 0.039 | 0.004 | 0.001 | 0.000 | 0.000 | 0.354 | 1710 | 62.7 |
| 9.8 | 0.000 | 0.000 | 0.005 | 0.029 | 0.000 | 0.122 | 0.000 | 0.000 | 0.037 | 0.003 | 0.000 | 0.000 | 0.000 | 0.615 | 2010 | 76.6 |
| 10.0 | 0.000 | 0.000 | 0.004 | 0.028 | 0.000 | 0.039 | 0.000 | 0.000 | 0.039 | 0.003 | 0.000 | 0.000 | 0.000 | 0.596 | 1840 | 71.3 |
| 10.2 | 0.000 | 0.000 | 0.003 | 0.022 | 0.000 | 0.009 | 0.000 | 0.001 | 0.032 | 0.002 | 0.000 | 0.000 | 0.000 | 0.346 | 1240 | 48.4 |
| 10.4 | 0.000 | 0.000 | 0.002 | 0.017 | 0.000 | 0.002 | 0.000 | 0.000 | 0.028 | 0.001 | 0.000 | 0.000 | 0.000 | 0.078 | 578 | 23.1 |
| 10.6 | 0.000 | 0.000 | 0.001 | 0.019 | 0.000 | 0.001 | 0.000 | 0.000 | 0.033 | 0.001 | 0.000 | 0.000 | 0.000 | 0.007 | 191 | 8.09 |
| 10.8 | 0.000 | 0.000 | 0.000 | 0.012 | 0.000 | 0.001 | 0.000 | 0.000 | 0.021 | 0.000 | 0.000 | 0.000 | 0.000 | 0.001 | 52.8 | 2.55 |
| 11.0 | 0.000 | 0.000 | 0.000 | 0.003 | 0.000 | 0.000 | 0.000 | 0.000 | 0.005 | 0.000 | 0.000 | 0.000 | 0.000 | 0.000 | 15.1 | 0.829 |
| 11.2 | 0.000 | 0.000 | 0.000 | 0.000 | 0.000 | 0.000 | 0.000 | 0.000 | 0.000 | 0.000 | 0.000 | 0.000 | 0.000 | 0.000 | 3.88 | 0.225 |
| 17.2 | 0.000 | 0.000 | 0.006 | 0.000 | 0.000 | 0.000 | 0.000 | 0.000 | 0.000 | 0.000 | 0.001 | 0.000 | 0.000 | 0.000 | 34.1 | 0.623 |
| 17.4 | 0.000 | 0.000 | 0.044 | 0.000 | 0.000 | 0.000 | 0.000 | 0.000 | 0.000 | 0.001 | 0.005 | 0.000 | 0.000 | 0.000 | 103 | 1.89 |
| 17.6 | 0.000 | 0.000 | 0.122 | 0.000 | 0.000 | 0.000 | 0.000 | 0.000 | 0.000 | 0.002 | 0.012 | 0.000 | 0.000 | 0.000 | 228 | 4.21 |
| 17.8 | 0.000 | 0.001 | 0.278 | 0.001 | 0.000 | 0.000 | 0.000 | 0.000 | 0.001 | 0.005 | 0.026 | 0.001 | 0.000 | 0.000 | 381 | 7.1 |
| 18.0 | 0.000 | 0.001 | 0.374 | 0.002 | 0.000 | 0.000 | 0.000 | 0.000 | 0.002 | 0.009 | 0.031 | 0.002 | 0.000 | 0.000 | 486 | 9.22 |
| 18.2 | 0.000 | 0.001 | 0.360 | 0.002 | 0.000 | 0.000 | 0.000 | 0.000 | 0.003 | 0.014 | 0.024 | 0.003 | 0.000 | 0.000 | 516 | 10.1 |
| 18.4 | 0.000 | 0.001 | 0.357 | 0.002 | 0.000 | 0.000 | 0.000 | 0.000 | 0.005 | 0.020 | 0.018 | 0.005 | 0.000 | 0.000 | 522 | 10.5 |
| 18.6 | 0.000 | 0.002 | 0.414 | 0.003 | 0.000 | 0.000 | 0.000 | 0.000 | 0.007 | 0.028 | 0.014 | 0.007 | 0.000 | 0.000 | 530 | 11 |
| 18.8 | 0.001 | 0.002 | 0.444 | 0.003 | 0.000 | 0.000 | 0.000 | 0.000 | 0.005 | 0.035 | 0.009 | 0.009 | 0.000 | 0.000 | 496 | 10.5 |
| 19.0 | 0.001 | 0.002 | 0.324 | 0.002 | 0.000 | 0.000 | 0.000 | 0.000 | 0.001 | 0.028 | 0.003 | 0.007 | 0.000 | 0.000 | 384 | 8.21 |
| 19.2 | 0.000 | 0.001 | 0.144 | 0.001 | 0.000 | 0.000 | 0.000 | 0.000 | 0.001 | 0.014 | 0.001 | 0.003 | 0.000 | 0.000 | 260 | 5.68 |
| 19.4 | 0.000 | 0.000 | 0.143 | 0.003 | 0.000 | 0.000 | 0.000 | 0.000 | 0.003 | 0.017 | 0.000 | 0.002 | 0.000 | 0.000 | 204 | 4.66 |
| 19.6 | 0.000 | 0.000 | 0.167 | 0.004 | 0.000 | 0.000 | 0.000 | 0.000 | 0.009 | 0.018 | 0.001 | 0.002 | 0.000 | 0.000 | 200 | 4.79 |
| 19.8 | 0.000 | 0.000 | 0.147 | 0.003 | 0.000 | 0.000 | 0.000 | 0.000 | 0.016 | 0.013 | 0.001 | 0.002 | 0.000 | 0.000 | 204 | 5.12 |
| 20.0 | 0.000 | 0.001 | 0.153 | 0.004 | 0.000 | 0.000 | 0.000 | 0.000 | 0.025 | 0.009 | 0.002 | 0.001 | 0.000 | 0.000 | 208 | 5.44 |
| 20.2 | 0.000 | 0.001 | 0.155 | 0.004 | 0.000 | 0.000 | 0.000 | 0.000 | 0.031 | 0.007 | 0.002 | 0.001 | 0.000 | 0.000 | 207 | 5.6 |
| 20.4 | 0.000 | 0.000 | 0.139 | 0.003 | 0.000 | 0.000 | 0.000 | 0.000 | 0.031 | 0.005 | 0.001 | 0.001 | 0.000 | 0.000 | 193 | 5.37 |
| 20.6 | 0.001 | 0.000 | 0.120 | 0.003 | 0.000 | 0.000 | 0.000 | 0.000 | 0.030 | 0.003 | 0.001 | 0.000 | 0.000 | 0.000 | 169 | 4.83 |
| 20.8 | 0.001 | 0.000 | 0.105 | 0.002 | 0.000 | 0.000 | 0.000 | 0.000 | 0.029 | 0.002 | 0.001 | 0.000 | 0.000 | 0.000 | 135 | 3.93 |
| 21.0 | 0.000 | 0.000 | 0.064 | 0.001 | 0.000 | 0.000 | 0.000 | 0.000 | 0.019 | 0.001 | 0.000 | 0.000 | 0.000 | 0.000 | 88 | 2.59 |
| 21.2 | 0.000 | 0.000 | 0.015 | 0.000 | 0.000 | 0.000 | 0.000 | 0.000 | 0.004 | 0.000 | 0.000 | 0.000 | 0.000 | 0.000 | 40.4 | 1.2 |
| 21.4 | 0.000 | 0.000 | 0.001 | 0.000 | 0.000 | 0.000 | 0.000 | 0.000 | 0.000 | 0.000 | 0.000 | 0.000 | 0.000 | 0.000 | 11.8 | 0.352 |
| 25.2 | 0.000 | 0.000 | 0.000 | 0.000 | 0.002 | 0.000 | 0.000 | 0.000 | 0.000 | 0.000 | 0.000 | 0.000 | 0.000 | 0.000 | 45.8 | 2.84 |
| 25.4 | 0.000 | 0.000 | 0.000 | 0.000 | 0.046 | 0.000 | 0.000 | 0.000 | 0.000 | 0.000 | 0.000 | 0.000 | 0.000 | 0.000 | 153 | 9.47 |
| 25.6 | 0.000 | 0.000 | 0.000 | 0.000 | 0.225 | 0.000 | 0.000 | 0.000 | 0.000 | 0.000 | 0.000 | 0.000 | 0.000 | 0.000 | 287 | 17.8 |
| 25.8 | 0.000 | 0.000 | 0.000 | 0.000 | 0.264 | 0.000 | 0.000 | 0.000 | 0.000 | 0.000 | 0.000 | 0.000 | 0.000 | 0.000 | 306 | 19 |
| 26.0 | 0.000 | 0.000 | 0.000 | 0.000 | 0.075 | 0.000 | 0.000 | 0.000 | 0.000 | 0.000 | 0.000 | 0.000 | 0.000 | 0.000 | 185 | 11.5 |
| 26.2 | 0.000 | 0.000 | 0.000 | 0.000 | 0.005 | 0.000 | 0.000 | 0.000 | 0.000 | 0.000 | 0.000 | 0.000 | 0.000 | 0.000 | 63.4 | 3.94 |
| 29.4 | 0.000 | 0.000 | 0.000 | 0.000 | 0.000 | 0.000 | 0.000 | 0.000 | 0.000 | 0.000 | 0.022 | 0.000 | 0.000 | 0.000 | 1140 | 15.8 |
| 29.6 | 0.000 | 0.000 | 0.000 | 0.000 | 0.000 | 0.000 | 0.000 | 0.000 | 0.000 | 0.000 | 0.444 | 0.000 | 0.000 | 0.000 | 4040 | 55.6 |
| 29.8 | 0.000 | 0.000 | 0.001 | 0.001 | 0.000 | 0.000 | 0.000 | 0.000 | 0.000 | 0.000 | 2.270 | 0.000 | 0.000 | 0.000 | 8540 | 118 |
| 30.0 | 0.000 | 0.000 | 0.010 | 0.005 | 0.000 | 0.000 | 0.000 | 0.000 | 0.000 | 0.000 | 3.615 | 0.000 | 0.000 | 0.000 | 11200 | 154 |
| 30.2 | 0.000 | 0.000 | 0.021 | 0.007 | 0.000 | 0.000 | 0.000 | 0.000 | 0.000 | 0.000 | 2.491 | 0.000 | 0.000 | 0.000 | 9300 | 128 |
| 30.4 | 0.000 | 0.000 | 0.013 | 0.003 | 0.000 | 0.000 | 0.000 | 0.000 | 0.000 | 0.000 | 0.870 | 0.000 | 0.000 | 0.000 | 5050 | 69.7 |
| 30.6 | 0.000 | 0.000 | 0.002 | 0.000 | 0.000 | 0.000 | 0.000 | 0.000 | 0.000 | 0.000 | 0.101 | 0.000 | 0.000 | 0.000 | 1770 | 24.5 |
| 30.8 | 0.000 | 0.000 | 0.000 | 0.000 | 0.000 | 0.000 | 0.000 | 0.000 | 0.000 | 0.000 | 0.003 | 0.000 | 0.000 | 0.000 | 388 | 5.35 |

The peaks at 1.5 keV are below. A peak's place in LAK is the energy that has the same share of the electrons above it.

| Phase | Binding energy (eV) | In LAK (eV) | Height (b/eV per atom) | Made of |
| --- | --- | --- | --- | --- |
| F1-1 | 1.9 ± <0.1 | 1.9 | 581 | Ag d 71%, Sb d 16% |
| F1-1 | 5.5 ± 0.1 | 5.4 | 190 | Sb p 43%, Sb d 17% |
| F1-1 | 9.8 ± <0.1 | 9.8 | 2010 | Tl d 85%, Rb p 13% |
| F1-1 | 18.6 ± 0.5 | 19.1 | 530 | O s 82%, Sb d 11% |
| F1-1 | 25.7 ± 0.1 | 25.8 | 318 | Rb s 100% |
| F1-1 | 30.0 ± 0.3 | 30.3 | 11200 | Sb d 100% |

### Rb2Sb4O11, a competing phase

In r²SCAN, on a 4×4×3 mesh, the highest filled level is at 1.7597 eV. The settings and the last cycles are below, and then, as a sample of VASP's projections, those of the highest filled band at the first k-point. The atoms are 22 O, 4 Rb, 8 Sb, in that order.

```
ENCUT = 500
ISMEAR = 0
SIGMA = 0.03
METAGGA = R2SCAN
LORBIT = 1
RWIGS = 0.85 1.45 1.39

       N       E                     dE             d eps       ncg     rms          rms(c)
DAV:  17    -0.459759333681E+03   -0.64773E-05   -0.37048E-04  8032   0.158E-01    0.333E-01
DAV:  18    -0.459759347441E+03   -0.13761E-04   -0.14003E-04  7024   0.135E-01
   1 F= -.45975935E+03 E0= -.45975935E+03  d E =-.191830E-29

band   144 # energy    1.72236133 # occ.  2.00000000
ion      s     py     pz     px    dxy    dyz    dz2    dxz  x2-y2  fy3x2   fxyz   fyz2    fz3   fxz2   fzx2    fx3    tot
    1  0.000  0.005  0.000  0.007  0.000  0.000  0.000  0.000  0.000  0.000  0.000  0.000  0.000  0.000  0.000  0.000  0.012
    2  0.000  0.059  0.000  0.000  0.000  0.000  0.000  0.000  0.000  0.000  0.000  0.000  0.000  0.000  0.000  0.000  0.059
    3  0.000  0.005  0.000  0.007  0.000  0.000  0.000  0.000  0.000  0.000  0.000  0.000  0.000  0.000  0.000  0.000  0.012
    4  0.000  0.000  0.030  0.013  0.000  0.000  0.000  0.000  0.000  0.000  0.000  0.000  0.000  0.000  0.000  0.000  0.044
    5  0.000  0.000  0.000  0.000  0.000  0.000  0.000  0.000  0.000  0.000  0.000  0.000  0.000  0.000  0.000  0.000  0.000
    6  0.000  0.001  0.000  0.000  0.000  0.000  0.000  0.000  0.000  0.000  0.000  0.000  0.000  0.000  0.000  0.000  0.001
    7  0.000  0.001  0.001  0.006  0.000  0.000  0.000  0.000  0.000  0.000  0.000  0.000  0.000  0.000  0.000  0.000  0.009
    8  0.000  0.000  0.113  0.015  0.000  0.000  0.000  0.000  0.000  0.000  0.000  0.000  0.000  0.000  0.000  0.000  0.127
    9  0.000  0.000  0.030  0.013  0.000  0.000  0.000  0.000  0.000  0.000  0.000  0.000  0.000  0.000  0.000  0.000  0.044
   10  0.000  0.001  0.001  0.006  0.000  0.000  0.000  0.000  0.000  0.000  0.000  0.000  0.000  0.000  0.000  0.000  0.008
   11  0.000  0.000  0.000  0.000  0.000  0.000  0.000  0.000  0.000  0.000  0.000  0.000  0.000  0.000  0.000  0.000  0.000
   12  0.000  0.000  0.030  0.013  0.000  0.000  0.000  0.000  0.000  0.000  0.000  0.000  0.000  0.000  0.000  0.000  0.044
   13  0.000  0.001  0.001  0.006  0.000  0.000  0.000  0.000  0.000  0.000  0.000  0.000  0.000  0.000  0.000  0.000  0.009
   14  0.000  0.000  0.113  0.015  0.000  0.000  0.000  0.000  0.000  0.000  0.000  0.000  0.000  0.000  0.000  0.000  0.127
   15  0.000  0.005  0.000  0.007  0.000  0.000  0.000  0.000  0.000  0.000  0.000  0.000  0.000  0.000  0.000  0.000  0.012
   16  0.000  0.001  0.001  0.006  0.000  0.000  0.000  0.000  0.000  0.000  0.000  0.000  0.000  0.000  0.000  0.000  0.008
   17  0.000  0.001  0.000  0.000  0.000  0.000  0.000  0.000  0.000  0.000  0.000  0.000  0.000  0.000  0.000  0.000  0.001
   18  0.000  0.039  0.000  0.000  0.000  0.000  0.000  0.000  0.000  0.000  0.000  0.000  0.000  0.000  0.000  0.000  0.039
   19  0.000  0.005  0.000  0.007  0.000  0.000  0.000  0.000  0.000  0.000  0.000  0.000  0.000  0.000  0.000  0.000  0.012
   20  0.000  0.000  0.030  0.013  0.000  0.000  0.000  0.000  0.000  0.000  0.000  0.000  0.000  0.000  0.000  0.000  0.044
   21  0.000  0.039  0.000  0.000  0.000  0.000  0.000  0.000  0.000  0.000  0.000  0.000  0.000  0.000  0.000  0.000  0.039
   22  0.000  0.059  0.000  0.000  0.000  0.000  0.000  0.000  0.000  0.000  0.000  0.000  0.000  0.000  0.000  0.000  0.059
   23  0.000  0.001  0.000  0.000  0.000  0.000  0.000  0.000  0.000  0.000  0.000  0.000  0.000  0.000  0.000  0.000  0.001
   24  0.000  0.000  0.000  0.000  0.000  0.000  0.000  0.000  0.000  0.000  0.000  0.000  0.000  0.000  0.000  0.000  0.000
   25  0.000  0.001  0.000  0.000  0.000  0.000  0.000  0.000  0.000  0.000  0.000  0.000  0.000  0.000  0.000  0.000  0.001
   26 -0.000  0.000  0.000  0.000  0.000  0.000  0.000  0.000  0.000  0.000  0.000  0.000  0.000  0.000  0.000  0.000  0.000
   27  0.000  0.000  0.000  0.000  0.000  0.000  0.000  0.000  0.000  0.002  0.001  0.001  0.000  0.000  0.000  0.000  0.004
   28  0.000  0.000  0.000  0.000  0.000  0.000  0.000  0.001  0.000  0.000  0.000  0.000  0.000  0.000  0.000  0.000  0.002
   29  0.000  0.000  0.000  0.000  0.000  0.000  0.000  0.001  0.000  0.000  0.000  0.000  0.000  0.000  0.000  0.000  0.002
   30  0.000  0.000  0.000  0.000  0.000  0.000  0.000  0.001  0.000  0.000  0.000  0.000  0.000  0.000  0.000  0.000  0.002
   31  0.000  0.000  0.000  0.000  0.001  0.000  0.000  0.000  0.000  0.000  0.000  0.001  0.000  0.000  0.000  0.000  0.002
   32  0.000  0.000  0.000  0.000  0.000  0.000  0.000  0.000  0.000  0.002  0.001  0.001  0.000  0.000  0.000  0.000  0.004
   33  0.000  0.000  0.000  0.000  0.001  0.000  0.000  0.000  0.000  0.000  0.000  0.001  0.000  0.000  0.000  0.000  0.002
   34  0.000  0.000  0.000  0.000  0.000  0.000  0.000  0.001  0.000  0.000  0.000  0.000  0.000  0.000  0.000  0.000  0.002
tot    0.000  0.226  0.351  0.136  0.003  0.001  0.001  0.004  0.000  0.005  0.003  0.002  0.000  0.002  0.000  0.000  0.733
```

In LAK, on a 4×4×3 mesh, the highest filled level is at 1.8527 eV. The settings and the last cycles are below, and then, as a sample of VASP's projections, those of the highest filled band at the first k-point. The atoms are 22 O, 4 Rb, 8 Sb, in that order.

```
ENCUT = 500
ISMEAR = 0
SIGMA = 0.03
METAGGA = LAK
LORBIT = 1
RWIGS = 0.85 1.45 1.39

       N       E                     dE             d eps       ncg     rms          rms(c)
DAV:  32     0.137590561414E+03    0.46222E-04   -0.57024E-05  6808   0.121E-01    0.141E-01
DAV:  33     0.137590568541E+03    0.71271E-05   -0.30764E-05  6360   0.105E-01
   1 F= 0.13759057E+03 E0= 0.13759057E+03  d E =-.583330E-17

band   144 # energy    1.80670342 # occ.  2.00000000
ion      s     py     pz     px    dxy    dyz    dz2    dxz  x2-y2  fy3x2   fxyz   fyz2    fz3   fxz2   fzx2    fx3    tot
    1  0.000  0.005  0.000  0.007  0.000  0.000  0.000  0.000  0.000  0.000  0.000  0.000  0.000  0.000  0.000  0.000  0.012
    2  0.000  0.060  0.000  0.000  0.000  0.000  0.000  0.000  0.000  0.000  0.000  0.000  0.000  0.000  0.000  0.000  0.060
    3  0.000  0.005  0.000  0.007  0.000  0.000  0.000  0.000  0.000  0.000  0.000  0.000  0.000  0.000  0.000  0.000  0.012
    4  0.000  0.000  0.031  0.014  0.000  0.000  0.000  0.000  0.000  0.000  0.000  0.000  0.000  0.000  0.000  0.000  0.045
    5  0.000  0.000  0.000  0.000  0.000  0.000  0.000  0.000  0.000  0.000  0.000  0.000  0.000  0.000  0.000  0.000  0.000
    6  0.000  0.001  0.000  0.000  0.000  0.000  0.000  0.000  0.000  0.000  0.000  0.000  0.000  0.000  0.000  0.000  0.001
    7  0.000  0.001  0.001  0.007  0.000  0.000  0.000  0.000  0.000  0.000  0.000  0.000  0.000  0.000  0.000  0.000  0.009
    8  0.000  0.000  0.109  0.014  0.000  0.000  0.000  0.000  0.000  0.000  0.000  0.000  0.000  0.000  0.000  0.000  0.124
    9  0.000  0.000  0.031  0.014  0.000  0.000  0.000  0.000  0.000  0.000  0.000  0.000  0.000  0.000  0.000  0.000  0.045
   10  0.000  0.001  0.001  0.007  0.000  0.000  0.000  0.000  0.000  0.000  0.000  0.000  0.000  0.000  0.000  0.000  0.009
   11  0.000  0.000  0.000  0.000  0.000  0.000  0.000  0.000  0.000  0.000  0.000  0.000  0.000  0.000  0.000  0.000  0.000
   12  0.000  0.000  0.031  0.014  0.000  0.000  0.000  0.000  0.000  0.000  0.000  0.000  0.000  0.000  0.000  0.000  0.045
   13  0.000  0.001  0.001  0.007  0.000  0.000  0.000  0.000  0.000  0.000  0.000  0.000  0.000  0.000  0.000  0.000  0.009
   14  0.000  0.000  0.110  0.014  0.000  0.000  0.000  0.000  0.000  0.000  0.000  0.000  0.000  0.000  0.000  0.000  0.124
   15  0.000  0.005  0.000  0.007  0.000  0.000  0.000  0.000  0.000  0.000  0.000  0.000  0.000  0.000  0.000  0.000  0.012
   16  0.000  0.001  0.001  0.007  0.000  0.000  0.000  0.000  0.000  0.000  0.000  0.000  0.000  0.000  0.000  0.000  0.009
   17  0.000  0.001  0.000  0.000  0.000  0.000  0.000  0.000  0.000  0.000  0.000  0.000  0.000  0.000  0.000  0.000  0.001
   18  0.000  0.037  0.000  0.000  0.000  0.000  0.000  0.000  0.000  0.000  0.000  0.000  0.000  0.000  0.000  0.000  0.037
   19  0.000  0.005  0.000  0.007  0.000  0.000  0.000  0.000  0.000  0.000  0.000  0.000  0.000  0.000  0.000  0.000  0.012
   20  0.000  0.000  0.031  0.014  0.000  0.000  0.000  0.000  0.000  0.000  0.000  0.000  0.000  0.000  0.000  0.000  0.045
   21  0.000  0.037  0.000  0.000  0.000  0.000  0.000  0.000  0.000  0.000  0.000  0.000  0.000  0.000  0.000  0.000  0.037
   22  0.000  0.060  0.000  0.000  0.000  0.000  0.000  0.000  0.000  0.000  0.000  0.000  0.000  0.000  0.000  0.000  0.060
   23  0.000  0.001  0.000  0.000  0.000  0.000  0.000  0.000  0.000  0.000  0.000  0.000  0.000  0.000  0.000  0.000  0.001
   24  0.000  0.000  0.000  0.000  0.000  0.000  0.000  0.000  0.000  0.000  0.000  0.000  0.000  0.000  0.000  0.000  0.000
   25  0.000  0.001  0.000  0.000  0.000  0.000  0.000  0.000  0.000  0.000  0.000  0.000  0.000  0.000  0.000  0.000  0.001
   26  0.000  0.000  0.000  0.000  0.000  0.000  0.000  0.000  0.000  0.000  0.000  0.000  0.000  0.000  0.000  0.000  0.000
   27  0.000  0.000  0.000  0.000  0.000  0.000  0.000  0.000  0.000  0.002  0.001  0.001  0.000  0.000  0.000  0.000  0.004
   28  0.000  0.000  0.000  0.000  0.000  0.000  0.000  0.001  0.000  0.000  0.000  0.000  0.000  0.001  0.000  0.000  0.002
   29  0.000  0.000  0.000  0.000  0.000  0.000  0.000  0.001  0.000  0.000  0.000  0.000  0.000  0.001  0.000  0.000  0.002
   30  0.000  0.000  0.000  0.000  0.000  0.000  0.000  0.001  0.000  0.000  0.000  0.000  0.000  0.001  0.000  0.000  0.002
   31  0.000  0.000  0.000  0.000  0.001  0.000  0.000  0.000  0.000  0.000  0.000  0.001  0.000  0.000  0.000  0.000  0.002
   32  0.000  0.000  0.000  0.000  0.000  0.000  0.000  0.000  0.000  0.002  0.001  0.001  0.000  0.000  0.000  0.000  0.004
   33  0.000  0.000  0.000  0.000  0.001  0.000  0.000  0.000  0.000  0.000  0.000  0.001  0.000  0.000  0.000  0.000  0.002
   34  0.000  0.000  0.000  0.000  0.000  0.000  0.000  0.001  0.000  0.000  0.000  0.000  0.000  0.001  0.000  0.000  0.002
tot    0.000  0.224  0.347  0.138  0.003  0.001  0.001  0.004  0.000  0.005  0.003  0.002  0.000  0.002  0.000  0.000  0.731
```

The filled states of r²SCAN, per eV and atom, summed from VASP's projections with a Gaussian of standard deviation 0.15 eV, and the two spectra in barns per eV and atom, are below. Rows with next to no filled states are left out.

| Binding energy (eV) | O s | O p | Rb s | Rb p | Sb s | Sb p | Sb d | Sb f | At 1.5 keV | At 6 keV |
| --- | --- | --- | --- | --- | --- | --- | --- | --- | --- | --- |
| -0.4 | 0.000 | 0.003 | 0.000 | 0.000 | 0.000 | 0.000 | 0.000 | 0.000 | 8.09 | 0.0911 |
| -0.2 | 0.000 | 0.066 | 0.000 | 0.000 | 0.000 | 0.000 | 0.001 | 0.001 | 32.8 | 0.378 |
| 0.0 | 0.001 | 0.379 | 0.000 | 0.001 | 0.000 | 0.002 | 0.008 | 0.007 | 83.9 | 0.994 |
| 0.2 | 0.002 | 0.773 | 0.000 | 0.002 | 0.001 | 0.004 | 0.022 | 0.015 | 143 | 1.75 |
| 0.4 | 0.002 | 0.843 | 0.000 | 0.003 | 0.001 | 0.006 | 0.026 | 0.020 | 182 | 2.3 |
| 0.6 | 0.002 | 0.717 | 0.000 | 0.003 | 0.001 | 0.006 | 0.026 | 0.022 | 207 | 2.72 |
| 0.8 | 0.003 | 0.803 | 0.000 | 0.004 | 0.002 | 0.008 | 0.036 | 0.027 | 236 | 3.24 |
| 1.0 | 0.004 | 0.839 | 0.000 | 0.005 | 0.002 | 0.012 | 0.042 | 0.027 | 257 | 3.67 |
| 1.2 | 0.004 | 0.702 | 0.000 | 0.004 | 0.002 | 0.014 | 0.040 | 0.021 | 255 | 3.78 |
| 1.4 | 0.004 | 0.598 | 0.001 | 0.004 | 0.002 | 0.016 | 0.037 | 0.017 | 234 | 3.62 |
| 1.6 | 0.004 | 0.463 | 0.001 | 0.004 | 0.002 | 0.017 | 0.031 | 0.013 | 203 | 3.29 |
| 1.8 | 0.004 | 0.330 | 0.001 | 0.003 | 0.002 | 0.016 | 0.025 | 0.008 | 170 | 2.9 |
| 2.0 | 0.005 | 0.261 | 0.000 | 0.002 | 0.002 | 0.018 | 0.021 | 0.006 | 144 | 2.57 |
| 2.2 | 0.005 | 0.216 | 0.000 | 0.002 | 0.001 | 0.018 | 0.017 | 0.004 | 126 | 2.36 |
| 2.4 | 0.005 | 0.207 | 0.000 | 0.001 | 0.001 | 0.020 | 0.015 | 0.004 | 119 | 2.35 |
| 2.6 | 0.006 | 0.212 | 0.000 | 0.001 | 0.002 | 0.025 | 0.015 | 0.004 | 123 | 2.62 |
| 2.8 | 0.008 | 0.213 | 0.000 | 0.001 | 0.002 | 0.035 | 0.015 | 0.004 | 138 | 3.16 |
| 3.0 | 0.012 | 0.262 | 0.000 | 0.002 | 0.004 | 0.053 | 0.018 | 0.005 | 151 | 3.67 |
| 3.2 | 0.013 | 0.237 | 0.000 | 0.002 | 0.004 | 0.052 | 0.015 | 0.004 | 144 | 3.66 |
| 3.4 | 0.008 | 0.150 | 0.000 | 0.001 | 0.002 | 0.037 | 0.009 | 0.003 | 130 | 3.5 |
| 3.6 | 0.009 | 0.171 | 0.000 | 0.002 | 0.003 | 0.052 | 0.009 | 0.004 | 140 | 4.04 |
| 3.8 | 0.015 | 0.264 | 0.000 | 0.003 | 0.007 | 0.086 | 0.013 | 0.006 | 168 | 5.02 |
| 4.0 | 0.018 | 0.268 | 0.000 | 0.003 | 0.010 | 0.087 | 0.013 | 0.005 | 174 | 5.29 |
| 4.2 | 0.013 | 0.182 | 0.000 | 0.002 | 0.007 | 0.061 | 0.009 | 0.003 | 155 | 4.79 |
| 4.4 | 0.011 | 0.160 | 0.000 | 0.002 | 0.007 | 0.058 | 0.008 | 0.003 | 141 | 4.5 |
| 4.6 | 0.013 | 0.191 | 0.000 | 0.002 | 0.012 | 0.071 | 0.009 | 0.003 | 139 | 4.56 |
| 4.8 | 0.011 | 0.161 | 0.000 | 0.001 | 0.014 | 0.062 | 0.006 | 0.003 | 128 | 4.35 |
| 5.0 | 0.009 | 0.122 | 0.000 | 0.001 | 0.013 | 0.048 | 0.005 | 0.003 | 110 | 3.81 |
| 5.2 | 0.009 | 0.114 | 0.000 | 0.001 | 0.010 | 0.045 | 0.004 | 0.002 | 92.8 | 3.26 |
| 5.4 | 0.007 | 0.098 | 0.000 | 0.001 | 0.007 | 0.039 | 0.003 | 0.002 | 79.1 | 2.81 |
| 5.6 | 0.005 | 0.077 | 0.000 | 0.001 | 0.007 | 0.031 | 0.002 | 0.002 | 71.5 | 2.62 |
| 5.8 | 0.006 | 0.084 | 0.000 | 0.001 | 0.012 | 0.036 | 0.002 | 0.002 | 71.5 | 2.76 |
| 6.0 | 0.008 | 0.085 | 0.000 | 0.001 | 0.018 | 0.036 | 0.002 | 0.003 | 69.5 | 2.8 |
| 6.2 | 0.006 | 0.055 | 0.000 | 0.001 | 0.015 | 0.023 | 0.001 | 0.002 | 59.3 | 2.48 |
| 6.4 | 0.006 | 0.032 | 0.000 | 0.001 | 0.016 | 0.011 | 0.001 | 0.001 | 48.8 | 2.14 |
| 6.6 | 0.007 | 0.031 | 0.000 | 0.001 | 0.021 | 0.009 | 0.001 | 0.001 | 44.4 | 2.03 |
| 6.8 | 0.007 | 0.027 | 0.000 | 0.001 | 0.022 | 0.006 | 0.001 | 0.001 | 42.1 | 1.97 |
| 7.0 | 0.006 | 0.021 | 0.000 | 0.001 | 0.018 | 0.004 | 0.001 | 0.001 | 41.5 | 1.97 |
| 7.2 | 0.007 | 0.025 | 0.000 | 0.002 | 0.024 | 0.005 | 0.001 | 0.001 | 47.2 | 2.23 |
| 7.4 | 0.007 | 0.029 | 0.000 | 0.004 | 0.027 | 0.006 | 0.001 | 0.001 | 65.5 | 2.96 |
| 7.6 | 0.011 | 0.038 | 0.000 | 0.010 | 0.037 | 0.007 | 0.002 | 0.001 | 121 | 4.88 |
| 7.8 | 0.015 | 0.049 | 0.000 | 0.045 | 0.051 | 0.008 | 0.002 | 0.001 | 282 | 9.95 |
| 8.0 | 0.015 | 0.053 | 0.000 | 0.278 | 0.057 | 0.008 | 0.002 | 0.001 | 613 | 20 |
| 8.2 | 0.016 | 0.063 | 0.000 | 0.733 | 0.068 | 0.008 | 0.003 | 0.001 | 998 | 31.6 |
| 8.4 | 0.015 | 0.067 | 0.000 | 0.889 | 0.076 | 0.008 | 0.003 | 0.001 | 1150 | 36.3 |
| 8.6 | 0.010 | 0.052 | 0.000 | 0.668 | 0.062 | 0.006 | 0.002 | 0.001 | 946 | 30.1 |
| 8.8 | 0.007 | 0.039 | 0.000 | 0.231 | 0.053 | 0.004 | 0.001 | 0.001 | 583 | 19.4 |
| 9.0 | 0.008 | 0.054 | 0.000 | 0.111 | 0.078 | 0.005 | 0.002 | 0.001 | 318 | 11.8 |
| 9.2 | 0.006 | 0.048 | 0.000 | 0.057 | 0.071 | 0.004 | 0.001 | 0.001 | 173 | 7.15 |
| 9.4 | 0.002 | 0.017 | 0.000 | 0.009 | 0.025 | 0.001 | 0.000 | 0.000 | 78.5 | 3.51 |
| 9.6 | 0.000 | 0.002 | 0.000 | 0.000 | 0.003 | 0.000 | 0.000 | 0.000 | 24.3 | 1.16 |
| 16.0 | 0.008 | 0.000 | 0.000 | 0.000 | 0.000 | 0.000 | 0.001 | 0.000 | 55.9 | 1.03 |
| 16.2 | 0.079 | 0.000 | 0.000 | 0.000 | 0.000 | 0.001 | 0.008 | 0.000 | 154 | 2.83 |
| 16.4 | 0.207 | 0.001 | 0.000 | 0.000 | 0.001 | 0.004 | 0.020 | 0.002 | 275 | 5.1 |
| 16.6 | 0.266 | 0.002 | 0.000 | 0.000 | 0.001 | 0.007 | 0.024 | 0.003 | 350 | 6.55 |
| 16.8 | 0.245 | 0.002 | 0.000 | 0.000 | 0.001 | 0.007 | 0.021 | 0.003 | 362 | 6.85 |
| 17.0 | 0.214 | 0.002 | 0.000 | 0.000 | 0.002 | 0.008 | 0.017 | 0.003 | 365 | 7.05 |
| 17.2 | 0.265 | 0.003 | 0.000 | 0.000 | 0.002 | 0.016 | 0.018 | 0.004 | 414 | 8.25 |
| 17.4 | 0.366 | 0.004 | 0.000 | 0.000 | 0.004 | 0.028 | 0.020 | 0.006 | 497 | 10.2 |
| 17.6 | 0.443 | 0.006 | 0.000 | 0.000 | 0.005 | 0.040 | 0.015 | 0.008 | 551 | 11.6 |
| 17.8 | 0.446 | 0.007 | 0.000 | 0.000 | 0.008 | 0.044 | 0.011 | 0.008 | 521 | 11.2 |
| 18.0 | 0.298 | 0.005 | 0.000 | 0.000 | 0.012 | 0.027 | 0.008 | 0.005 | 413 | 9.12 |
| 18.2 | 0.188 | 0.003 | 0.000 | 0.000 | 0.012 | 0.014 | 0.006 | 0.003 | 299 | 6.78 |
| 18.4 | 0.137 | 0.002 | 0.000 | 0.000 | 0.013 | 0.010 | 0.004 | 0.002 | 243 | 5.76 |
| 18.6 | 0.183 | 0.003 | 0.000 | 0.000 | 0.022 | 0.013 | 0.003 | 0.003 | 246 | 6.09 |
| 18.8 | 0.218 | 0.004 | 0.000 | 0.000 | 0.030 | 0.014 | 0.004 | 0.003 | 250 | 6.31 |
| 19.0 | 0.147 | 0.003 | 0.000 | 0.000 | 0.023 | 0.009 | 0.002 | 0.002 | 218 | 5.58 |
| 19.2 | 0.120 | 0.002 | 0.000 | 0.000 | 0.017 | 0.008 | 0.002 | 0.002 | 180 | 4.64 |
| 19.4 | 0.127 | 0.002 | 0.000 | 0.000 | 0.019 | 0.008 | 0.002 | 0.001 | 150 | 3.88 |
| 19.6 | 0.068 | 0.001 | 0.000 | 0.000 | 0.011 | 0.004 | 0.001 | 0.001 | 117 | 3.1 |
| 19.8 | 0.057 | 0.001 | 0.000 | 0.000 | 0.012 | 0.003 | 0.001 | 0.000 | 104 | 2.82 |
| 20.0 | 0.087 | 0.002 | 0.000 | 0.000 | 0.019 | 0.004 | 0.001 | 0.001 | 112 | 3.13 |
| 20.2 | 0.087 | 0.002 | 0.000 | 0.000 | 0.022 | 0.003 | 0.001 | 0.000 | 116 | 3.29 |
| 20.4 | 0.085 | 0.002 | 0.000 | 0.000 | 0.023 | 0.002 | 0.001 | 0.000 | 94.7 | 2.72 |
| 20.6 | 0.026 | 0.000 | 0.000 | 0.000 | 0.007 | 0.001 | 0.000 | 0.000 | 52.8 | 1.53 |
| 20.8 | 0.002 | 0.000 | 0.000 | 0.000 | 0.000 | 0.000 | 0.000 | 0.000 | 18 | 0.52 |
| 24.2 | 0.000 | 0.000 | 0.001 | 0.000 | 0.000 | 0.000 | 0.000 | 0.000 | 46.9 | 2.91 |
| 24.4 | 0.000 | 0.000 | 0.043 | 0.000 | 0.000 | 0.000 | 0.000 | 0.000 | 169 | 10.5 |
| 24.6 | 0.000 | 0.000 | 0.245 | 0.000 | 0.000 | 0.000 | 0.000 | 0.000 | 358 | 22.2 |
| 24.8 | 0.000 | 0.000 | 0.342 | 0.000 | 0.000 | 0.000 | 0.000 | 0.000 | 482 | 29.9 |
| 25.0 | 0.000 | 0.000 | 0.322 | 0.000 | 0.000 | 0.000 | 0.000 | 0.000 | 436 | 27.1 |
| 25.2 | 0.000 | 0.000 | 0.128 | 0.000 | 0.000 | 0.000 | 0.000 | 0.000 | 261 | 16.2 |
| 25.4 | 0.000 | 0.000 | 0.010 | 0.000 | 0.000 | 0.000 | 0.000 | 0.000 | 96.2 | 5.97 |
| 28.0 | 0.000 | 0.000 | 0.000 | 0.000 | 0.000 | 0.000 | 0.001 | 0.000 | 408 | 5.63 |
| 28.2 | 0.000 | 0.000 | 0.000 | 0.000 | 0.000 | 0.000 | 0.074 | 0.000 | 2020 | 27.9 |
| 28.4 | 0.000 | 0.000 | 0.000 | 0.000 | 0.000 | 0.000 | 1.026 | 0.000 | 5760 | 79.3 |
| 28.6 | 0.004 | 0.003 | 0.000 | 0.000 | 0.000 | 0.000 | 3.121 | 0.000 | 9830 | 135 |
| 28.8 | 0.016 | 0.008 | 0.000 | 0.000 | 0.000 | 0.000 | 2.986 | 0.000 | 11000 | 151 |
| 29.0 | 0.020 | 0.006 | 0.000 | 0.000 | 0.000 | 0.000 | 2.181 | 0.000 | 9010 | 124 |
| 29.2 | 0.011 | 0.003 | 0.000 | 0.000 | 0.000 | 0.000 | 1.353 | 0.000 | 5990 | 82.6 |
| 29.4 | 0.008 | 0.002 | 0.000 | 0.000 | 0.000 | 0.000 | 0.649 | 0.000 | 3220 | 44.5 |
| 29.6 | 0.002 | 0.001 | 0.000 | 0.000 | 0.000 | 0.000 | 0.142 | 0.000 | 1300 | 18 |
| 29.8 | 0.000 | 0.000 | 0.000 | 0.000 | 0.000 | 0.000 | 0.008 | 0.000 | 356 | 4.91 |

The peaks at 1.5 keV are below. A peak's place in LAK is the energy that has the same share of the electrons above it.

| Phase | Binding energy (eV) | In LAK (eV) | Height (b/eV per atom) | Made of |
| --- | --- | --- | --- | --- |
| Rb2Sb4O11 | 1.1 ± <0.1 | 1.1 | 259 | Sb d 65%, O p 23% |
| Rb2Sb4O11 | 3.0 ± <0.1 | 3.0 | 151 | Sb d 45%, Sb p 31%, O p 13% |
| Rb2Sb4O11 | 3.9 ± <0.1 | 3.9 | 175 | Sb p 45%, Sb d 28%, O p 11% |
| Rb2Sb4O11 | 8.4 ± <0.1 | 8.4 | 1150 | Rb p 91% |
| Rb2Sb4O11 | 17.6 ± 0.5 | 18.1 | 551 | O s 81%, Sb d 12% |
| Rb2Sb4O11 | 24.8 ± 0.1 | 24.9 | 482 | Rb s 100% |
| Rb2Sb4O11 | 28.8 ± 0.3 | 29.1 | 11000 | Sb d 100% |

### LiSbO3, a competing phase

In r²SCAN, on a 6×5×3 mesh, the highest filled level is at 3.3019 eV. The settings and the last cycles are below, and then, as a sample of VASP's projections, those of the highest filled band at the first k-point. The atoms are 4 Li, 12 O, 4 Sb, in that order.

```
ENCUT = 500
ISMEAR = 0
SIGMA = 0.03
METAGGA = R2SCAN
LORBIT = 1
RWIGS = 1.28 0.85 1.39

       N       E                     dE             d eps       ncg     rms          rms(c)
DAV:   9    -0.228676172059E+03    0.34322E-04   -0.29359E-05  3678   0.240E-01    0.105E-02
DAV:  10    -0.228676169508E+03    0.25507E-05   -0.44335E-05  4016   0.935E-02
   1 F= -.22867617E+03 E0= -.22867617E+03  d E =-.163849E-22

band    72 # energy    3.30189415 # occ.  2.00000000
ion      s     py     pz     px    dxy    dyz    dz2    dxz  x2-y2  fy3x2   fxyz   fyz2    fz3   fxz2   fzx2    fx3    tot
    1  0.000  0.000  0.000  0.000  0.000  0.000  0.000  0.000  0.000  0.000  0.000  0.000  0.000  0.001  0.000  0.000  0.002
    2  0.000  0.000  0.000  0.000  0.000  0.000  0.000  0.000  0.000  0.000  0.000  0.000  0.000  0.001  0.000  0.000  0.002
    3  0.000  0.000  0.000  0.000  0.000  0.000  0.000  0.000  0.000  0.000  0.000  0.000  0.000  0.001  0.000  0.000  0.002
    4  0.000  0.000  0.000  0.000  0.000  0.000  0.000  0.000  0.000  0.000  0.000  0.000  0.000  0.001  0.000  0.000  0.002
    5  0.000  0.019  0.033  0.003  0.000  0.000  0.000  0.000  0.000  0.000  0.000  0.000  0.000  0.000  0.000  0.000  0.055
    6  0.000  0.019  0.033  0.003  0.000  0.000  0.000  0.000  0.000  0.000  0.000  0.000  0.000  0.000  0.000  0.000  0.055
    7  0.000  0.019  0.033  0.003  0.000  0.000  0.000  0.000  0.000  0.000  0.000  0.000  0.000  0.000  0.000  0.000  0.055
    8  0.000  0.046  0.028  0.000  0.000  0.000  0.000  0.000  0.000  0.000  0.000  0.000  0.000  0.000  0.000  0.000  0.074
    9  0.000  0.046  0.028  0.000  0.000  0.000  0.000  0.000  0.000  0.000  0.000  0.000  0.000  0.000  0.000  0.000  0.074
   10  0.000  0.046  0.028  0.000  0.000  0.000  0.000  0.000  0.000  0.000  0.000  0.000  0.000  0.000  0.000  0.000  0.074
   11  0.000  0.019  0.033  0.003  0.000  0.000  0.000  0.000  0.000  0.000  0.000  0.000  0.000  0.000  0.000  0.000  0.055
   12  0.000  0.046  0.028  0.000  0.000  0.000  0.000  0.000  0.000  0.000  0.000  0.000  0.000  0.000  0.000  0.000  0.074
   13  0.000  0.019  0.033  0.003  0.000  0.000  0.000  0.000  0.000  0.000  0.000  0.000  0.000  0.000  0.000  0.000  0.055
   14  0.000  0.019  0.033  0.003  0.000  0.000  0.000  0.000  0.000  0.000  0.000  0.000  0.000  0.000  0.000  0.000  0.055
   15  0.000  0.019  0.033  0.003  0.000  0.000  0.000  0.000  0.000  0.000  0.000  0.000  0.000  0.000  0.000  0.000  0.055
   16  0.000  0.019  0.033  0.003  0.000  0.000  0.000  0.000  0.000  0.000  0.000  0.000  0.000  0.000  0.000  0.000  0.055
   17  0.000  0.000  0.000  0.000  0.000  0.000  0.000  0.000  0.000  0.001  0.000  0.000  0.000  0.001  0.000  0.001  0.003
   18  0.000  0.000  0.000  0.000  0.000  0.000  0.000  0.000  0.000  0.001  0.000  0.000  0.000  0.001  0.000  0.001  0.003
   19  0.000  0.000  0.000  0.000  0.000  0.000  0.000  0.000  0.000  0.001  0.000  0.000  0.000  0.001  0.000  0.001  0.003
   20  0.000  0.000  0.000  0.000  0.000  0.000  0.000  0.000  0.000  0.001  0.000  0.000  0.000  0.001  0.000  0.001  0.003
tot    0.000  0.337  0.379  0.022  0.000  0.001  0.000  0.001  0.000  0.005  0.000  0.003  0.000  0.007  0.000  0.002  0.758
```

In LAK, on a 6×5×3 mesh, the highest filled level is at 3.4431 eV. The settings and the last cycles are below, and then, as a sample of VASP's projections, those of the highest filled band at the first k-point. The atoms are 4 Li, 12 O, 4 Sb, in that order.

```
ENCUT = 500
ISMEAR = 0
SIGMA = 0.03
METAGGA = LAK
LORBIT = 1
RWIGS = 1.28 0.85 1.39

       N       E                     dE             d eps       ncg     rms          rms(c)
DAV:  11     0.402175395985E+01   -0.33909E-04   -0.21729E-04  6140   0.147E-01    0.356E-02
DAV:  12     0.402175032079E+01   -0.36391E-05   -0.11914E-05  3456   0.115E-01
   1 F= 0.40217503E+01 E0= 0.40217503E+01  d E =-.133838E-32

band    72 # energy    3.44311269 # occ.  2.00000000
ion      s     py     pz     px    dxy    dyz    dz2    dxz  x2-y2  fy3x2   fxyz   fyz2    fz3   fxz2   fzx2    fx3    tot
    1  0.000  0.000  0.000  0.000  0.000  0.000  0.000  0.000  0.000  0.001  0.000  0.000  0.000  0.001  0.000  0.000  0.002
    2  0.000  0.000  0.000  0.000  0.000  0.000  0.000  0.000  0.000  0.001  0.000  0.000  0.000  0.001  0.000  0.000  0.002
    3  0.000  0.000  0.000  0.000  0.000  0.000  0.000  0.000  0.000  0.001  0.000  0.000  0.000  0.001  0.000  0.000  0.002
    4  0.000  0.000  0.000  0.000  0.000  0.000  0.000  0.000  0.000  0.001  0.000  0.000  0.000  0.001  0.000  0.000  0.002
    5  0.000  0.019  0.033  0.003  0.000  0.000  0.000  0.000  0.000  0.000  0.000  0.000  0.000  0.000  0.000  0.000  0.055
    6  0.000  0.019  0.033  0.003  0.000  0.000  0.000  0.000  0.000  0.000  0.000  0.000  0.000  0.000  0.000  0.000  0.055
    7  0.000  0.019  0.033  0.003  0.000  0.000  0.000  0.000  0.000  0.000  0.000  0.000  0.000  0.000  0.000  0.000  0.055
    8  0.000  0.046  0.028  0.000  0.000  0.000  0.000  0.000  0.000  0.000  0.000  0.000  0.000  0.000  0.000  0.000  0.074
    9  0.000  0.046  0.028  0.000  0.000  0.000  0.000  0.000  0.000  0.000  0.000  0.000  0.000  0.000  0.000  0.000  0.074
   10  0.000  0.046  0.028  0.000  0.000  0.000  0.000  0.000  0.000  0.000  0.000  0.000  0.000  0.000  0.000  0.000  0.074
   11  0.000  0.019  0.033  0.003  0.000  0.000  0.000  0.000  0.000  0.000  0.000  0.000  0.000  0.000  0.000  0.000  0.055
   12  0.000  0.046  0.028  0.000  0.000  0.000  0.000  0.000  0.000  0.000  0.000  0.000  0.000  0.000  0.000  0.000  0.074
   13  0.000  0.019  0.033  0.003  0.000  0.000  0.000  0.000  0.000  0.000  0.000  0.000  0.000  0.000  0.000  0.000  0.055
   14  0.000  0.019  0.033  0.003  0.000  0.000  0.000  0.000  0.000  0.000  0.000  0.000  0.000  0.000  0.000  0.000  0.055
   15  0.000  0.019  0.033  0.003  0.000  0.000  0.000  0.000  0.000  0.000  0.000  0.000  0.000  0.000  0.000  0.000  0.055
   16  0.000  0.019  0.033  0.003  0.000  0.000  0.000  0.000  0.000  0.000  0.000  0.000  0.000  0.000  0.000  0.000  0.055
   17  0.000  0.000  0.000  0.000  0.000  0.000  0.000  0.000  0.000  0.001  0.000  0.000  0.000  0.001  0.000  0.001  0.003
   18  0.000  0.000  0.000  0.000  0.000  0.000  0.000  0.000  0.000  0.001  0.000  0.000  0.000  0.001  0.000  0.001  0.003
   19  0.000  0.000  0.000  0.000  0.000  0.000  0.000  0.000  0.000  0.001  0.000  0.000  0.000  0.001  0.000  0.001  0.003
   20  0.000  0.000  0.000  0.000  0.000  0.000  0.000  0.000  0.000  0.001  0.000  0.000  0.000  0.001  0.000  0.001  0.003
tot    0.000  0.337  0.377  0.022  0.000  0.001  0.000  0.001  0.000  0.005  0.000  0.003  0.000  0.007  0.000  0.002  0.755
```

The filled states of r²SCAN, per eV and atom, summed from VASP's projections with a Gaussian of standard deviation 0.15 eV, and the two spectra in barns per eV and atom, are below. Rows with next to no filled states are left out.

| Binding energy (eV) | Li s | Li p | Li d | O s | O p | Sb s | Sb p | Sb d | Sb f | At 1.5 keV | At 6 keV |
| --- | --- | --- | --- | --- | --- | --- | --- | --- | --- | --- | --- |
| -0.2 | 0.000 | 0.000 | 0.000 | 0.000 | 0.009 | 0.000 | 0.000 | 0.000 | 0.000 | 5.43 | 0.0477 |
| 0.0 | 0.000 | 0.000 | 0.000 | 0.000 | 0.078 | 0.000 | 0.000 | 0.001 | 0.001 | 18.9 | 0.176 |
| 0.2 | 0.000 | 0.001 | 0.002 | 0.000 | 0.283 | 0.000 | 0.001 | 0.003 | 0.004 | 45.8 | 0.455 |
| 0.4 | 0.001 | 0.003 | 0.006 | 0.001 | 0.527 | 0.000 | 0.002 | 0.009 | 0.010 | 83.7 | 0.889 |
| 0.6 | 0.001 | 0.006 | 0.009 | 0.001 | 0.618 | 0.000 | 0.003 | 0.015 | 0.015 | 129 | 1.46 |
| 0.8 | 0.003 | 0.012 | 0.011 | 0.002 | 0.704 | 0.001 | 0.004 | 0.027 | 0.019 | 180 | 2.16 |
| 1.0 | 0.004 | 0.017 | 0.013 | 0.003 | 0.820 | 0.001 | 0.006 | 0.040 | 0.021 | 225 | 2.81 |
| 1.2 | 0.004 | 0.020 | 0.010 | 0.003 | 0.734 | 0.001 | 0.007 | 0.044 | 0.018 | 247 | 3.18 |
| 1.4 | 0.005 | 0.022 | 0.008 | 0.003 | 0.679 | 0.001 | 0.009 | 0.045 | 0.016 | 240 | 3.18 |
| 1.6 | 0.005 | 0.020 | 0.005 | 0.002 | 0.552 | 0.001 | 0.010 | 0.036 | 0.013 | 207 | 2.85 |
| 1.8 | 0.006 | 0.017 | 0.003 | 0.003 | 0.424 | 0.001 | 0.011 | 0.025 | 0.011 | 166 | 2.42 |
| 2.0 | 0.006 | 0.012 | 0.002 | 0.003 | 0.334 | 0.001 | 0.014 | 0.018 | 0.009 | 136 | 2.16 |
| 2.2 | 0.007 | 0.011 | 0.002 | 0.005 | 0.315 | 0.001 | 0.019 | 0.015 | 0.009 | 124 | 2.16 |
| 2.4 | 0.008 | 0.011 | 0.002 | 0.006 | 0.329 | 0.001 | 0.023 | 0.016 | 0.010 | 125 | 2.31 |
| 2.6 | 0.009 | 0.011 | 0.002 | 0.006 | 0.321 | 0.002 | 0.026 | 0.016 | 0.009 | 125 | 2.44 |
| 2.8 | 0.008 | 0.009 | 0.002 | 0.007 | 0.283 | 0.002 | 0.028 | 0.015 | 0.008 | 120 | 2.47 |
| 3.0 | 0.006 | 0.007 | 0.002 | 0.006 | 0.219 | 0.002 | 0.028 | 0.012 | 0.005 | 115 | 2.51 |
| 3.2 | 0.005 | 0.006 | 0.001 | 0.006 | 0.203 | 0.002 | 0.033 | 0.013 | 0.004 | 117 | 2.71 |
| 3.4 | 0.004 | 0.008 | 0.002 | 0.007 | 0.224 | 0.002 | 0.044 | 0.014 | 0.004 | 121 | 2.96 |
| 3.6 | 0.004 | 0.007 | 0.002 | 0.007 | 0.195 | 0.002 | 0.045 | 0.011 | 0.004 | 117 | 3.04 |
| 3.8 | 0.003 | 0.006 | 0.002 | 0.007 | 0.167 | 0.003 | 0.042 | 0.009 | 0.003 | 110 | 2.99 |
| 4.0 | 0.003 | 0.006 | 0.002 | 0.008 | 0.158 | 0.003 | 0.042 | 0.008 | 0.002 | 108 | 3.05 |
| 4.2 | 0.004 | 0.006 | 0.002 | 0.010 | 0.169 | 0.003 | 0.051 | 0.008 | 0.003 | 110 | 3.23 |
| 4.4 | 0.004 | 0.004 | 0.002 | 0.009 | 0.168 | 0.003 | 0.057 | 0.006 | 0.003 | 110 | 3.39 |
| 4.6 | 0.003 | 0.003 | 0.002 | 0.008 | 0.151 | 0.002 | 0.056 | 0.005 | 0.003 | 114 | 3.65 |
| 4.8 | 0.002 | 0.004 | 0.002 | 0.009 | 0.176 | 0.003 | 0.069 | 0.005 | 0.003 | 131 | 4.33 |
| 5.0 | 0.003 | 0.007 | 0.003 | 0.013 | 0.242 | 0.005 | 0.098 | 0.006 | 0.004 | 155 | 5.22 |
| 5.2 | 0.004 | 0.008 | 0.003 | 0.015 | 0.278 | 0.005 | 0.117 | 0.007 | 0.004 | 157 | 5.34 |
| 5.4 | 0.002 | 0.005 | 0.002 | 0.010 | 0.192 | 0.003 | 0.084 | 0.004 | 0.003 | 116 | 4.01 |
| 5.6 | 0.000 | 0.001 | 0.000 | 0.002 | 0.046 | 0.001 | 0.021 | 0.001 | 0.001 | 58.4 | 2.04 |
| 5.8 | 0.000 | 0.000 | 0.000 | 0.001 | 0.004 | 0.001 | 0.001 | 0.000 | 0.000 | 22.7 | 0.852 |
| 6.0 | 0.001 | 0.000 | 0.000 | 0.003 | 0.008 | 0.006 | 0.001 | 0.000 | 0.000 | 17.8 | 0.785 |
| 6.2 | 0.001 | 0.000 | 0.000 | 0.006 | 0.019 | 0.015 | 0.002 | 0.001 | 0.000 | 29 | 1.34 |
| 6.4 | 0.001 | 0.001 | 0.000 | 0.010 | 0.030 | 0.024 | 0.004 | 0.001 | 0.001 | 44.6 | 2.09 |
| 6.6 | 0.001 | 0.001 | 0.001 | 0.012 | 0.038 | 0.032 | 0.005 | 0.001 | 0.001 | 61.4 | 2.9 |
| 6.8 | 0.001 | 0.002 | 0.001 | 0.016 | 0.049 | 0.043 | 0.007 | 0.002 | 0.001 | 77.8 | 3.71 |
| 7.0 | 0.001 | 0.002 | 0.001 | 0.021 | 0.064 | 0.059 | 0.009 | 0.002 | 0.002 | 84.5 | 4.05 |
| 7.2 | 0.001 | 0.001 | 0.001 | 0.014 | 0.043 | 0.041 | 0.006 | 0.001 | 0.001 | 73.9 | 3.58 |
| 7.4 | 0.000 | 0.001 | 0.000 | 0.010 | 0.030 | 0.030 | 0.004 | 0.001 | 0.001 | 57.8 | 2.83 |
| 7.6 | 0.000 | 0.001 | 0.000 | 0.008 | 0.026 | 0.028 | 0.003 | 0.001 | 0.001 | 47.1 | 2.35 |
| 7.8 | 0.000 | 0.000 | 0.000 | 0.006 | 0.019 | 0.023 | 0.002 | 0.001 | 0.001 | 43.6 | 2.24 |
| 8.0 | 0.000 | 0.000 | 0.000 | 0.007 | 0.025 | 0.031 | 0.003 | 0.001 | 0.001 | 48.9 | 2.57 |
| 8.2 | 0.000 | 0.001 | 0.000 | 0.008 | 0.030 | 0.039 | 0.003 | 0.001 | 0.001 | 61.8 | 3.33 |
| 8.4 | 0.000 | 0.001 | 0.000 | 0.010 | 0.041 | 0.056 | 0.004 | 0.001 | 0.001 | 80.3 | 4.43 |
| 8.6 | 0.000 | 0.001 | 0.001 | 0.012 | 0.059 | 0.084 | 0.005 | 0.001 | 0.001 | 93.3 | 5.24 |
| 8.8 | 0.000 | 0.001 | 0.000 | 0.009 | 0.049 | 0.072 | 0.004 | 0.001 | 0.001 | 87.6 | 5 |
| 9.0 | 0.000 | 0.000 | 0.000 | 0.005 | 0.033 | 0.052 | 0.002 | 0.001 | 0.001 | 67.9 | 3.97 |
| 9.2 | 0.000 | 0.000 | 0.000 | 0.003 | 0.024 | 0.039 | 0.001 | 0.000 | 0.000 | 46.5 | 2.78 |
| 9.4 | 0.000 | 0.000 | 0.000 | 0.001 | 0.013 | 0.022 | 0.000 | 0.000 | 0.000 | 27.3 | 1.67 |
| 9.6 | 0.000 | 0.000 | 0.000 | 0.000 | 0.004 | 0.007 | 0.000 | 0.000 | 0.000 | 12.4 | 0.771 |
| 9.8 | 0.000 | 0.000 | 0.000 | 0.000 | 0.001 | 0.001 | 0.000 | 0.000 | 0.000 | 3.98 | 0.251 |
| 16.4 | 0.000 | 0.000 | 0.000 | 0.001 | 0.000 | 0.000 | 0.000 | 0.000 | 0.000 | 33.8 | 0.617 |
| 16.6 | 0.000 | 0.000 | 0.000 | 0.025 | 0.000 | 0.000 | 0.000 | 0.003 | 0.000 | 142 | 2.6 |
| 16.8 | 0.001 | 0.002 | 0.001 | 0.221 | 0.001 | 0.001 | 0.002 | 0.022 | 0.001 | 349 | 6.44 |
| 17.0 | 0.002 | 0.004 | 0.002 | 0.465 | 0.002 | 0.002 | 0.007 | 0.043 | 0.003 | 529 | 9.85 |
| 17.2 | 0.001 | 0.004 | 0.002 | 0.416 | 0.002 | 0.003 | 0.012 | 0.032 | 0.004 | 540 | 10.2 |
| 17.4 | 0.001 | 0.002 | 0.002 | 0.281 | 0.002 | 0.002 | 0.012 | 0.017 | 0.004 | 434 | 8.43 |
| 17.6 | 0.000 | 0.001 | 0.001 | 0.199 | 0.002 | 0.001 | 0.013 | 0.009 | 0.003 | 362 | 7.28 |
| 17.8 | 0.001 | 0.002 | 0.001 | 0.282 | 0.003 | 0.002 | 0.022 | 0.009 | 0.005 | 385 | 7.99 |
| 18.0 | 0.001 | 0.003 | 0.002 | 0.369 | 0.004 | 0.002 | 0.034 | 0.008 | 0.007 | 441 | 9.36 |
| 18.2 | 0.001 | 0.003 | 0.001 | 0.400 | 0.005 | 0.003 | 0.041 | 0.005 | 0.008 | 443 | 9.62 |
| 18.4 | 0.001 | 0.002 | 0.001 | 0.299 | 0.004 | 0.006 | 0.031 | 0.003 | 0.006 | 373 | 8.3 |
| 18.6 | 0.001 | 0.001 | 0.001 | 0.190 | 0.003 | 0.011 | 0.018 | 0.002 | 0.003 | 280 | 6.47 |
| 18.8 | 0.000 | 0.001 | 0.001 | 0.151 | 0.003 | 0.016 | 0.012 | 0.002 | 0.002 | 212 | 5.15 |
| 19.0 | 0.000 | 0.001 | 0.000 | 0.125 | 0.003 | 0.016 | 0.009 | 0.001 | 0.001 | 170 | 4.32 |
| 19.2 | 0.000 | 0.001 | 0.000 | 0.089 | 0.002 | 0.015 | 0.006 | 0.001 | 0.001 | 151 | 3.99 |
| 19.4 | 0.000 | 0.001 | 0.000 | 0.105 | 0.003 | 0.023 | 0.005 | 0.001 | 0.001 | 162 | 4.47 |
| 19.6 | 0.001 | 0.001 | 0.000 | 0.146 | 0.004 | 0.035 | 0.005 | 0.002 | 0.001 | 187 | 5.28 |
| 19.8 | 0.001 | 0.001 | 0.000 | 0.153 | 0.004 | 0.040 | 0.004 | 0.002 | 0.001 | 184 | 5.28 |
| 20.0 | 0.001 | 0.001 | 0.000 | 0.101 | 0.002 | 0.028 | 0.002 | 0.001 | 0.000 | 140 | 4.06 |
| 20.2 | 0.001 | 0.000 | 0.000 | 0.048 | 0.001 | 0.014 | 0.001 | 0.000 | 0.000 | 79.2 | 2.33 |
| 20.4 | 0.000 | 0.000 | 0.000 | 0.011 | 0.000 | 0.003 | 0.000 | 0.000 | 0.000 | 32.4 | 0.96 |
| 20.6 | 0.000 | 0.000 | 0.000 | 0.001 | 0.000 | 0.000 | 0.000 | 0.000 | 0.000 | 8.97 | 0.267 |
| 28.4 | 0.000 | 0.000 | 0.000 | 0.000 | 0.000 | 0.000 | 0.000 | 0.025 | 0.000 | 1490 | 20.6 |
| 28.6 | 0.000 | 0.000 | 0.000 | 0.000 | 0.000 | 0.000 | 0.000 | 0.612 | 0.000 | 5000 | 68.9 |
| 28.8 | 0.000 | 0.000 | 0.000 | 0.002 | 0.002 | 0.000 | 0.000 | 2.962 | 0.000 | 9680 | 133 |
| 29.0 | 0.000 | 0.000 | 0.000 | 0.013 | 0.008 | 0.000 | 0.000 | 3.567 | 0.000 | 11300 | 156 |
| 29.2 | 0.000 | 0.000 | 0.000 | 0.025 | 0.008 | 0.000 | 0.000 | 2.025 | 0.000 | 8340 | 115 |
| 29.4 | 0.000 | 0.000 | 0.000 | 0.011 | 0.003 | 0.000 | 0.000 | 0.575 | 0.000 | 4040 | 55.7 |
| 29.6 | 0.000 | 0.000 | 0.000 | 0.001 | 0.000 | 0.000 | 0.000 | 0.043 | 0.000 | 1260 | 17.4 |
| 29.8 | 0.000 | 0.000 | 0.000 | 0.000 | 0.000 | 0.000 | 0.000 | 0.001 | 0.000 | 241 | 3.32 |

The peaks at 1.5 keV are below. A peak's place in LAK is the energy that has the same share of the electrons above it.

| Phase | Binding energy (eV) | In LAK (eV) | Height (b/eV per atom) | Made of |
| --- | --- | --- | --- | --- |
| LiSbO3 | 1.3 ± <0.1 | 1.3 | 247 | Sb d 72%, O p 23% |
| LiSbO3 | 5.1 ± 0.1 | 5.0 | 161 | Sb p 62%, Sb d 15%, O p 12% |
| LiSbO3 | 7.0 ± 0.1 | 6.9 | 84.5 | Sb s 56%, O s 22% |
| LiSbO3 | 8.6 ± 0.1 | 8.5 | 93.3 | Sb s 74%, O s 12% |
| LiSbO3 | 17.1 ± 0.5 | 17.6 | 557 | O s 74%, Sb d 24% |
| LiSbO3 | 18.1 ± 0.5 | 18.6 | 452 | O s 85% |
| LiSbO3 | 19.7 ± 0.4 | 20.1 | 191 | O s 77%, Sb s 18% |
| LiSbO3 | 29.0 ± 0.3 | 29.3 | 11300 | Sb d 100% |

### TlSbO4, a competing phase

In r²SCAN, on a 5×4×4 mesh, the highest filled level is at 3.3137 eV. The settings and the last cycles are below, and then, as a sample of VASP's projections, those of the highest filled band at the first k-point. The atoms are 16 O, 4 Sb, 4 Tl, in that order.

```
ENCUT = 500
ISMEAR = 0
SIGMA = 0.03
METAGGA = R2SCAN
LORBIT = 1
RWIGS = 0.85 1.39 1.45

       N       E                     dE             d eps       ncg     rms          rms(c)
DAV:   8    -0.441236516504E+03   -0.62533E-04   -0.40993E-04  9712   0.230E-01    0.733E-02
DAV:   9    -0.441236512941E+03    0.35628E-05   -0.12066E-04  8248   0.131E-01
   1 F= -.44123651E+03 E0= -.44123651E+03  d E =-.436010E-16

band   108 # energy    3.31069991 # occ.  2.00000000
ion      s     py     pz     px    dxy    dyz    dz2    dxz  x2-y2  fy3x2   fxyz   fyz2    fz3   fxz2   fzx2    fx3    tot
    1  0.000  0.007  0.003  0.010  0.000  0.000  0.000  0.000  0.000  0.000  0.000  0.000  0.000  0.000  0.000  0.000  0.021
    2  0.000  0.007  0.003  0.010  0.000  0.000  0.000  0.000  0.000  0.000  0.000  0.000  0.000  0.000  0.000  0.000  0.021
    3  0.000  0.009  0.001  0.003  0.000  0.000  0.000  0.000  0.000  0.000  0.000  0.000  0.000  0.000  0.000  0.000  0.014
    4  0.000  0.009  0.001  0.003  0.000  0.000  0.000  0.000  0.000  0.000  0.000  0.000  0.000  0.000  0.000  0.000  0.014
    5  0.000  0.009  0.001  0.003  0.000  0.000  0.000  0.000  0.000  0.000  0.000  0.000  0.000  0.000  0.000  0.000  0.014
    6  0.000  0.009  0.001  0.003  0.000  0.000  0.000  0.000  0.000  0.000  0.000  0.000  0.000  0.000  0.000  0.000  0.014
    7  0.000  0.007  0.003  0.010  0.000  0.000  0.000  0.000  0.000  0.000  0.000  0.000  0.000  0.000  0.000  0.000  0.021
    8  0.000  0.007  0.003  0.010  0.000  0.000  0.000  0.000  0.000  0.000  0.000  0.000  0.000  0.000  0.000  0.000  0.021
    9  0.000  0.081  0.000  0.012  0.000  0.000  0.000  0.000  0.000  0.000  0.000  0.000  0.000  0.000  0.000  0.000  0.094
   10  0.000  0.081  0.000  0.012  0.000  0.000  0.000  0.000  0.000  0.000  0.000  0.000  0.000  0.000  0.000  0.000  0.094
   11  0.000  0.081  0.000  0.012  0.000  0.000  0.000  0.000  0.000  0.000  0.000  0.000  0.000  0.000  0.000  0.000  0.094
   12  0.000  0.081  0.000  0.012  0.000  0.000  0.000  0.000  0.000  0.000  0.000  0.000  0.000  0.000  0.000  0.000  0.094
   13  0.000  0.028  0.001  0.017  0.000  0.000  0.000  0.000  0.000  0.000  0.000  0.000  0.000  0.000  0.000  0.000  0.046
   14  0.000  0.028  0.001  0.017  0.000  0.000  0.000  0.000  0.000  0.000  0.000  0.000  0.000  0.000  0.000  0.000  0.046
   15  0.000  0.028  0.001  0.017  0.000  0.000  0.000  0.000  0.000  0.000  0.000  0.000  0.000  0.000  0.000  0.000  0.046
   16  0.000  0.028  0.001  0.017  0.000  0.000  0.000  0.000  0.000  0.000  0.000  0.000  0.000  0.000  0.000  0.000  0.046
   17  0.000  0.000  0.000  0.000  0.000  0.000  0.000  0.000  0.000  0.000  0.000  0.000  0.000  0.000  0.000  0.000  0.002
   18  0.000  0.000  0.000  0.000  0.000  0.000  0.000  0.000  0.000  0.000  0.000  0.000  0.000  0.000  0.000  0.000  0.002
   19  0.000  0.000  0.000  0.000  0.000  0.000  0.000  0.000  0.000  0.000  0.000  0.000  0.000  0.000  0.000  0.000  0.002
   20  0.000  0.000  0.000  0.000  0.000  0.000  0.000  0.000  0.000  0.000  0.000  0.000  0.000  0.000  0.000  0.000  0.002
   21  0.001  0.001  0.000  0.001  0.002  0.005  0.000  0.000  0.006  0.000  0.000  0.000  0.000  0.001  0.001  0.000  0.018
   22  0.001  0.001  0.000  0.001  0.002  0.005  0.000  0.000  0.006  0.000  0.000  0.000  0.000  0.001  0.001  0.000  0.018
   23  0.001  0.001  0.000  0.001  0.002  0.005  0.000  0.000  0.006  0.000  0.000  0.000  0.000  0.001  0.001  0.000  0.018
   24  0.001  0.001  0.000  0.001  0.002  0.005  0.000  0.000  0.006  0.000  0.000  0.000  0.000  0.001  0.001  0.000  0.018
tot    0.006  0.507  0.022  0.175  0.009  0.022  0.001  0.002  0.024  0.002  0.001  0.000  0.001  0.003  0.003  0.001  0.779
```

In LAK, on a 5×4×4 mesh, the highest filled level is at 3.5191 eV. The settings and the last cycles are below, and then, as a sample of VASP's projections, those of the highest filled band at the first k-point. The atoms are 16 O, 4 Sb, 4 Tl, in that order.

```
ENCUT = 500
ISMEAR = 0
SIGMA = 0.03
METAGGA = LAK
LORBIT = 1
RWIGS = 0.85 1.39 1.45

       N       E                     dE             d eps       ncg     rms          rms(c)
DAV:   8     0.232060973400E+03   -0.41758E-04   -0.57077E-04  9512   0.258E-01    0.375E-02
DAV:   9     0.232060959392E+03   -0.14007E-04   -0.20392E-04  7552   0.171E-01
   1 F= 0.23206096E+03 E0= 0.23206096E+03  d E =-.173403E-89

band   108 # energy    3.51488047 # occ.  2.00000000
ion      s     py     pz     px    dxy    dyz    dz2    dxz  x2-y2  fy3x2   fxyz   fyz2    fz3   fxz2   fzx2    fx3    tot
    1  0.000  0.006  0.003  0.010  0.000  0.000  0.000  0.000  0.000  0.000  0.000  0.000  0.000  0.000  0.000  0.000  0.019
    2  0.000  0.006  0.003  0.010  0.000  0.000  0.000  0.000  0.000  0.000  0.000  0.000  0.000  0.000  0.000  0.000  0.019
    3  0.000  0.008  0.001  0.003  0.000  0.000  0.000  0.000  0.000  0.000  0.000  0.000  0.000  0.000  0.000  0.000  0.012
    4  0.000  0.008  0.001  0.003  0.000  0.000  0.000  0.000  0.000  0.000  0.000  0.000  0.000  0.000  0.000  0.000  0.012
    5  0.000  0.008  0.001  0.003  0.000  0.000  0.000  0.000  0.000  0.000  0.000  0.000  0.000  0.000  0.000  0.000  0.012
    6  0.000  0.008  0.001  0.003  0.000  0.000  0.000  0.000  0.000  0.000  0.000  0.000  0.000  0.000  0.000  0.000  0.012
    7  0.000  0.006  0.003  0.010  0.000  0.000  0.000  0.000  0.000  0.000  0.000  0.000  0.000  0.000  0.000  0.000  0.019
    8  0.000  0.006  0.003  0.010  0.000  0.000  0.000  0.000  0.000  0.000  0.000  0.000  0.000  0.000  0.000  0.000  0.019
    9  0.000  0.083  0.000  0.013  0.000  0.000  0.000  0.000  0.000  0.000  0.000  0.000  0.000  0.000  0.000  0.000  0.096
   10  0.000  0.083  0.000  0.013  0.000  0.000  0.000  0.000  0.000  0.000  0.000  0.000  0.000  0.000  0.000  0.000  0.096
   11  0.000  0.083  0.000  0.013  0.000  0.000  0.000  0.000  0.000  0.000  0.000  0.000  0.000  0.000  0.000  0.000  0.096
   12  0.000  0.083  0.000  0.013  0.000  0.000  0.000  0.000  0.000  0.000  0.000  0.000  0.000  0.000  0.000  0.000  0.096
   13  0.000  0.029  0.001  0.017  0.000  0.000  0.000  0.000  0.000  0.000  0.000  0.000  0.000  0.000  0.000  0.000  0.047
   14  0.000  0.029  0.001  0.017  0.000  0.000  0.000  0.000  0.000  0.000  0.000  0.000  0.000  0.000  0.000  0.000  0.047
   15  0.000  0.029  0.001  0.017  0.000  0.000  0.000  0.000  0.000  0.000  0.000  0.000  0.000  0.000  0.000  0.000  0.047
   16  0.000  0.029  0.001  0.017  0.000  0.000  0.000  0.000  0.000  0.000  0.000  0.000  0.000  0.000  0.000  0.000  0.047
   17  0.000  0.000  0.000  0.000  0.000  0.000  0.000  0.000  0.000  0.001  0.000  0.000  0.000  0.000  0.000  0.000  0.002
   18  0.000  0.000  0.000  0.000  0.000  0.000  0.000  0.000  0.000  0.001  0.000  0.000  0.000  0.000  0.000  0.000  0.002
   19  0.000  0.000  0.000  0.000  0.000  0.000  0.000  0.000  0.000  0.001  0.000  0.000  0.000  0.000  0.000  0.000  0.002
   20  0.000  0.000  0.000  0.000  0.000  0.000  0.000  0.000  0.000  0.001  0.000  0.000  0.000  0.000  0.000  0.000  0.002
   21  0.001  0.001  0.000  0.001  0.002  0.005  0.000  0.000  0.005  0.000  0.000  0.000  0.000  0.001  0.001  0.000  0.018
   22  0.001  0.001  0.000  0.001  0.002  0.005  0.000  0.000  0.005  0.000  0.000  0.000  0.000  0.001  0.001  0.000  0.018
   23  0.001  0.001  0.000  0.001  0.002  0.005  0.000  0.000  0.005  0.000  0.000  0.000  0.000  0.001  0.001  0.000  0.018
   24  0.001  0.001  0.000  0.001  0.002  0.005  0.000  0.000  0.005  0.000  0.000  0.000  0.000  0.001  0.001  0.000  0.018
tot    0.006  0.512  0.020  0.171  0.008  0.022  0.001  0.002  0.023  0.002  0.000  0.000  0.001  0.003  0.003  0.001  0.776
```

The filled states of r²SCAN, per eV and atom, summed from VASP's projections with a Gaussian of standard deviation 0.15 eV, and the two spectra in barns per eV and atom, are below. Rows with next to no filled states are left out.

| Binding energy (eV) | O s | O p | Sb s | Sb p | Sb d | Sb f | Tl s | Tl p | Tl d | Tl f | At 1.5 keV | At 6 keV |
| --- | --- | --- | --- | --- | --- | --- | --- | --- | --- | --- | --- | --- |
| -0.4 | 0.000 | 0.001 | 0.000 | 0.000 | 0.000 | 0.000 | 0.000 | 0.000 | 0.000 | 0.000 | 10.3 | 0.305 |
| -0.2 | 0.000 | 0.030 | 0.000 | 0.000 | 0.000 | 0.000 | 0.000 | 0.000 | 0.002 | 0.000 | 46.2 | 1.34 |
| 0.0 | 0.001 | 0.271 | 0.000 | 0.001 | 0.003 | 0.003 | 0.001 | 0.003 | 0.018 | 0.002 | 126 | 3.57 |
| 0.2 | 0.002 | 0.784 | 0.001 | 0.003 | 0.009 | 0.010 | 0.003 | 0.006 | 0.044 | 0.006 | 220 | 6.06 |
| 0.4 | 0.003 | 0.974 | 0.001 | 0.004 | 0.013 | 0.014 | 0.003 | 0.007 | 0.045 | 0.007 | 271 | 7.19 |
| 0.6 | 0.003 | 0.806 | 0.001 | 0.004 | 0.016 | 0.014 | 0.003 | 0.006 | 0.034 | 0.006 | 272 | 6.9 |
| 0.8 | 0.004 | 0.696 | 0.001 | 0.005 | 0.019 | 0.013 | 0.003 | 0.007 | 0.028 | 0.004 | 258 | 6.31 |
| 1.0 | 0.004 | 0.618 | 0.001 | 0.006 | 0.022 | 0.012 | 0.002 | 0.009 | 0.024 | 0.004 | 251 | 5.97 |
| 1.2 | 0.004 | 0.552 | 0.001 | 0.007 | 0.026 | 0.011 | 0.002 | 0.011 | 0.020 | 0.003 | 248 | 5.83 |
| 1.4 | 0.004 | 0.524 | 0.001 | 0.008 | 0.027 | 0.010 | 0.002 | 0.015 | 0.018 | 0.003 | 242 | 5.76 |
| 1.6 | 0.005 | 0.478 | 0.002 | 0.010 | 0.024 | 0.010 | 0.003 | 0.017 | 0.016 | 0.003 | 229 | 5.64 |
| 1.8 | 0.005 | 0.413 | 0.002 | 0.012 | 0.020 | 0.008 | 0.003 | 0.019 | 0.015 | 0.003 | 209 | 5.43 |
| 2.0 | 0.005 | 0.355 | 0.002 | 0.012 | 0.017 | 0.007 | 0.003 | 0.020 | 0.013 | 0.002 | 190 | 5.19 |
| 2.2 | 0.006 | 0.311 | 0.002 | 0.013 | 0.015 | 0.006 | 0.004 | 0.020 | 0.011 | 0.002 | 177 | 5.09 |
| 2.4 | 0.007 | 0.295 | 0.003 | 0.016 | 0.013 | 0.006 | 0.005 | 0.020 | 0.011 | 0.002 | 175 | 5.27 |
| 2.6 | 0.009 | 0.322 | 0.004 | 0.022 | 0.013 | 0.006 | 0.005 | 0.022 | 0.013 | 0.002 | 181 | 5.62 |
| 2.8 | 0.011 | 0.294 | 0.004 | 0.023 | 0.012 | 0.005 | 0.005 | 0.019 | 0.014 | 0.002 | 187 | 5.89 |
| 3.0 | 0.012 | 0.285 | 0.004 | 0.026 | 0.013 | 0.004 | 0.006 | 0.019 | 0.015 | 0.002 | 191 | 6.07 |
| 3.2 | 0.012 | 0.279 | 0.005 | 0.028 | 0.014 | 0.004 | 0.007 | 0.020 | 0.014 | 0.002 | 189 | 6.05 |
| 3.4 | 0.012 | 0.247 | 0.005 | 0.028 | 0.012 | 0.003 | 0.008 | 0.018 | 0.011 | 0.001 | 175 | 5.7 |
| 3.6 | 0.010 | 0.198 | 0.005 | 0.028 | 0.009 | 0.002 | 0.009 | 0.013 | 0.009 | 0.001 | 155 | 5.19 |
| 3.8 | 0.010 | 0.169 | 0.004 | 0.028 | 0.007 | 0.002 | 0.010 | 0.011 | 0.008 | 0.001 | 138 | 4.81 |
| 4.0 | 0.009 | 0.145 | 0.004 | 0.029 | 0.006 | 0.002 | 0.011 | 0.009 | 0.008 | 0.001 | 130 | 4.71 |
| 4.2 | 0.008 | 0.138 | 0.004 | 0.034 | 0.005 | 0.002 | 0.011 | 0.007 | 0.008 | 0.001 | 134 | 5.03 |
| 4.4 | 0.008 | 0.166 | 0.003 | 0.047 | 0.006 | 0.003 | 0.016 | 0.007 | 0.010 | 0.001 | 150 | 5.78 |
| 4.6 | 0.008 | 0.178 | 0.003 | 0.054 | 0.006 | 0.003 | 0.023 | 0.006 | 0.011 | 0.001 | 169 | 6.66 |
| 4.8 | 0.008 | 0.192 | 0.003 | 0.062 | 0.006 | 0.004 | 0.032 | 0.005 | 0.012 | 0.001 | 179 | 7.31 |
| 5.0 | 0.007 | 0.184 | 0.003 | 0.060 | 0.005 | 0.004 | 0.040 | 0.004 | 0.012 | 0.001 | 175 | 7.4 |
| 5.2 | 0.006 | 0.145 | 0.003 | 0.044 | 0.004 | 0.003 | 0.043 | 0.003 | 0.009 | 0.001 | 161 | 7.13 |
| 5.4 | 0.004 | 0.128 | 0.002 | 0.035 | 0.003 | 0.003 | 0.051 | 0.002 | 0.008 | 0.001 | 154 | 7.19 |
| 5.6 | 0.005 | 0.154 | 0.002 | 0.041 | 0.004 | 0.003 | 0.071 | 0.002 | 0.011 | 0.001 | 150 | 7.27 |
| 5.8 | 0.003 | 0.129 | 0.002 | 0.035 | 0.003 | 0.002 | 0.062 | 0.002 | 0.009 | 0.001 | 124 | 6.06 |
| 6.0 | 0.001 | 0.052 | 0.001 | 0.015 | 0.001 | 0.001 | 0.024 | 0.001 | 0.004 | 0.000 | 73.3 | 3.61 |
| 6.2 | 0.000 | 0.008 | 0.001 | 0.002 | 0.000 | 0.000 | 0.003 | 0.000 | 0.001 | 0.000 | 33.4 | 1.64 |
| 6.4 | 0.001 | 0.008 | 0.005 | 0.001 | 0.000 | 0.000 | 0.003 | 0.000 | 0.001 | 0.000 | 21.8 | 1.07 |
| 6.6 | 0.003 | 0.015 | 0.010 | 0.002 | 0.001 | 0.000 | 0.004 | 0.000 | 0.002 | 0.000 | 28.4 | 1.38 |
| 6.8 | 0.003 | 0.018 | 0.012 | 0.003 | 0.001 | 0.000 | 0.004 | 0.000 | 0.003 | 0.000 | 42.8 | 2.06 |
| 7.0 | 0.005 | 0.029 | 0.020 | 0.006 | 0.001 | 0.000 | 0.005 | 0.001 | 0.005 | 0.000 | 66.3 | 3.14 |
| 7.2 | 0.009 | 0.042 | 0.033 | 0.009 | 0.001 | 0.001 | 0.005 | 0.001 | 0.009 | 0.000 | 98.9 | 4.6 |
| 7.4 | 0.012 | 0.047 | 0.043 | 0.008 | 0.002 | 0.001 | 0.004 | 0.001 | 0.016 | 0.000 | 134 | 6.14 |
| 7.6 | 0.015 | 0.057 | 0.055 | 0.008 | 0.003 | 0.001 | 0.005 | 0.001 | 0.023 | 0.000 | 162 | 7.31 |
| 7.8 | 0.014 | 0.052 | 0.052 | 0.007 | 0.002 | 0.001 | 0.004 | 0.001 | 0.025 | 0.000 | 172 | 7.66 |
| 8.0 | 0.012 | 0.040 | 0.042 | 0.006 | 0.002 | 0.001 | 0.003 | 0.001 | 0.026 | 0.000 | 170 | 7.5 |
| 8.2 | 0.009 | 0.035 | 0.038 | 0.005 | 0.001 | 0.001 | 0.002 | 0.001 | 0.029 | 0.000 | 174 | 7.58 |
| 8.4 | 0.009 | 0.032 | 0.036 | 0.005 | 0.001 | 0.001 | 0.001 | 0.000 | 0.039 | 0.000 | 195 | 8.3 |
| 8.6 | 0.006 | 0.023 | 0.027 | 0.004 | 0.000 | 0.001 | 0.001 | 0.000 | 0.042 | 0.000 | 297 | 12.1 |
| 8.8 | 0.006 | 0.019 | 0.022 | 0.003 | 0.000 | 0.000 | 0.001 | 0.000 | 0.074 | 0.000 | 760 | 29.9 |
| 9.0 | 0.009 | 0.018 | 0.015 | 0.002 | 0.001 | 0.000 | 0.001 | 0.000 | 0.337 | 0.000 | 2070 | 80.6 |
| 9.2 | 0.016 | 0.032 | 0.016 | 0.004 | 0.001 | 0.000 | 0.001 | 0.000 | 1.257 | 0.000 | 4170 | 162 |
| 9.4 | 0.015 | 0.053 | 0.016 | 0.006 | 0.002 | 0.000 | 0.002 | 0.001 | 2.098 | 0.000 | 5730 | 222 |
| 9.6 | 0.010 | 0.068 | 0.017 | 0.007 | 0.002 | 0.000 | 0.002 | 0.001 | 1.818 | 0.000 | 5510 | 214 |
| 9.8 | 0.007 | 0.070 | 0.027 | 0.006 | 0.001 | 0.000 | 0.002 | 0.001 | 1.091 | 0.000 | 3910 | 152 |
| 10.0 | 0.004 | 0.049 | 0.030 | 0.003 | 0.001 | 0.000 | 0.001 | 0.000 | 0.475 | 0.000 | 2120 | 82.8 |
| 10.2 | 0.002 | 0.023 | 0.020 | 0.001 | 0.000 | 0.000 | 0.000 | 0.000 | 0.143 | 0.000 | 895 | 35.1 |
| 10.4 | 0.000 | 0.006 | 0.006 | 0.000 | 0.000 | 0.000 | 0.000 | 0.000 | 0.025 | 0.000 | 286 | 11.3 |
| 10.6 | 0.000 | 0.001 | 0.001 | 0.000 | 0.000 | 0.000 | 0.000 | 0.000 | 0.002 | 0.000 | 66.6 | 2.66 |
| 16.6 | 0.008 | 0.000 | 0.000 | 0.000 | 0.001 | 0.000 | 0.000 | 0.000 | 0.000 | 0.000 | 74.5 | 1.49 |
| 16.8 | 0.098 | 0.000 | 0.000 | 0.000 | 0.008 | 0.000 | 0.001 | 0.001 | 0.003 | 0.000 | 226 | 4.55 |
| 17.0 | 0.331 | 0.000 | 0.001 | 0.002 | 0.025 | 0.001 | 0.002 | 0.003 | 0.009 | 0.001 | 435 | 8.85 |
| 17.2 | 0.435 | 0.001 | 0.002 | 0.006 | 0.029 | 0.002 | 0.002 | 0.004 | 0.012 | 0.001 | 586 | 12.1 |
| 17.4 | 0.460 | 0.002 | 0.002 | 0.011 | 0.022 | 0.003 | 0.003 | 0.005 | 0.015 | 0.002 | 625 | 13.2 |
| 17.6 | 0.411 | 0.002 | 0.001 | 0.014 | 0.016 | 0.003 | 0.003 | 0.004 | 0.014 | 0.001 | 597 | 13 |
| 17.8 | 0.349 | 0.002 | 0.001 | 0.019 | 0.008 | 0.004 | 0.003 | 0.003 | 0.010 | 0.001 | 599 | 13.3 |
| 18.0 | 0.586 | 0.003 | 0.003 | 0.042 | 0.006 | 0.009 | 0.004 | 0.005 | 0.013 | 0.001 | 639 | 14.4 |
| 18.2 | 0.530 | 0.003 | 0.004 | 0.040 | 0.005 | 0.008 | 0.005 | 0.004 | 0.010 | 0.001 | 580 | 13.2 |
| 18.4 | 0.262 | 0.002 | 0.005 | 0.019 | 0.002 | 0.004 | 0.003 | 0.002 | 0.004 | 0.000 | 406 | 9.36 |
| 18.6 | 0.149 | 0.001 | 0.007 | 0.010 | 0.001 | 0.002 | 0.001 | 0.001 | 0.002 | 0.000 | 262 | 6.27 |
| 18.8 | 0.137 | 0.002 | 0.015 | 0.006 | 0.001 | 0.001 | 0.001 | 0.001 | 0.002 | 0.000 | 215 | 5.43 |
| 19.0 | 0.163 | 0.002 | 0.024 | 0.005 | 0.001 | 0.001 | 0.001 | 0.001 | 0.002 | 0.000 | 227 | 5.98 |
| 19.2 | 0.203 | 0.003 | 0.034 | 0.005 | 0.002 | 0.001 | 0.002 | 0.002 | 0.002 | 0.000 | 240 | 6.45 |
| 19.4 | 0.165 | 0.002 | 0.030 | 0.004 | 0.001 | 0.001 | 0.002 | 0.001 | 0.001 | 0.000 | 215 | 5.89 |
| 19.6 | 0.114 | 0.001 | 0.024 | 0.002 | 0.000 | 0.000 | 0.001 | 0.001 | 0.001 | 0.000 | 167 | 4.65 |
| 19.8 | 0.088 | 0.001 | 0.020 | 0.001 | 0.000 | 0.000 | 0.001 | 0.000 | 0.000 | 0.000 | 118 | 3.33 |
| 20.0 | 0.050 | 0.001 | 0.012 | 0.000 | 0.000 | 0.000 | 0.001 | 0.000 | 0.000 | 0.000 | 70.2 | 2.01 |
| 20.2 | 0.011 | 0.000 | 0.003 | 0.000 | 0.000 | 0.000 | 0.000 | 0.000 | 0.000 | 0.000 | 30.5 | 0.881 |
| 20.4 | 0.001 | 0.000 | 0.000 | 0.000 | 0.000 | 0.000 | 0.000 | 0.000 | 0.000 | 0.000 | 8.61 | 0.249 |
| 28.4 | 0.000 | 0.000 | 0.000 | 0.000 | 0.012 | 0.000 | 0.000 | 0.000 | 0.000 | 0.000 | 1030 | 14.2 |
| 28.6 | 0.000 | 0.000 | 0.000 | 0.000 | 0.375 | 0.000 | 0.000 | 0.000 | 0.000 | 0.000 | 3710 | 51.2 |
| 28.8 | 0.001 | 0.001 | 0.000 | 0.000 | 2.225 | 0.000 | 0.000 | 0.000 | 0.000 | 0.000 | 7690 | 106 |
| 29.0 | 0.011 | 0.005 | 0.000 | 0.000 | 3.067 | 0.000 | 0.000 | 0.000 | 0.000 | 0.000 | 9550 | 132 |
| 29.2 | 0.022 | 0.007 | 0.000 | 0.000 | 1.944 | 0.000 | 0.000 | 0.000 | 0.000 | 0.000 | 7450 | 103 |
| 29.4 | 0.008 | 0.002 | 0.000 | 0.000 | 0.523 | 0.000 | 0.000 | 0.000 | 0.000 | 0.000 | 3710 | 51.2 |
| 29.6 | 0.001 | 0.000 | 0.000 | 0.000 | 0.033 | 0.000 | 0.000 | 0.000 | 0.000 | 0.000 | 1150 | 15.9 |

The peaks at 1.5 keV are below. A peak's place in LAK is the energy that has the same share of the electrons above it.

| Phase | Binding energy (eV) | In LAK (eV) | Height (b/eV per atom) | Made of |
| --- | --- | --- | --- | --- |
| TlSbO4 | 0.5 ± <0.1 | 0.5 | 275 | Tl d 47%, O p 25%, Sb d 22% |
| TlSbO4 | 3.1 ± <0.1 | 3.1 | 191 | Sb d 28%, Tl d 25%, Sb p 14%, O p 12% |
| TlSbO4 | 4.8 ± <0.1 | 4.8 | 179 | Sb p 33%, Tl d 22%, Tl s 14%, Sb d 13% |
| TlSbO4 | 9.5 ± 0.1 | 9.6 | 5860 | Tl d 99% |
| TlSbO4 | 17.4 ± 0.5 | 17.9 | 625 | O s 75%, Sb d 15% |
| TlSbO4 | 18.0 ± 0.5 | 18.5 | 639 | O s 83% |
| TlSbO4 | 19.2 ± 0.4 | 19.6 | 240 | O s 80%, Sb s 12% |
| TlSbO4 | 29.0 ± 0.3 | 29.3 | 9550 | Sb d 100% |

### RbSbO3, a competing phase

In r²SCAN, on a 7×6×4 mesh, the highest filled level is at 1.6144 eV. The settings and the last cycles are below, and then, as a sample of VASP's projections, those of the highest filled band at the first k-point. The atoms are 6 O, 2 Rb, 2 Sb, in that order.

```
ENCUT = 500
ISMEAR = 0
SIGMA = 0.03
METAGGA = R2SCAN
LORBIT = 1
RWIGS = 0.85 1.45 1.39

       N       E                     dE             d eps       ncg     rms          rms(c)
DAV:   9    -0.137256740053E+03   -0.21887E-04   -0.21456E-04  9784   0.102E-01    0.863E-02
DAV:  10    -0.137256744527E+03   -0.44741E-05   -0.41678E-05  7936   0.727E-02
   1 F= -.13725674E+03 E0= -.13725674E+03  d E =-.440137E-25

band    42 # energy    1.38288826 # occ.  2.00000000
ion      s     py     pz     px    dxy    dyz    dz2    dxz  x2-y2  fy3x2   fxyz   fyz2    fz3   fxz2   fzx2    fx3    tot
    1  0.000  0.077  0.004  0.014  0.000  0.000  0.000  0.000  0.000  0.000  0.000  0.000  0.000  0.000  0.000  0.000  0.096
    2  0.000  0.077  0.004  0.014  0.000  0.000  0.000  0.000  0.000  0.000  0.000  0.000  0.000  0.000  0.000  0.000  0.096
    3  0.000  0.051  0.002  0.039  0.000  0.000  0.000  0.000  0.000  0.000  0.000  0.000  0.000  0.000  0.000  0.000  0.093
    4  0.000  0.051  0.002  0.040  0.000  0.000  0.000  0.000  0.000  0.000  0.000  0.000  0.000  0.000  0.000  0.000  0.092
    5  0.000  0.104  0.011  0.041  0.000  0.000  0.000  0.000  0.000  0.000  0.000  0.000  0.000  0.000  0.000  0.000  0.157
    6  0.000  0.104  0.011  0.041  0.000  0.000  0.000  0.000  0.000  0.000  0.000  0.000  0.000  0.000  0.000  0.000  0.157
    7  0.000  0.001  0.000  0.001  0.000  0.001  0.000  0.000  0.000  0.000  0.000  0.000  0.000  0.000  0.000  0.000  0.003
    8  0.000  0.001  0.000  0.001  0.000  0.001  0.000  0.000  0.000  0.000  0.000  0.000  0.000  0.000  0.000  0.000  0.003
    9  0.000  0.000  0.000  0.001  0.007  0.002  0.000  0.001  0.003  0.000  0.002  0.000  0.000  0.000  0.006  0.000  0.023
   10  0.000  0.000  0.000  0.001  0.007  0.002  0.000  0.001  0.003  0.000  0.002  0.000  0.000  0.000  0.005  0.000  0.023
tot    0.000  0.467  0.035  0.194  0.014  0.007  0.000  0.003  0.005  0.000  0.005  0.000  0.000  0.001  0.011  0.000  0.743
```

In LAK, on a 7×6×4 mesh, the highest filled level is at 1.6966 eV. The settings and the last cycles are below, and then, as a sample of VASP's projections, those of the highest filled band at the first k-point. The atoms are 6 O, 2 Rb, 2 Sb, in that order.

```
ENCUT = 500
ISMEAR = 0
SIGMA = 0.03
METAGGA = LAK
LORBIT = 1
RWIGS = 0.85 1.45 1.39

       N       E                     dE             d eps       ncg     rms          rms(c)
DAV:  27     0.462046256750E+02    0.13179E-04   -0.22895E-05  6984   0.100E-01    0.745E-02
DAV:  28     0.462046271143E+02    0.14392E-05   -0.16467E-05  5880   0.659E-02
   1 F= 0.46204627E+02 E0= 0.46204627E+02  d E =-.561965E-22

band    42 # energy    1.46695988 # occ.  2.00000000
ion      s     py     pz     px    dxy    dyz    dz2    dxz  x2-y2  fy3x2   fxyz   fyz2    fz3   fxz2   fzx2    fx3    tot
    1  0.000  0.059  0.003  0.022  0.000  0.000  0.000  0.000  0.000  0.000  0.000  0.000  0.000  0.000  0.000  0.000  0.084
    2  0.000  0.059  0.003  0.022  0.000  0.000  0.000  0.000  0.000  0.000  0.000  0.000  0.000  0.000  0.000  0.000  0.084
    3  0.000  0.040  0.003  0.059  0.000  0.000  0.000  0.000  0.000  0.000  0.000  0.000  0.000  0.000  0.000  0.000  0.102
    4  0.000  0.040  0.003  0.059  0.000  0.000  0.000  0.000  0.000  0.000  0.000  0.000  0.000  0.000  0.000  0.000  0.102
    5  0.000  0.091  0.013  0.054  0.000  0.000  0.000  0.000  0.000  0.000  0.000  0.000  0.000  0.000  0.000  0.000  0.158
    6  0.000  0.091  0.013  0.054  0.000  0.000  0.000  0.000  0.000  0.000  0.000  0.000  0.000  0.000  0.000  0.000  0.158
    7  0.000  0.000  0.000  0.001  0.000  0.001  0.000  0.000  0.000  0.000  0.000  0.000  0.000  0.000  0.000  0.000  0.003
    8  0.000  0.000  0.000  0.001  0.000  0.001  0.000  0.000  0.000  0.000  0.000  0.000  0.000  0.000  0.000  0.000  0.003
    9  0.000  0.001  0.000  0.001  0.005  0.002  0.000  0.002  0.004  0.000  0.003  0.000  0.000  0.000  0.005  0.000  0.023
   10  0.000  0.001  0.000  0.001  0.005  0.002  0.000  0.002  0.004  0.000  0.003  0.000  0.000  0.000  0.004  0.000  0.023
tot    0.000  0.381  0.038  0.274  0.011  0.006  0.000  0.004  0.008  0.000  0.007  0.000  0.000  0.001  0.009  0.000  0.739
```

The filled states of r²SCAN, per eV and atom, summed from VASP's projections with a Gaussian of standard deviation 0.15 eV, and the two spectra in barns per eV and atom, are below. Rows with next to no filled states are left out.

| Binding energy (eV) | O s | O p | Rb s | Rb p | Rb d | Sb s | Sb p | Sb d | Sb f | At 1.5 keV | At 6 keV |
| --- | --- | --- | --- | --- | --- | --- | --- | --- | --- | --- | --- |
| -0.4 | 0.000 | 0.007 | 0.000 | 0.000 | 0.000 | 0.000 | 0.000 | 0.000 | 0.000 | 28.1 | 0.4 |
| -0.2 | 0.000 | 0.156 | 0.000 | 0.003 | 0.001 | 0.000 | 0.001 | 0.006 | 0.002 | 98.2 | 1.4 |
| 0.0 | 0.002 | 0.794 | 0.001 | 0.012 | 0.004 | 0.000 | 0.004 | 0.031 | 0.014 | 207 | 2.95 |
| 0.2 | 0.003 | 1.246 | 0.002 | 0.018 | 0.009 | 0.001 | 0.008 | 0.046 | 0.025 | 279 | 4.05 |
| 0.4 | 0.003 | 1.107 | 0.001 | 0.018 | 0.009 | 0.001 | 0.013 | 0.030 | 0.029 | 276 | 4.12 |
| 0.6 | 0.002 | 0.958 | 0.002 | 0.016 | 0.007 | 0.001 | 0.013 | 0.021 | 0.032 | 245 | 3.72 |
| 0.8 | 0.001 | 0.733 | 0.002 | 0.009 | 0.004 | 0.001 | 0.008 | 0.029 | 0.024 | 233 | 3.48 |
| 1.0 | 0.001 | 0.626 | 0.002 | 0.006 | 0.002 | 0.001 | 0.006 | 0.044 | 0.015 | 227 | 3.3 |
| 1.2 | 0.001 | 0.437 | 0.001 | 0.004 | 0.002 | 0.001 | 0.005 | 0.037 | 0.008 | 192 | 2.81 |
| 1.4 | 0.001 | 0.217 | 0.001 | 0.003 | 0.001 | 0.001 | 0.005 | 0.018 | 0.004 | 142 | 2.19 |
| 1.6 | 0.001 | 0.184 | 0.001 | 0.005 | 0.001 | 0.001 | 0.005 | 0.016 | 0.003 | 118 | 1.97 |
| 1.8 | 0.002 | 0.209 | 0.001 | 0.005 | 0.001 | 0.000 | 0.013 | 0.019 | 0.002 | 115 | 2.09 |
| 2.0 | 0.003 | 0.178 | 0.000 | 0.003 | 0.001 | 0.000 | 0.021 | 0.017 | 0.002 | 107 | 2.07 |
| 2.2 | 0.003 | 0.123 | 0.000 | 0.002 | 0.000 | 0.000 | 0.020 | 0.011 | 0.001 | 84.4 | 1.75 |
| 2.4 | 0.002 | 0.070 | 0.000 | 0.001 | 0.000 | 0.000 | 0.013 | 0.006 | 0.001 | 65.4 | 1.49 |
| 2.6 | 0.002 | 0.068 | 0.000 | 0.002 | 0.000 | 0.000 | 0.017 | 0.004 | 0.001 | 71 | 1.85 |
| 2.8 | 0.007 | 0.172 | 0.000 | 0.004 | 0.001 | 0.000 | 0.048 | 0.008 | 0.004 | 103 | 2.92 |
| 3.0 | 0.009 | 0.236 | 0.000 | 0.005 | 0.001 | 0.000 | 0.070 | 0.009 | 0.006 | 147 | 4.3 |
| 3.2 | 0.013 | 0.265 | 0.000 | 0.009 | 0.001 | 0.000 | 0.083 | 0.009 | 0.006 | 202 | 6.03 |
| 3.4 | 0.031 | 0.443 | 0.001 | 0.018 | 0.002 | 0.001 | 0.142 | 0.014 | 0.006 | 258 | 7.77 |
| 3.6 | 0.035 | 0.480 | 0.001 | 0.017 | 0.003 | 0.002 | 0.158 | 0.015 | 0.006 | 254 | 7.72 |
| 3.8 | 0.014 | 0.235 | 0.000 | 0.007 | 0.001 | 0.001 | 0.082 | 0.007 | 0.003 | 177 | 5.46 |
| 4.0 | 0.004 | 0.079 | 0.000 | 0.002 | 0.000 | 0.000 | 0.030 | 0.002 | 0.001 | 99.4 | 3.14 |
| 4.2 | 0.004 | 0.071 | 0.000 | 0.002 | 0.000 | 0.000 | 0.030 | 0.002 | 0.001 | 73 | 2.4 |
| 4.4 | 0.006 | 0.126 | 0.000 | 0.003 | 0.000 | 0.000 | 0.056 | 0.003 | 0.001 | 79.2 | 2.7 |
| 4.6 | 0.004 | 0.130 | 0.000 | 0.003 | 0.000 | 0.000 | 0.061 | 0.002 | 0.001 | 80.1 | 2.82 |
| 4.8 | 0.002 | 0.095 | 0.000 | 0.003 | 0.000 | 0.001 | 0.047 | 0.001 | 0.001 | 64.2 | 2.35 |
| 5.0 | 0.003 | 0.036 | 0.000 | 0.002 | 0.000 | 0.005 | 0.016 | 0.000 | 0.001 | 47.2 | 1.85 |
| 5.2 | 0.009 | 0.020 | 0.000 | 0.003 | 0.000 | 0.016 | 0.002 | 0.001 | 0.000 | 45.7 | 1.95 |
| 5.4 | 0.015 | 0.030 | 0.000 | 0.004 | 0.000 | 0.029 | 0.001 | 0.001 | 0.001 | 58.2 | 2.61 |
| 5.6 | 0.020 | 0.040 | 0.000 | 0.005 | 0.000 | 0.041 | 0.002 | 0.001 | 0.001 | 72 | 3.31 |
| 5.8 | 0.018 | 0.038 | 0.000 | 0.005 | 0.000 | 0.041 | 0.002 | 0.001 | 0.001 | 81.5 | 3.84 |
| 6.0 | 0.020 | 0.044 | 0.000 | 0.006 | 0.000 | 0.051 | 0.003 | 0.001 | 0.001 | 89.1 | 4.29 |
| 6.2 | 0.023 | 0.052 | 0.000 | 0.006 | 0.000 | 0.062 | 0.004 | 0.001 | 0.002 | 86.7 | 4.24 |
| 6.4 | 0.013 | 0.031 | 0.000 | 0.004 | 0.000 | 0.038 | 0.003 | 0.000 | 0.001 | 66.5 | 3.28 |
| 6.6 | 0.006 | 0.015 | 0.000 | 0.002 | 0.000 | 0.020 | 0.001 | 0.000 | 0.001 | 42 | 2.09 |
| 6.8 | 0.003 | 0.008 | 0.000 | 0.002 | 0.000 | 0.011 | 0.001 | 0.000 | 0.000 | 32.2 | 1.59 |
| 7.0 | 0.004 | 0.012 | 0.000 | 0.004 | 0.000 | 0.017 | 0.001 | 0.000 | 0.000 | 46.8 | 2.24 |
| 7.2 | 0.007 | 0.026 | 0.000 | 0.016 | 0.000 | 0.038 | 0.002 | 0.000 | 0.001 | 89.8 | 4.04 |
| 7.4 | 0.011 | 0.042 | 0.000 | 0.039 | 0.000 | 0.064 | 0.004 | 0.001 | 0.001 | 178 | 7.09 |
| 7.6 | 0.008 | 0.036 | 0.000 | 0.099 | 0.000 | 0.055 | 0.003 | 0.001 | 0.001 | 381 | 13.1 |
| 7.8 | 0.005 | 0.029 | 0.000 | 0.444 | 0.000 | 0.041 | 0.002 | 0.001 | 0.000 | 742 | 23.6 |
| 8.0 | 0.006 | 0.039 | 0.000 | 0.887 | 0.001 | 0.049 | 0.003 | 0.001 | 0.001 | 1070 | 33.1 |
| 8.2 | 0.007 | 0.041 | 0.000 | 0.797 | 0.000 | 0.052 | 0.002 | 0.001 | 0.001 | 1110 | 34.4 |
| 8.4 | 0.004 | 0.030 | 0.000 | 0.566 | 0.000 | 0.036 | 0.002 | 0.001 | 0.000 | 963 | 29.8 |
| 8.6 | 0.003 | 0.026 | 0.001 | 0.496 | 0.000 | 0.033 | 0.002 | 0.001 | 0.000 | 849 | 26.2 |
| 8.8 | 0.003 | 0.025 | 0.001 | 0.521 | 0.000 | 0.033 | 0.001 | 0.001 | 0.000 | 843 | 25.9 |
| 9.0 | 0.002 | 0.020 | 0.000 | 0.678 | 0.001 | 0.021 | 0.001 | 0.001 | 0.000 | 806 | 24.5 |
| 9.2 | 0.001 | 0.011 | 0.000 | 0.436 | 0.001 | 0.010 | 0.001 | 0.000 | 0.000 | 582 | 17.5 |
| 9.4 | 0.000 | 0.002 | 0.000 | 0.083 | 0.000 | 0.002 | 0.000 | 0.000 | 0.000 | 272 | 8.17 |
| 9.6 | 0.000 | 0.000 | 0.000 | 0.003 | 0.000 | 0.000 | 0.000 | 0.000 | 0.000 | 76.5 | 2.29 |
| 15.8 | 0.004 | 0.000 | 0.000 | 0.000 | 0.000 | 0.000 | 0.000 | 0.000 | 0.000 | 74.1 | 1.36 |
| 16.0 | 0.093 | 0.000 | 0.000 | 0.000 | 0.000 | 0.000 | 0.000 | 0.008 | 0.001 | 238 | 4.39 |
| 16.2 | 0.403 | 0.001 | 0.000 | 0.001 | 0.000 | 0.001 | 0.003 | 0.033 | 0.004 | 447 | 8.29 |
| 16.4 | 0.450 | 0.002 | 0.000 | 0.001 | 0.000 | 0.001 | 0.006 | 0.034 | 0.005 | 526 | 9.82 |
| 16.6 | 0.308 | 0.002 | 0.000 | 0.001 | 0.000 | 0.000 | 0.009 | 0.020 | 0.004 | 441 | 8.36 |
| 16.8 | 0.186 | 0.001 | 0.000 | 0.001 | 0.000 | 0.000 | 0.008 | 0.010 | 0.002 | 333 | 6.49 |
| 17.0 | 0.189 | 0.001 | 0.000 | 0.001 | 0.000 | 0.000 | 0.012 | 0.006 | 0.003 | 315 | 6.38 |
| 17.2 | 0.306 | 0.002 | 0.001 | 0.001 | 0.000 | 0.000 | 0.023 | 0.008 | 0.005 | 383 | 8 |
| 17.4 | 0.365 | 0.004 | 0.001 | 0.001 | 0.000 | 0.000 | 0.035 | 0.008 | 0.005 | 465 | 9.88 |
| 17.6 | 0.475 | 0.007 | 0.000 | 0.001 | 0.000 | 0.002 | 0.051 | 0.009 | 0.007 | 471 | 10.2 |
| 17.8 | 0.256 | 0.004 | 0.000 | 0.001 | 0.000 | 0.006 | 0.026 | 0.005 | 0.003 | 369 | 8.15 |
| 18.0 | 0.137 | 0.003 | 0.000 | 0.000 | 0.000 | 0.011 | 0.012 | 0.003 | 0.001 | 256 | 5.92 |
| 18.2 | 0.157 | 0.004 | 0.000 | 0.000 | 0.000 | 0.018 | 0.012 | 0.003 | 0.001 | 201 | 4.9 |
| 18.4 | 0.125 | 0.003 | 0.000 | 0.000 | 0.000 | 0.017 | 0.009 | 0.002 | 0.001 | 169 | 4.29 |
| 18.6 | 0.072 | 0.002 | 0.000 | 0.000 | 0.000 | 0.013 | 0.004 | 0.001 | 0.001 | 155 | 4.12 |
| 18.8 | 0.128 | 0.004 | 0.000 | 0.000 | 0.000 | 0.029 | 0.004 | 0.002 | 0.001 | 179 | 4.97 |
| 19.0 | 0.173 | 0.005 | 0.000 | 0.000 | 0.000 | 0.042 | 0.005 | 0.002 | 0.001 | 203 | 5.78 |
| 19.2 | 0.142 | 0.004 | 0.000 | 0.000 | 0.000 | 0.039 | 0.002 | 0.001 | 0.001 | 180 | 5.22 |
| 19.4 | 0.083 | 0.002 | 0.000 | 0.000 | 0.000 | 0.024 | 0.001 | 0.000 | 0.001 | 117 | 3.46 |
| 19.6 | 0.020 | 0.001 | 0.000 | 0.000 | 0.000 | 0.006 | 0.000 | 0.000 | 0.000 | 53.3 | 1.58 |
| 19.8 | 0.001 | 0.000 | 0.000 | 0.000 | 0.000 | 0.000 | 0.000 | 0.000 | 0.000 | 15.6 | 0.466 |
| 24.2 | 0.000 | 0.000 | 0.001 | 0.000 | 0.000 | 0.000 | 0.000 | 0.000 | 0.000 | 71.9 | 4.46 |
| 24.4 | 0.000 | 0.000 | 0.053 | 0.000 | 0.000 | 0.000 | 0.000 | 0.000 | 0.000 | 291 | 18.1 |
| 24.6 | 0.000 | 0.000 | 0.405 | 0.000 | 0.000 | 0.000 | 0.000 | 0.000 | 0.000 | 680 | 42.2 |
| 24.8 | 0.001 | 0.000 | 0.808 | 0.000 | 0.000 | 0.000 | 0.000 | 0.000 | 0.000 | 929 | 57.7 |
| 25.0 | 0.001 | 0.000 | 0.498 | 0.000 | 0.000 | 0.000 | 0.000 | 0.000 | 0.000 | 745 | 46.3 |
| 25.2 | 0.000 | 0.000 | 0.083 | 0.000 | 0.000 | 0.000 | 0.000 | 0.000 | 0.000 | 350 | 21.7 |
| 25.4 | 0.000 | 0.000 | 0.003 | 0.000 | 0.000 | 0.000 | 0.000 | 0.000 | 0.000 | 95.1 | 5.9 |
| 27.8 | 0.000 | 0.000 | 0.000 | 0.000 | 0.000 | 0.000 | 0.000 | 0.003 | 0.000 | 738 | 10.2 |
| 28.0 | 0.000 | 0.000 | 0.000 | 0.000 | 0.000 | 0.000 | 0.000 | 0.178 | 0.000 | 3230 | 44.5 |
| 28.2 | 0.001 | 0.001 | 0.000 | 0.000 | 0.000 | 0.000 | 0.000 | 1.812 | 0.000 | 8060 | 111 |
| 28.4 | 0.010 | 0.006 | 0.000 | 0.000 | 0.000 | 0.000 | 0.000 | 4.061 | 0.000 | 11700 | 161 |
| 28.6 | 0.022 | 0.008 | 0.000 | 0.000 | 0.000 | 0.000 | 0.000 | 2.860 | 0.000 | 10200 | 141 |
| 28.8 | 0.011 | 0.003 | 0.000 | 0.000 | 0.000 | 0.000 | 0.000 | 0.830 | 0.000 | 5430 | 74.9 |
| 29.0 | 0.001 | 0.000 | 0.000 | 0.000 | 0.000 | 0.000 | 0.000 | 0.071 | 0.000 | 1780 | 24.6 |
| 29.2 | 0.000 | 0.000 | 0.000 | 0.000 | 0.000 | 0.000 | 0.000 | 0.001 | 0.000 | 353 | 4.88 |

The peaks at 1.5 keV are below. A peak's place in LAK is the energy that has the same share of the electrons above it.

| Phase | Binding energy (eV) | In LAK (eV) | Height (b/eV per atom) | Made of |
| --- | --- | --- | --- | --- |
| RbSbO3 | 0.3 ± <0.1 | 0.3 | 286 | Sb d 50%, O p 30%, Rb p 13% |
| RbSbO3 | 3.5 ± <0.1 | 3.5 | 267 | Sb p 49%, Sb d 19%, O p 12%, O s 11% |
| RbSbO3 | 6.1 ± 0.1 | 6.0 | 90.1 | Sb s 57%, O s 24% |
| RbSbO3 | 8.1 ± <0.1 | 8.1 | 1130 | Rb p 94% |
| RbSbO3 | 16.4 ± 0.5 | 16.9 | 526 | O s 76%, Sb d 22% |
| RbSbO3 | 17.5 ± 0.5 | 18.0 | 483 | O s 85% |
| RbSbO3 | 19.0 ± 0.4 | 19.4 | 203 | O s 77%, Sb s 17% |
| RbSbO3 | 24.8 ± 0.1 | 24.9 | 929 | Rb s 100% |
| RbSbO3 | 28.4 ± 0.3 | 28.7 | 11700 | Sb d 100% |

### TlSbO3, a competing phase

In r²SCAN, on a 6×6×4 mesh, the highest filled level is at 2.1903 eV. The settings and the last cycles are below, and then, as a sample of VASP's projections, those of the highest filled band at the first k-point. The atoms are 6 O, 2 Sb, 2 Tl, in that order.

```
ENCUT = 500
ISMEAR = 0
SIGMA = 0.03
METAGGA = R2SCAN
LORBIT = 1
RWIGS = 0.85 1.39 1.45

       N       E                     dE             d eps       ncg     rms          rms(c)
DAV:   7    -0.207631884256E+03    0.21649E-04   -0.28402E-04 11608   0.140E-01    0.158E-02
DAV:   8    -0.207631890035E+03   -0.57783E-05   -0.84264E-06  4816   0.625E-02
   1 F= -.20763189E+03 E0= -.20763189E+03  d E =-.328932E-22

band    48 # energy    2.19033127 # occ.  2.00000000
ion      s     py     pz     px    dxy    dyz    dz2    dxz  x2-y2  fy3x2   fxyz   fyz2    fz3   fxz2   fzx2    fx3    tot
    1  0.004  0.000  0.022  0.022  0.000  0.000  0.000  0.000  0.000  0.000  0.000  0.000  0.000  0.000  0.000  0.000  0.049
    2  0.004  0.016  0.022  0.006  0.000  0.000  0.000  0.000  0.000  0.000  0.000  0.000  0.000  0.000  0.000  0.000  0.049
    3  0.004  0.017  0.022  0.005  0.000  0.000  0.000  0.000  0.000  0.000  0.000  0.000  0.000  0.000  0.000  0.000  0.049
    4  0.004  0.000  0.022  0.022  0.000  0.000  0.000  0.000  0.000  0.000  0.000  0.000  0.000  0.000  0.000  0.000  0.049
    5  0.004  0.017  0.022  0.005  0.000  0.000  0.000  0.000  0.000  0.000  0.000  0.000  0.000  0.000  0.000  0.000  0.049
    6  0.004  0.016  0.022  0.006  0.000  0.000  0.000  0.000  0.000  0.000  0.000  0.000  0.000  0.000  0.000  0.000  0.049
    7  0.000  0.000  0.019  0.000  0.000  0.000  0.000  0.000  0.000  0.000  0.000  0.000  0.002  0.000  0.000  0.000  0.022
    8  0.000  0.000  0.019  0.000  0.000  0.000  0.000  0.000  0.000  0.000  0.000  0.000  0.002  0.000  0.000  0.000  0.022
    9  0.225  0.000  0.005  0.000  0.000  0.000  0.000  0.000  0.000  0.000  0.000  0.000  0.000  0.000  0.000  0.000  0.231
   10  0.225  0.000  0.005  0.000  0.000  0.000  0.000  0.000  0.000  0.000  0.000  0.000  0.000  0.000  0.000  0.000  0.231
tot    0.475  0.066  0.181  0.066  0.000  0.000  0.001  0.000  0.000  0.000  0.000  0.000  0.004  0.000  0.000  0.002  0.797
```

In LAK, on a 6×6×4 mesh, the highest filled level is at 2.3520 eV. The settings and the last cycles are below, and then, as a sample of VASP's projections, those of the highest filled band at the first k-point. The atoms are 6 O, 2 Sb, 2 Tl, in that order.

```
ENCUT = 500
ISMEAR = 0
SIGMA = 0.03
METAGGA = LAK
LORBIT = 1
RWIGS = 0.85 1.39 1.45

       N       E                     dE             d eps       ncg     rms          rms(c)
DAV:  10     0.125943362858E+03   -0.14718E-04   -0.11263E-04  8896   0.994E-02    0.114E-02
DAV:  11     0.125943356765E+03   -0.60926E-05   -0.26933E-06  4536   0.731E-02
   1 F= 0.12594336E+03 E0= 0.12594336E+03  d E =-.685767E-28

band    48 # energy    2.35196917 # occ.  2.00000000
ion      s     py     pz     px    dxy    dyz    dz2    dxz  x2-y2  fy3x2   fxyz   fyz2    fz3   fxz2   fzx2    fx3    tot
    1  0.004  0.000  0.022  0.022  0.000  0.000  0.000  0.000  0.000  0.000  0.000  0.000  0.000  0.000  0.000  0.000  0.048
    2  0.004  0.016  0.022  0.006  0.000  0.000  0.000  0.000  0.000  0.000  0.000  0.000  0.000  0.000  0.000  0.000  0.048
    3  0.004  0.017  0.022  0.005  0.000  0.000  0.000  0.000  0.000  0.000  0.000  0.000  0.000  0.000  0.000  0.000  0.048
    4  0.004  0.000  0.022  0.022  0.000  0.000  0.000  0.000  0.000  0.000  0.000  0.000  0.000  0.000  0.000  0.000  0.048
    5  0.004  0.017  0.022  0.005  0.000  0.000  0.000  0.000  0.000  0.000  0.000  0.000  0.000  0.000  0.000  0.000  0.048
    6  0.004  0.016  0.022  0.006  0.000  0.000  0.000  0.000  0.000  0.000  0.000  0.000  0.000  0.000  0.000  0.000  0.048
    7  0.000  0.000  0.018  0.000  0.000  0.000  0.000  0.000  0.000  0.000  0.000  0.000  0.002  0.000  0.000  0.000  0.021
    8  0.000  0.000  0.018  0.000  0.000  0.000  0.000  0.000  0.000  0.000  0.000  0.000  0.002  0.000  0.000  0.000  0.021
    9  0.228  0.000  0.005  0.000  0.000  0.000  0.000  0.000  0.000  0.000  0.000  0.000  0.000  0.000  0.000  0.000  0.234
   10  0.228  0.000  0.005  0.000  0.000  0.000  0.000  0.000  0.000  0.000  0.000  0.000  0.000  0.000  0.000  0.000  0.234
tot    0.479  0.066  0.176  0.066  0.000  0.000  0.001  0.000  0.000  0.000  0.000  0.000  0.004  0.000  0.000  0.002  0.794
```

The filled states of r²SCAN, per eV and atom, summed from VASP's projections with a Gaussian of standard deviation 0.15 eV, and the two spectra in barns per eV and atom, are below. Rows with next to no filled states are left out.

| Binding energy (eV) | O s | O p | Sb s | Sb p | Sb d | Sb f | Tl s | Tl p | Tl d | At 1.5 keV | At 6 keV |
| --- | --- | --- | --- | --- | --- | --- | --- | --- | --- | --- | --- |
| -0.2 | 0.000 | 0.001 | 0.000 | 0.000 | 0.000 | 0.000 | 0.001 | 0.000 | 0.000 | 5.75 | 0.366 |
| 0.0 | 0.000 | 0.006 | 0.000 | 0.000 | 0.000 | 0.000 | 0.009 | 0.000 | 0.000 | 20.2 | 1.26 |
| 0.2 | 0.001 | 0.031 | 0.000 | 0.001 | 0.001 | 0.001 | 0.036 | 0.002 | 0.000 | 48.7 | 2.96 |
| 0.4 | 0.003 | 0.078 | 0.001 | 0.002 | 0.003 | 0.002 | 0.074 | 0.005 | 0.001 | 81.9 | 4.86 |
| 0.6 | 0.004 | 0.113 | 0.001 | 0.002 | 0.005 | 0.003 | 0.094 | 0.008 | 0.002 | 98 | 5.66 |
| 0.8 | 0.002 | 0.085 | 0.000 | 0.001 | 0.004 | 0.002 | 0.060 | 0.006 | 0.001 | 91.5 | 5.06 |
| 1.0 | 0.002 | 0.083 | 0.000 | 0.001 | 0.004 | 0.002 | 0.041 | 0.006 | 0.001 | 86.8 | 4.44 |
| 1.2 | 0.003 | 0.143 | 0.000 | 0.003 | 0.006 | 0.004 | 0.057 | 0.008 | 0.002 | 101 | 4.56 |
| 1.4 | 0.003 | 0.227 | 0.000 | 0.003 | 0.007 | 0.006 | 0.052 | 0.008 | 0.002 | 134 | 4.83 |
| 1.6 | 0.003 | 0.636 | 0.001 | 0.004 | 0.017 | 0.014 | 0.034 | 0.008 | 0.005 | 181 | 5.01 |
| 1.8 | 0.003 | 0.965 | 0.001 | 0.005 | 0.026 | 0.022 | 0.028 | 0.008 | 0.007 | 228 | 5.24 |
| 2.0 | 0.002 | 0.795 | 0.001 | 0.005 | 0.028 | 0.020 | 0.019 | 0.008 | 0.008 | 265 | 5.59 |
| 2.2 | 0.002 | 0.875 | 0.001 | 0.009 | 0.040 | 0.023 | 0.014 | 0.012 | 0.011 | 303 | 6.12 |
| 2.4 | 0.002 | 0.876 | 0.001 | 0.009 | 0.051 | 0.022 | 0.014 | 0.014 | 0.010 | 322 | 6.37 |
| 2.6 | 0.002 | 0.665 | 0.001 | 0.007 | 0.052 | 0.013 | 0.017 | 0.012 | 0.006 | 285 | 5.65 |
| 2.8 | 0.001 | 0.327 | 0.001 | 0.004 | 0.029 | 0.006 | 0.014 | 0.008 | 0.003 | 198 | 4.07 |
| 3.0 | 0.001 | 0.124 | 0.000 | 0.005 | 0.011 | 0.002 | 0.007 | 0.003 | 0.001 | 119 | 2.75 |
| 3.2 | 0.002 | 0.085 | 0.000 | 0.009 | 0.006 | 0.002 | 0.008 | 0.001 | 0.001 | 96.3 | 2.82 |
| 3.4 | 0.007 | 0.183 | 0.001 | 0.024 | 0.011 | 0.004 | 0.029 | 0.002 | 0.003 | 121 | 4.15 |
| 3.6 | 0.009 | 0.233 | 0.002 | 0.031 | 0.013 | 0.005 | 0.047 | 0.004 | 0.004 | 145 | 5.27 |
| 3.8 | 0.008 | 0.196 | 0.001 | 0.031 | 0.011 | 0.005 | 0.041 | 0.003 | 0.003 | 140 | 5.28 |
| 4.0 | 0.006 | 0.130 | 0.001 | 0.021 | 0.007 | 0.003 | 0.032 | 0.003 | 0.002 | 128 | 4.99 |
| 4.2 | 0.008 | 0.133 | 0.003 | 0.024 | 0.007 | 0.004 | 0.036 | 0.002 | 0.002 | 145 | 5.68 |
| 4.4 | 0.015 | 0.257 | 0.004 | 0.053 | 0.013 | 0.007 | 0.052 | 0.003 | 0.005 | 182 | 7.14 |
| 4.6 | 0.014 | 0.257 | 0.003 | 0.056 | 0.012 | 0.007 | 0.062 | 0.003 | 0.005 | 203 | 8 |
| 4.8 | 0.009 | 0.221 | 0.002 | 0.056 | 0.010 | 0.006 | 0.053 | 0.003 | 0.004 | 205 | 8.08 |
| 5.0 | 0.010 | 0.256 | 0.001 | 0.074 | 0.011 | 0.006 | 0.041 | 0.004 | 0.006 | 212 | 8.16 |
| 5.2 | 0.012 | 0.285 | 0.001 | 0.091 | 0.011 | 0.005 | 0.031 | 0.004 | 0.009 | 218 | 8.23 |
| 5.4 | 0.012 | 0.254 | 0.001 | 0.086 | 0.008 | 0.004 | 0.030 | 0.003 | 0.009 | 205 | 7.82 |
| 5.6 | 0.009 | 0.184 | 0.001 | 0.065 | 0.006 | 0.003 | 0.029 | 0.002 | 0.006 | 184 | 7.19 |
| 5.8 | 0.010 | 0.197 | 0.001 | 0.073 | 0.006 | 0.002 | 0.032 | 0.002 | 0.007 | 172 | 6.88 |
| 6.0 | 0.008 | 0.173 | 0.001 | 0.066 | 0.005 | 0.002 | 0.032 | 0.002 | 0.005 | 166 | 6.78 |
| 6.2 | 0.009 | 0.214 | 0.000 | 0.091 | 0.004 | 0.002 | 0.033 | 0.001 | 0.005 | 150 | 6.24 |
| 6.4 | 0.006 | 0.148 | 0.000 | 0.064 | 0.002 | 0.002 | 0.022 | 0.001 | 0.003 | 107 | 4.49 |
| 6.6 | 0.001 | 0.028 | 0.000 | 0.012 | 0.000 | 0.000 | 0.005 | 0.000 | 0.001 | 50.6 | 2.13 |
| 6.8 | 0.000 | 0.001 | 0.000 | 0.001 | 0.000 | 0.000 | 0.000 | 0.000 | 0.000 | 15.4 | 0.658 |
| 7.2 | 0.002 | 0.005 | 0.004 | 0.000 | 0.000 | 0.000 | 0.001 | 0.000 | 0.000 | 34.4 | 1.66 |
| 7.4 | 0.015 | 0.036 | 0.033 | 0.001 | 0.001 | 0.001 | 0.006 | 0.001 | 0.003 | 91.5 | 4.42 |
| 7.6 | 0.037 | 0.089 | 0.089 | 0.002 | 0.002 | 0.002 | 0.014 | 0.001 | 0.010 | 152 | 7.35 |
| 7.8 | 0.038 | 0.091 | 0.099 | 0.004 | 0.002 | 0.003 | 0.008 | 0.001 | 0.014 | 160 | 7.7 |
| 8.0 | 0.015 | 0.036 | 0.041 | 0.002 | 0.001 | 0.001 | 0.002 | 0.000 | 0.007 | 110 | 5.3 |
| 8.2 | 0.004 | 0.012 | 0.014 | 0.001 | 0.000 | 0.000 | 0.000 | 0.000 | 0.003 | 61.3 | 2.94 |
| 8.4 | 0.005 | 0.015 | 0.020 | 0.001 | 0.000 | 0.001 | 0.000 | 0.000 | 0.004 | 45.7 | 2.2 |
| 8.6 | 0.003 | 0.008 | 0.011 | 0.001 | 0.000 | 0.000 | 0.000 | 0.000 | 0.003 | 63.7 | 3.05 |
| 8.8 | 0.008 | 0.030 | 0.044 | 0.002 | 0.001 | 0.001 | 0.000 | 0.000 | 0.016 | 115 | 5.43 |
| 9.0 | 0.014 | 0.053 | 0.077 | 0.004 | 0.001 | 0.001 | 0.000 | 0.000 | 0.028 | 194 | 8.85 |
| 9.2 | 0.007 | 0.030 | 0.046 | 0.002 | 0.001 | 0.001 | 0.000 | 0.000 | 0.026 | 519 | 21.4 |
| 9.4 | 0.006 | 0.034 | 0.054 | 0.002 | 0.001 | 0.001 | 0.000 | 0.000 | 0.112 | 1940 | 76.5 |
| 9.6 | 0.004 | 0.027 | 0.036 | 0.002 | 0.001 | 0.000 | 0.000 | 0.000 | 1.082 | 5340 | 208 |
| 9.8 | 0.005 | 0.040 | 0.036 | 0.003 | 0.001 | 0.000 | 0.001 | 0.000 | 3.610 | 8880 | 345 |
| 10.0 | 0.007 | 0.059 | 0.063 | 0.003 | 0.001 | 0.000 | 0.001 | 0.000 | 3.409 | 8740 | 340 |
| 10.2 | 0.003 | 0.039 | 0.054 | 0.001 | 0.001 | 0.000 | 0.000 | 0.000 | 1.016 | 5090 | 198 |
| 10.4 | 0.000 | 0.009 | 0.014 | 0.000 | 0.000 | 0.000 | 0.000 | 0.000 | 0.089 | 1760 | 68.8 |
| 10.6 | 0.000 | 0.001 | 0.001 | 0.000 | 0.000 | 0.000 | 0.000 | 0.000 | 0.002 | 360 | 14.1 |
| 17.4 | 0.001 | 0.000 | 0.000 | 0.000 | 0.000 | 0.000 | 0.000 | 0.000 | 0.000 | 47.8 | 0.882 |
| 17.6 | 0.044 | 0.000 | 0.000 | 0.000 | 0.004 | 0.000 | 0.000 | 0.000 | 0.000 | 183 | 3.39 |
| 17.8 | 0.298 | 0.001 | 0.001 | 0.002 | 0.028 | 0.002 | 0.001 | 0.000 | 0.001 | 410 | 7.62 |
| 18.0 | 0.508 | 0.002 | 0.001 | 0.007 | 0.044 | 0.004 | 0.001 | 0.001 | 0.002 | 560 | 10.5 |
| 18.2 | 0.376 | 0.002 | 0.001 | 0.010 | 0.029 | 0.004 | 0.000 | 0.000 | 0.001 | 512 | 9.72 |
| 18.4 | 0.205 | 0.001 | 0.001 | 0.008 | 0.013 | 0.003 | 0.000 | 0.000 | 0.001 | 379 | 7.39 |
| 18.6 | 0.190 | 0.001 | 0.000 | 0.012 | 0.007 | 0.004 | 0.000 | 0.000 | 0.001 | 324 | 6.56 |
| 18.8 | 0.295 | 0.002 | 0.000 | 0.022 | 0.008 | 0.006 | 0.000 | 0.000 | 0.001 | 359 | 7.48 |
| 19.0 | 0.297 | 0.003 | 0.000 | 0.027 | 0.007 | 0.005 | 0.001 | 0.000 | 0.000 | 419 | 8.94 |
| 19.2 | 0.426 | 0.007 | 0.002 | 0.047 | 0.007 | 0.007 | 0.000 | 0.000 | 0.001 | 451 | 9.81 |
| 19.4 | 0.338 | 0.006 | 0.004 | 0.038 | 0.005 | 0.006 | 0.000 | 0.000 | 0.001 | 392 | 8.72 |
| 19.6 | 0.157 | 0.003 | 0.009 | 0.015 | 0.003 | 0.002 | 0.000 | 0.000 | 0.000 | 281 | 6.48 |
| 19.8 | 0.137 | 0.003 | 0.015 | 0.011 | 0.002 | 0.001 | 0.000 | 0.000 | 0.000 | 210 | 5.11 |
| 20.0 | 0.147 | 0.004 | 0.019 | 0.011 | 0.002 | 0.002 | 0.000 | 0.000 | 0.000 | 175 | 4.45 |
| 20.2 | 0.079 | 0.002 | 0.013 | 0.005 | 0.001 | 0.001 | 0.000 | 0.000 | 0.000 | 153 | 4.05 |
| 20.4 | 0.098 | 0.003 | 0.022 | 0.004 | 0.001 | 0.001 | 0.000 | 0.000 | 0.000 | 163 | 4.52 |
| 20.6 | 0.160 | 0.005 | 0.039 | 0.005 | 0.002 | 0.001 | 0.000 | 0.000 | 0.000 | 190 | 5.43 |
| 20.8 | 0.144 | 0.004 | 0.039 | 0.003 | 0.001 | 0.001 | 0.000 | 0.000 | 0.000 | 187 | 5.44 |
| 21.0 | 0.110 | 0.003 | 0.032 | 0.001 | 0.001 | 0.001 | 0.000 | 0.000 | 0.000 | 143 | 4.23 |
| 21.2 | 0.049 | 0.001 | 0.015 | 0.000 | 0.000 | 0.000 | 0.000 | 0.000 | 0.000 | 81.4 | 2.43 |
| 21.4 | 0.007 | 0.000 | 0.002 | 0.000 | 0.000 | 0.000 | 0.000 | 0.000 | 0.000 | 31.4 | 0.947 |
| 29.4 | 0.000 | 0.000 | 0.000 | 0.000 | 0.042 | 0.000 | 0.000 | 0.000 | 0.000 | 1800 | 24.9 |
| 29.6 | 0.000 | 0.000 | 0.000 | 0.000 | 0.818 | 0.000 | 0.000 | 0.000 | 0.000 | 5630 | 77.6 |
| 29.8 | 0.004 | 0.003 | 0.000 | 0.000 | 3.252 | 0.000 | 0.000 | 0.000 | 0.000 | 10200 | 141 |
| 30.0 | 0.016 | 0.009 | 0.000 | 0.000 | 3.496 | 0.000 | 0.000 | 0.000 | 0.000 | 11200 | 155 |
| 30.2 | 0.023 | 0.007 | 0.000 | 0.000 | 1.773 | 0.000 | 0.000 | 0.000 | 0.000 | 7760 | 107 |
| 30.4 | 0.007 | 0.002 | 0.000 | 0.000 | 0.404 | 0.000 | 0.000 | 0.000 | 0.000 | 3460 | 47.8 |
| 30.6 | 0.000 | 0.000 | 0.000 | 0.000 | 0.023 | 0.000 | 0.000 | 0.000 | 0.000 | 984 | 13.6 |

The peaks at 1.5 keV are below. A peak's place in LAK is the energy that has the same share of the electrons above it.

| Phase | Binding energy (eV) | In LAK (eV) | Height (b/eV per atom) | Made of |
| --- | --- | --- | --- | --- |
| TlSbO3 | 2.4 ± <0.1 | 2.4 | 322 | Sb d 60%, O p 20% |
| TlSbO3 | 5.2 ± <0.1 | 5.2 | 218 | Sb p 38%, Sb d 19%, Tl s 13%, Tl d 12% |
| TlSbO3 | 7.7 ± <0.1 | 7.7 | 165 | Sb s 45%, Tl d 20%, O s 20% |
| TlSbO3 | 9.9 ± 0.1 | 10.0 | 9410 | Tl d 99% |
| TlSbO3 | 18.0 ± 0.6 | 18.6 | 560 | O s 74%, Sb d 24% |
| TlSbO3 | 19.2 ± 0.5 | 19.7 | 451 | O s 85% |
| TlSbO3 | 20.7 ± 0.4 | 21.1 | 194 | O s 77%, Sb s 18% |
| TlSbO3 | 29.9 ± 0.3 | 30.2 | 11400 | Sb d 100% |

### Ag, a competing phase

In r²SCAN, on a 16×16×16 mesh, the Fermi level is at 7.2713 eV. The settings and the last cycles are below, and then, as a sample of VASP's projections, those of the highest filled band at the first k-point. The atoms are 1 Ag, in that order.

```
ENCUT = 500
ISMEAR = 0
SIGMA = 0.1
METAGGA = R2SCAN
LORBIT = 1
RWIGS = 1.45

       N       E                     dE             d eps       ncg     rms          rms(c)
DAV:   5    -0.192474583659E+02   -0.13212E-04   -0.15757E-05  7764   0.377E-02    0.777E-03
DAV:   6    -0.192474593027E+02   -0.93680E-06   -0.33962E-07  4522   0.669E-03
   1 F= -.19247459E+02 E0= -.19246684E+02  d E =-.155129E-02

band    10 # energy    3.18811588 # occ.  2.00000000
ion      s     py     pz     px    dxy    dyz    dz2    dxz  x2-y2  fy3x2   fxyz   fyz2    fz3   fxz2   fzx2    fx3    tot
    1  0.000  0.000  0.000  0.000  0.000  0.000  0.785  0.000  0.180  0.000  0.000  0.000  0.000  0.000  0.000  0.000  0.965
```

In LAK, on a 16×16×16 mesh, the Fermi level is at 7.8299 eV. The settings and the last cycles are below, and then, as a sample of VASP's projections, those of the highest filled band at the first k-point. The atoms are 1 Ag, in that order.

```
ENCUT = 500
ISMEAR = 0
SIGMA = 0.1
METAGGA = LAK
LORBIT = 1
RWIGS = 1.45

       N       E                     dE             d eps       ncg     rms          rms(c)
DAV:   6     0.293443844492E+02    0.12172E-04   -0.10896E-05  7490   0.455E-02    0.187E-03
DAV:   7     0.293443853566E+02    0.90743E-06   -0.36169E-07  3864   0.619E-03
   1 F= 0.29344385E+02 E0= 0.29345127E+02  d E =-.148283E-02

band    10 # energy    3.46076257 # occ.  2.00000000
ion      s     py     pz     px    dxy    dyz    dz2    dxz  x2-y2  fy3x2   fxyz   fyz2    fz3   fxz2   fzx2    fx3    tot
    1  0.000  0.000  0.000  0.000  0.000  0.000  0.286  0.000  0.680  0.000  0.000  0.000  0.000  0.000  0.000  0.000  0.966
```

The filled states of r²SCAN, per eV and atom, summed from VASP's projections with a Gaussian of standard deviation 0.15 eV, and the two spectra in barns per eV and atom, are below. Rows with next to no filled states are left out.

| Binding energy (eV) | Ag s | Ag p | Ag d | Ag f | At 1.5 keV | At 6 keV |
| --- | --- | --- | --- | --- | --- | --- |
| -0.4 | 0.000 | 0.001 | 0.000 | 0.000 | 16.5 | 0.442 |
| -0.2 | 0.005 | 0.010 | 0.008 | 0.000 | 58.4 | 1.55 |
| 0.0 | 0.021 | 0.040 | 0.034 | 0.001 | 138 | 3.63 |
| 0.2 | 0.045 | 0.078 | 0.072 | 0.001 | 231 | 5.98 |
| 0.4 | 0.066 | 0.090 | 0.107 | 0.001 | 274 | 7 |
| 0.6 | 0.049 | 0.055 | 0.077 | 0.001 | 235 | 5.95 |
| 0.8 | 0.024 | 0.027 | 0.035 | 0.000 | 174 | 4.42 |
| 1.0 | 0.030 | 0.036 | 0.042 | 0.001 | 161 | 4.07 |
| 1.2 | 0.035 | 0.041 | 0.056 | 0.001 | 200 | 4.83 |
| 1.4 | 0.045 | 0.042 | 0.087 | 0.001 | 266 | 6.06 |
| 1.6 | 0.065 | 0.058 | 0.138 | 0.001 | 302 | 6.68 |
| 1.8 | 0.046 | 0.039 | 0.100 | 0.000 | 256 | 5.58 |
| 2.0 | 0.019 | 0.015 | 0.037 | 0.000 | 182 | 3.93 |
| 2.2 | 0.022 | 0.016 | 0.044 | 0.000 | 186 | 3.81 |
| 2.4 | 0.036 | 0.027 | 0.096 | 0.001 | 295 | 5.47 |
| 2.6 | 0.053 | 0.035 | 0.188 | 0.001 | 521 | 8.31 |
| 2.8 | 0.035 | 0.022 | 0.222 | 0.000 | 1140 | 15 |
| 3.0 | 0.012 | 0.009 | 0.840 | 0.001 | 2620 | 31.6 |
| 3.2 | 0.022 | 0.015 | 2.489 | 0.003 | 4600 | 54.6 |
| 3.4 | 0.031 | 0.026 | 3.163 | 0.006 | 5780 | 68.4 |
| 3.6 | 0.021 | 0.028 | 2.532 | 0.007 | 5810 | 68.9 |
| 3.8 | 0.022 | 0.036 | 2.438 | 0.008 | 5640 | 67.2 |
| 4.0 | 0.031 | 0.048 | 2.686 | 0.010 | 5710 | 68.4 |
| 4.2 | 0.031 | 0.055 | 2.706 | 0.011 | 5710 | 68.8 |
| 4.4 | 0.034 | 0.065 | 2.427 | 0.010 | 5620 | 68.1 |
| 4.6 | 0.046 | 0.075 | 2.443 | 0.010 | 5830 | 71 |
| 4.8 | 0.057 | 0.085 | 3.088 | 0.010 | 6210 | 75.7 |
| 5.0 | 0.048 | 0.072 | 2.986 | 0.008 | 6110 | 74.4 |
| 5.2 | 0.043 | 0.057 | 2.378 | 0.007 | 5510 | 67 |
| 5.4 | 0.040 | 0.060 | 2.202 | 0.007 | 4920 | 60.2 |
| 5.6 | 0.041 | 0.065 | 2.013 | 0.007 | 4600 | 56.9 |
| 5.8 | 0.068 | 0.063 | 1.920 | 0.006 | 4610 | 58.4 |
| 6.0 | 0.136 | 0.066 | 2.256 | 0.007 | 4880 | 63.6 |
| 6.2 | 0.218 | 0.065 | 2.462 | 0.006 | 4820 | 64.6 |
| 6.4 | 0.215 | 0.043 | 1.894 | 0.004 | 3930 | 54.2 |
| 6.6 | 0.165 | 0.022 | 1.011 | 0.001 | 2480 | 35.6 |
| 6.8 | 0.093 | 0.010 | 0.296 | 0.000 | 1160 | 18.1 |
| 7.0 | 0.061 | 0.006 | 0.035 | 0.000 | 398 | 7.7 |
| 7.2 | 0.053 | 0.004 | 0.004 | 0.000 | 115 | 3.57 |
| 7.4 | 0.039 | 0.002 | 0.001 | 0.000 | 43 | 2.21 |
| 7.6 | 0.032 | 0.001 | 0.000 | 0.000 | 24.6 | 1.53 |
| 7.8 | 0.018 | 0.000 | 0.000 | 0.000 | 14.5 | 0.94 |

The peaks at 1.5 keV are below. A peak's place in LAK is the energy that has the same share of the electrons above it.

| Phase | Binding energy (eV) | In LAK (eV) | Height (b/eV per atom) | Made of |
| --- | --- | --- | --- | --- |
| Ag | 4.9 ± 0.2 | 5.1 | 6250 | Ag d 98% |
| Ag | 6.1 ± 0.2 | 6.3 | 4940 | Ag d 97% |

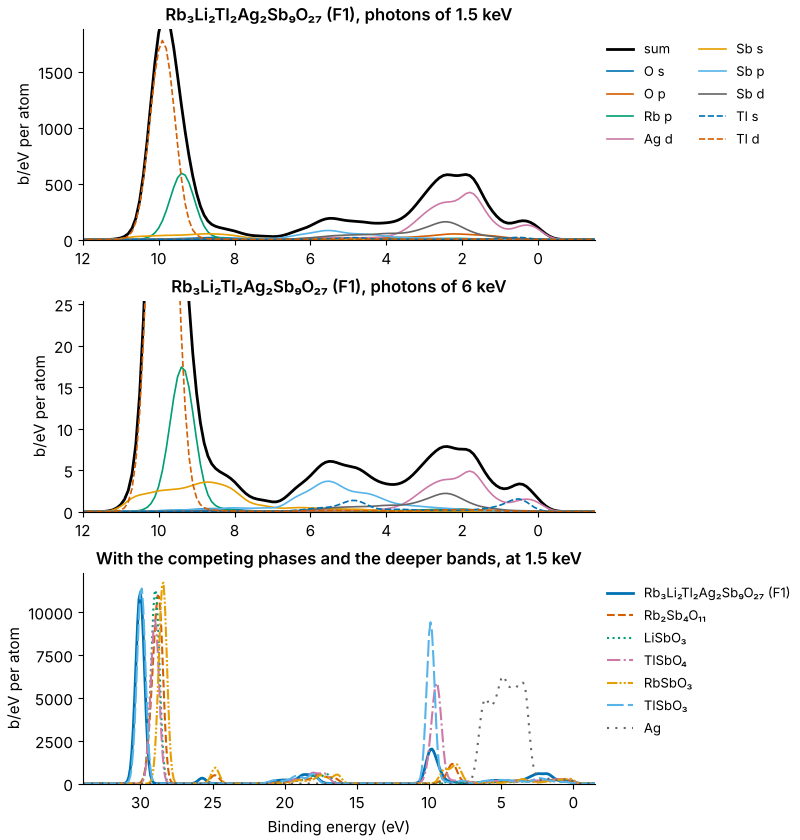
The valence photoemission of Rb3Li2Tl2Ag2Sb9O27 (F1) in r²SCAN without spin–orbit coupling, by orbital at two photon energies, and beside its competing phases. Each crystal's energies are counted from its own valence top, or Fermi level if it has no gap, and lines are drawn 0.6 eV wide. The first two panels are scaled to the upper band, so a deeper peak may run off them.

### Wall times

Each is the whole time from the start to the converged result. Like runs can differ several times over from one machine to another.

```
VASP, r²SCAN, valence states, Rb3Li2Tl2Ag2Sb9O27 (F1-1), 45 atoms, 500 eV, 4×4×3 k-points: 162.8 min on 16 virtual CPU cores (AMD EPYC)
VASP, LAK, valence states, Rb3Li2Tl2Ag2Sb9O27 (F1-1), 45 atoms, 500 eV, 4×4×3 k-points: 45.1 min on 16 virtual CPU cores (AMD EPYC)
VASP, r²SCAN, valence states, Rb2Sb4O11, 34 atoms, 500 eV, 4×4×3 k-points: 17.0 min on 16 virtual CPU cores (AMD EPYC)
VASP, LAK, valence states, Rb2Sb4O11, 34 atoms, 500 eV, 4×4×3 k-points: 63.7 min on 16 virtual CPU cores (AMD EPYC)
VASP, r²SCAN, valence states, LiSbO3, 20 atoms, 500 eV, 6×5×3 k-points: 1.6 min on 16 virtual CPU cores (AMD EPYC)
VASP, LAK, valence states, LiSbO3, 20 atoms, 500 eV, 6×5×3 k-points: 4.6 min on 16 virtual CPU cores (Intel(R) Xeon(R) Processor @ 2.80GHz)
VASP, r²SCAN, valence states, TlSbO4, 24 atoms, 500 eV, 5×4×4 k-points: 4.1 min on 16 virtual CPU cores (AMD EPYC)
VASP, LAK, valence states, TlSbO4, 24 atoms, 500 eV, 5×4×4 k-points: 6.1 min on 16 virtual CPU cores (AMD EPYC)
VASP, r²SCAN, valence states, RbSbO3, 10 atoms, 500 eV, 7×6×4 k-points: 2.6 min on 16 virtual CPU cores (AMD EPYC)
VASP, LAK, valence states, RbSbO3, 10 atoms, 500 eV, 7×6×4 k-points: 3.8 min on 16 virtual CPU cores (Intel(R) Xeon(R) Processor)
VASP, r²SCAN, valence states, TlSbO3, 10 atoms, 500 eV, 6×6×4 k-points: 7.4 min on 16 virtual CPU cores (AMD EPYC)
VASP, LAK, valence states, TlSbO3, 10 atoms, 500 eV, 6×6×4 k-points: 2.0 min on 16 virtual CPU cores (AMD EPYC)
VASP, r²SCAN, valence states, Ag, 1 atoms, 500 eV, 16×16×16 k-points: 0.22 min on 16 virtual CPU cores (AMD EPYC)
VASP, LAK, valence states, Ag, 1 atoms, 500 eV, 16×16×16 k-points: 0.13 min on 16 virtual CPU cores (AMD EPYC)
```

## X-ray absorption at the K edges of Rb3Li2Tl2Ag2Sb9O27, polymorph F1

At a K edge an X-ray lifts a 1s electron into the empty states that have p character at the same atom. The edge's place follows the atom's charge, and its shape the neighbours' arrangement, so it is a fingerprint of the site that needs no long-range order. An electron-loss spectrum at small angles has the same shape.

The hole pulls those states down, so it is put in. For each absorbing site a supercell is converged in r²SCAN at a cutoff of 450 eV, with the atoms held and one electron taken from that atom's 1s shell. With that density held, many more bands are found on a mesh at least as fine, and VASP sums the dipole transitions into the imaginary permittivity ε₂. It prints that multiplied by the factor CH_AMPLIFICATION, and the cross-section is σ = ωε₂V/c, with V the supercell's volume.

A transition's energy is the cost of making the hole, plus the empty level's own energy, which in a metal is counted from the Fermi level. That holds a constant of the absorber's PAW file, so only differences between crystals have meaning. The absorbing atom can have a fuller PAW file than the others, with its hole or without, so one supercell's energy and count of electrons can differ from one absorbing element to the next. The holes are made on sites that are picked to differ in the ground state's core levels and in neighbours, and each stands for the sites that are most like it in both. Quadrupole transitions, spin–orbit coupling, vibrations, multiplets and the hole's lifetime are left out.

Ordering of polymorph F1: F1-1, P1, 45 atoms, standing for orderings with 78% of the polymorph's weight at 300 K. Taken as metals: Ag.

For reference, Rb2Sb4O11, LiSbO3, TlSbO4, RbSbO3, TlSbO3 and Ag are relaxed in the same way and put through the same calculation. They made up the lowest mixture of competing phases at 0 K in the learned potential of the structure search. DFT may favour another mixture, so a sample that split could hold other phases, with other spectra.

### Rb3Li2Tl2Ag2Sb9O27, polymorph F1, ordering F1-1

Within 0.02 Å its space group is P1, and its cell of 45 atoms has these vectors in Å, which fix x, y and z: a₁ = (8.0427, -0.0003, -0.0045); a₂ = (2.3185, 7.8946, -0.0004); a₃ = (0.8855, 2.9856, 10.0961). Each atom's number in VASP's tables for this cell (a supercell has its own), its site and its fractional coordinates are:

(This output is printed above, under “Field gradients at the nuclei of Rb3Li2Tl2Ag2Sb9O27, polymorph F1”.)

(This table is printed above, under “NMR shieldings of Rb3Li2Tl2Ag2Sb9O27, polymorph F1”.)

Its holes are made in a supercell of 90 atoms, in which a hole's images lie at least 9.8 Å away. The electron leaves the cell, whose charge a uniform background cancels.

With this electronic permittivity, from r²SCAN for independent particles, the images' energy is 0.463 eV.

```
  frequency dependent      REAL DIELECTRIC FUNCTION (independent particle, no local field effects) density-density
     E(ev)        X           Y           Z
  ------------------------------------------------
    0.000000    4.009486    4.022950    4.063812
```

Only the diagonal is shown and used.

A hole in Li1's 1s shell, on a 3×2×2 mesh. The settings with the hole are below, and then the last cycles without it and with it.

(This output is printed above, under “Core-level photoemission of Rb3Li2Tl2Ag2Sb9O27, polymorph F1”.)

The transitions use 976 bands on a 3×3×2 mesh, and are amplified 80 times. These are VASP's rows round the strongest, with the energy in eV on its own scale and ε₂ along xx, yy and zz, cut of the off-diagonal columns, which aren't used:

```
     61.879662276965      0.102091555974      0.248845043851      0.211330467504
     61.897136279197      0.115482980459      0.322446051930      0.301062404972
     61.914610281430      0.121078191311      0.373013793912      0.457234277358
     61.932084283662      0.118907950623      0.394955194520      0.683547330228
     61.949558285894      0.114267837389      0.400158959654      0.947855225907
     61.967032288127      0.111908606624      0.397240089868      1.173449238170
     61.984506290359      0.111227327454      0.380730094727      1.270802278045
     62.001980292591      0.107104700220      0.342372333988      1.192528056249
     62.019454294824      0.095183925322      0.283775068597      0.966398807186
     62.036928297056      0.076679536772      0.217005458212      0.682241932273
     62.054402299288      0.058035479824      0.159815721563      0.441803960077
     62.071876301521      0.045765485610      0.128895777779      0.304552393206
     62.089350303753      0.042017507287      0.129951393632      0.268615168792
```

In the strongest row the mean of xx, yy and zz is 0.588, so before any further broadening σ = 62.0 eV × (0.588/80) × 1282 Å³/(ħc = 1973.3 eV Å) = 29.6 Mb, as 1 Å² is 100 Mb. The table's scale differs from the bands' by a constant, and on theirs that row is at 9.77 eV.

With the PAW file's arbitrary constant, the hole changes the energy by (-1308.509) − (-1312.294) = 3.786 eV, and the lowest empty level is at 4.741 eV. So on the scale with that constant, which isn't the photon's energy, the transitions begin at 8.526 eV. This site stands for Li1.

A hole in Li2's 1s shell, on a 3×2×2 mesh. The settings with the hole are below, and then the last cycles without it and with it.

(This output is printed above, under “Core-level photoemission of Rb3Li2Tl2Ag2Sb9O27, polymorph F1”.)

The transitions use 976 bands on a 3×3×2 mesh, and are amplified 70 times. These are VASP's rows round the strongest, with the energy in eV on its own scale and ε₂ along xx, yy and zz, cut of the off-diagonal columns, which aren't used:

```
     61.540981209514      0.082741806126      0.166228169318      0.230360227443
     61.558447198511      0.109501920106      0.179720087911      0.291658050515
     61.575913187508      0.149635215087      0.190501274785      0.371344833456
     61.593379176505      0.200208748604      0.201082862339      0.456840680361
     61.610845165502      0.254561080714      0.214222710699      0.534347902539
     61.628311154499      0.298595042343      0.230017707512      0.586716631285
     61.645777143496      0.313051077253      0.243264813820      0.591500784179
     61.663243132493      0.286938160567      0.245445423744      0.534975911568
     61.680709121490      0.228564099532      0.230662802407      0.428637477043
     61.698175110487      0.159662384021      0.200558252743      0.304384114728
     61.715641099484      0.100023349487      0.163785386295      0.193909138991
     61.733107088481      0.059235849471      0.130199501563      0.115057887213
     61.750573077478      0.038459758149      0.105523359266      0.071894924614
```

In the strongest row the mean of xx, yy and zz is 0.383, so before any further broadening σ = 61.6 eV × (0.383/70) × 1282 Å³/(ħc = 1973.3 eV Å) = 21.9 Mb, as 1 Å² is 100 Mb. The table's scale differs from the bands' by a constant, and on theirs that row is at 9.43 eV.

With the PAW file's arbitrary constant, the hole changes the energy by (-1308.779) − (-1312.292) = 3.513 eV, and the lowest empty level is at 4.851 eV. So on the scale with that constant, which isn't the photon's energy, the transitions begin at 8.364 eV. This site stands for Li2.

A hole in O6's 1s shell, on a 3×2×2 mesh. The settings with the hole are below, and then the last cycles without it and with it.

(This output is printed above, under “Core-level photoemission of Rb3Li2Tl2Ag2Sb9O27, polymorph F1”.)

The transitions use 976 bands on a 3×3×2 mesh, and are amplified 10000 times. These are VASP's rows round the strongest, with the energy in eV on its own scale and ε₂ along xx, yy and zz, cut of the off-diagonal columns, which aren't used:

```
    526.595942879212      0.382969196453      0.890321138042      0.299521801163
    526.616481737284      0.382150718011      0.963884569079      0.384502082328
    526.637020595356      0.382506374931      0.963643500457      0.442608909238
    526.657559453427      0.408607145597      0.932835735462      0.445326427627
    526.678098311499      0.473376945569      0.930611051910      0.412898427992
    526.698637169570      0.562799920638      0.947731915964      0.376167304568
    526.719176027642      0.637897577699      0.931965498890      0.337217145423
    526.739714885714      0.657998917521      0.871039435903      0.285887921292
    526.760253743785      0.614559802839      0.809581930734      0.233775925562
    526.780792601857      0.541074354658      0.785520744861      0.203365521525
    526.801331459928      0.479529250150      0.779555807789      0.194273587781
    526.821870318000      0.442476790958      0.744551985652      0.183456961855
    526.842409176071      0.424035203260      0.675924055726      0.157747508673
```

In the strongest row the mean of xx, yy and zz is 0.636, so before any further broadening σ = 526.7 eV × (0.636/10000) × 1282 Å³/(ħc = 1973.3 eV Å) = 2.18 Mb, as 1 Å² is 100 Mb. The table's scale differs from the bands' by a constant, and on theirs that row is at 12.02 eV.

With the PAW file's arbitrary constant, the hole changes the energy by (-1443.307) − (-1312.307) = -131.001 eV, and the lowest empty level is at 4.842 eV. So on the scale with that constant, which isn't the photon's energy, the transitions begin at -126.158 eV. This site stands for O6, O24.

A hole in O8's 1s shell, on a 3×2×2 mesh. The settings with the hole are below, and then the last cycles without it and with it.

(This output is printed above, under “Core-level photoemission of Rb3Li2Tl2Ag2Sb9O27, polymorph F1”.)

The transitions use 976 bands on a 3×3×2 mesh, and are amplified 10000 times. These are VASP's rows round the strongest, with the energy in eV on its own scale and ε₂ along xx, yy and zz, cut of the off-diagonal columns, which aren't used:

```
    520.596200514891      0.296117277676      0.087457272355      0.230286116318
    520.616657945272      0.354252281515      0.142850778945      0.311201301798
    520.637115375652      0.416367149455      0.267105398525      0.495151437420
    520.657572806032      0.480126135082      0.441415751583      0.767019696133
    520.678030236413      0.552935382714      0.613719221152      1.068515261620
    520.698487666793      0.603506918675      0.716526274451      1.295707658846
    520.718945097173      0.570706144456      0.707805510578      1.350415918764
    520.739402527554      0.451964933489      0.603763252543      1.222767690483
    520.759859957934      0.326552401908      0.466210356944      1.003601574201
    520.780317388314      0.273481573296      0.352777370356      0.797501083573
    520.800774818695      0.310899737419      0.292417700218      0.666629682485
    520.821232249075      0.406370425883      0.288407992212      0.635205174486
    520.841689679455      0.513179850473      0.311075282847      0.671879043704
```

In the strongest row the mean of xx, yy and zz is 0.876, so before any further broadening σ = 520.7 eV × (0.876/10000) × 1282 Å³/(ħc = 1973.3 eV Å) = 2.96 Mb, as 1 Å² is 100 Mb. The table's scale differs from the bands' by a constant, and on theirs that row is at 6.01 eV.

With the PAW file's arbitrary constant, the hole changes the energy by (-1443.040) − (-1312.317) = -130.723 eV, and the lowest empty level is at 4.799 eV. So on the scale with that constant, which isn't the photon's energy, the transitions begin at -125.924 eV. This site stands for O1, O5, O8, O13, O16, O20, O23.

A hole in O9's 1s shell, on a 3×2×2 mesh. The settings with the hole are below, and then the last cycles without it and with it.

(This output is printed above, under “Core-level photoemission of Rb3Li2Tl2Ag2Sb9O27, polymorph F1”.)

The transitions use 976 bands on a 3×3×2 mesh, and are amplified 10000 times. These are VASP's rows round the strongest, with the energy in eV on its own scale and ε₂ along xx, yy and zz, cut of the off-diagonal columns, which aren't used:

```
    520.798052963138      0.326117739359      0.374398156232      0.111013128465
    520.818604368791      0.316993456849      0.356705458662      0.141760262446
    520.839155774445      0.332102636976      0.396110844923      0.188642998030
    520.859707180098      0.389512921186      0.467599581590      0.232959712758
    520.880258585751      0.516654430517      0.579276776249      0.243984336107
    520.900809991404      0.697882888293      0.740276307775      0.211064073488
    520.921361397058      0.832560103607      0.881355408253      0.159630974892
    520.941912802711      0.803684668278      0.893302217155      0.129988868193
    520.962464208364      0.614777457894      0.776995997907      0.148373276160
    520.983015614017      0.395007929845      0.658458301137      0.215936162926
    521.003567019671      0.261712746450      0.629403231926      0.305802301016
    521.024118425324      0.238163078998      0.664249288820      0.373925876408
    521.044669830977      0.283381536392      0.702454702727      0.394841862759
```

In the strongest row the mean of xx, yy and zz is 0.625, so before any further broadening σ = 520.9 eV × (0.625/10000) × 1282 Å³/(ħc = 1973.3 eV Å) = 2.11 Mb, as 1 Å² is 100 Mb. The table's scale differs from the bands' by a constant, and on theirs that row is at 6.22 eV.

With the PAW file's arbitrary constant, the hole changes the energy by (-1443.210) − (-1312.307) = -130.903 eV, and the lowest empty level is at 4.856 eV. So on the scale with that constant, which isn't the photon's energy, the transitions begin at -126.047 eV. This site stands for O9, O27.

A hole in O15's 1s shell, on a 3×2×2 mesh. The settings with the hole are below, and then the last cycles without it and with it.

(This output is printed above, under “Core-level photoemission of Rb3Li2Tl2Ag2Sb9O27, polymorph F1”.)

The transitions use 976 bands on a 3×3×2 mesh, and are amplified 10000 times. These are VASP's rows round the strongest, with the energy in eV on its own scale and ε₂ along xx, yy and zz, cut of the off-diagonal columns, which aren't used:

```
    526.716832541024      0.413001522274      0.874586131597      0.194196746974
    526.737344097345      0.411015206601      0.959047632984      0.203033054135
    526.757855653666      0.384568899324      1.036822408376      0.219135782700
    526.778367209986      0.354087501094      1.132169655198      0.237272501200
    526.798878766307      0.329014721713      1.254884165146      0.249452174248
    526.819390322628      0.308805709411      1.384467894900      0.253983858965
    526.839901878949      0.293536142014      1.477751202133      0.253427439509
    526.860413435269      0.286708306101      1.476491351357      0.245783801120
    526.880924991590      0.283355065504      1.334921175318      0.225765910956
    526.901436547911      0.271321078458      1.090832694884      0.196641234999
    526.921948104231      0.259061134968      0.864167073343      0.171700663394
    526.942459660552      0.278751599186      0.737340870811      0.160321645804
    526.962971216873      0.343117865593      0.687900642530      0.160013951250
```

In the strongest row the mean of xx, yy and zz is 0.675, so before any further broadening σ = 526.8 eV × (0.675/10000) × 1282 Å³/(ħc = 1973.3 eV Å) = 2.31 Mb, as 1 Å² is 100 Mb. The table's scale differs from the bands' by a constant, and on theirs that row is at 12.14 eV.

With the PAW file's arbitrary constant, the hole changes the energy by (-1443.665) − (-1312.307) = -131.358 eV, and the lowest empty level is at 4.883 eV. So on the scale with that constant, which isn't the photon's energy, the transitions begin at -126.475 eV. This site stands for O3, O15.

A hole in O18's 1s shell, on a 3×2×2 mesh. The settings with the hole are below, and then the last cycles without it and with it.

(This output is printed above, under “Core-level photoemission of Rb3Li2Tl2Ag2Sb9O27, polymorph F1”.)

The transitions use 976 bands on a 3×3×2 mesh, and are amplified 10000 times. These are VASP's rows round the strongest, with the energy in eV on its own scale and ε₂ along xx, yy and zz, cut of the off-diagonal columns, which aren't used:

```
    521.379400136062      0.172321140708      0.570192295670      0.092106488854
    521.399852416895      0.246255346569      0.781433834923      0.128747676458
    521.420304697728      0.291796352424      0.909990597959      0.162773487831
    521.440756978560      0.295494318219      0.942891149366      0.196003825193
    521.461209259393      0.284421865149      0.980748670947      0.241232896595
    521.481661540226      0.281263560746      1.070666436895      0.292458948444
    521.502113821059      0.271969075758      1.115676331394      0.316530680194
    521.522566101892      0.235900607723      1.011259448176      0.290643509444
    521.543018382724      0.186681893390      0.802854036312      0.233173605855
    521.563470663557      0.162184434887      0.640322751526      0.183132898484
    521.583922944390      0.181817636138      0.603616458639      0.158994329807
    521.604375225223      0.224621541435      0.623849685170      0.146648405140
    521.624827506056      0.251064102929      0.589808336864      0.124983729209
```

In the strongest row the mean of xx, yy and zz is 0.568, so before any further broadening σ = 521.5 eV × (0.568/10000) × 1282 Å³/(ħc = 1973.3 eV Å) = 1.92 Mb, as 1 Å² is 100 Mb. The table's scale differs from the bands' by a constant, and on theirs that row is at 6.80 eV.

With the PAW file's arbitrary constant, the hole changes the energy by (-1443.565) − (-1312.308) = -131.257 eV, and the lowest empty level is at 4.854 eV. So on the scale with that constant, which isn't the photon's energy, the transitions begin at -126.403 eV. This site stands for O12, O18.

A hole in O19's 1s shell, on a 3×2×2 mesh. The settings with the hole are below, and then the last cycles without it and with it.

(This output is printed above, under “Core-level photoemission of Rb3Li2Tl2Ag2Sb9O27, polymorph F1”.)

The transitions use 976 bands on a 3×3×2 mesh, and are amplified 10000 times. These are VASP's rows round the strongest, with the energy in eV on its own scale and ε₂ along xx, yy and zz, cut of the off-diagonal columns, which aren't used:

```
    520.586913859028      0.161840043198      0.123294478464      0.203372977011
    520.607433840470      0.138741571303      0.123748321523      0.284587992291
    520.627953821912      0.152228813948      0.169793216618      0.504383979858
    520.648473803354      0.234888385790      0.276012141066      0.822437850452
    520.668993784796      0.383386394935      0.424643932800      1.139899515129
    520.689513766238      0.537600662545      0.556480187314      1.320759721692
    520.710033747680      0.614192527262      0.604040952586      1.281949041946
    520.730553729122      0.573379203255      0.546279108772      1.059082219540
    520.751073710564      0.443451932806      0.418373875490      0.758178366602
    520.771593692007      0.285577510247      0.272802253369      0.470101822354
    520.792113673449      0.152133135999      0.149474688130      0.251669261782
    520.812633654891      0.067267313225      0.067757967841      0.138035989396
    520.833153636333      0.029076121324      0.027025904240      0.146283113926
```

In the strongest row the mean of xx, yy and zz is 0.833, so before any further broadening σ = 520.7 eV × (0.833/10000) × 1282 Å³/(ħc = 1973.3 eV Å) = 2.82 Mb, as 1 Å² is 100 Mb. The table's scale differs from the bands' by a constant, and on theirs that row is at 6.01 eV.

With the PAW file's arbitrary constant, the hole changes the energy by (-1443.211) − (-1312.320) = -130.891 eV, and the lowest empty level is at 4.832 eV. So on the scale with that constant, which isn't the photon's energy, the transitions begin at -126.058 eV. This site stands for O10, O11, O19.

A hole in O22's 1s shell, on a 3×2×2 mesh. The settings with the hole are below, and then the last cycles without it and with it.

(This output is printed above, under “Core-level photoemission of Rb3Li2Tl2Ag2Sb9O27, polymorph F1”.)

The transitions use 976 bands on a 3×3×2 mesh, and are amplified 10000 times. These are VASP's rows round the strongest, with the energy in eV on its own scale and ε₂ along xx, yy and zz, cut of the off-diagonal columns, which aren't used:

```
    520.590608442432      0.221432209393      0.255612206640      0.506775083931
    520.611129745728      0.141050114749      0.171159693319      0.359848311795
    520.631651049025      0.115586182468      0.154490628262      0.356434999741
    520.652172352321      0.190801140348      0.270243003620      0.657117421355
    520.672693655618      0.362078768535      0.521152817268      1.282088295858
    520.693214958914      0.548712126429      0.797921464957      1.976052170816
    520.713736262211      0.627407466043      0.919736390839      2.298123204117
    520.734257565508      0.540693196593      0.795102748734      2.009606958970
    520.754778868804      0.357220614715      0.520147591675      1.322676522557
    520.775300172101      0.197725555662      0.271911022030      0.659277724611
    520.795821475398      0.126850739321      0.146027132090      0.263535577543
    520.816342778694      0.128268401553      0.128626498135      0.131027974156
    520.836864081991      0.150066311672      0.171008409057      0.183149907707
```

In the strongest row the mean of xx, yy and zz is 1.28, so before any further broadening σ = 520.7 eV × (1.28/10000) × 1282 Å³/(ħc = 1973.3 eV Å) = 4.34 Mb, as 1 Å² is 100 Mb. The table's scale differs from the bands' by a constant, and on theirs that row is at 6.01 eV.

With the PAW file's arbitrary constant, the hole changes the energy by (-1442.963) − (-1312.320) = -130.644 eV, and the lowest empty level is at 4.792 eV. So on the scale with that constant, which isn't the photon's energy, the transitions begin at -125.852 eV. This site stands for O7, O14, O22, O26.

A hole in O25's 1s shell, on a 3×2×2 mesh. The settings with the hole are below, and then the last cycles without it and with it.

(This output is printed above, under “Core-level photoemission of Rb3Li2Tl2Ag2Sb9O27, polymorph F1”.)

The transitions use 976 bands on a 3×3×2 mesh, and are amplified 10000 times. These are VASP's rows round the strongest, with the energy in eV on its own scale and ε₂ along xx, yy and zz, cut of the off-diagonal columns, which aren't used:

```
    520.483746125189      0.067220335294      0.062370951002      0.066218383733
    520.504214548642      0.060850183690      0.068204093495      0.106048584417
    520.524682972094      0.105450296285      0.136985634413      0.248532662940
    520.545151395547      0.196810427395      0.271987843663      0.515835685480
    520.565619818999      0.308823366778      0.440108341552      0.853019163517
    520.586088242452      0.397597835711      0.573636449227      1.119619655064
    520.606556665904      0.432741981004      0.618610569498      1.196202013875
    520.627025089357      0.417015302929      0.575298860848      1.091132078783
    520.647493512809      0.367852403916      0.480729991363      0.903251834573
    520.667961936262      0.304336502279      0.377224099459      0.721000262534
    520.688430359715      0.249978598159      0.298609761989      0.583970456713
    520.708898783167      0.215219803350      0.251473649476      0.486001072476
    520.729367206620      0.183622592925      0.211525807320      0.395938402820
```

In the strongest row the mean of xx, yy and zz is 0.749, so before any further broadening σ = 520.6 eV × (0.749/10000) × 1282 Å³/(ħc = 1973.3 eV Å) = 2.53 Mb, as 1 Å² is 100 Mb. The table's scale differs from the bands' by a constant, and on theirs that row is at 5.90 eV.

With the PAW file's arbitrary constant, the hole changes the energy by (-1443.194) − (-1312.319) = -130.875 eV, and the lowest empty level is at 4.830 eV. So on the scale with that constant, which isn't the photon's energy, the transitions begin at -126.045 eV. This site stands for O2, O4, O17, O21, O25.

A hole in Rb1's 1s shell, on a 3×2×2 mesh. The settings with the hole are below, and then the last cycles without it and with it.

```
ENCUT = 450
LREAL = Auto
NBANDS = 273
ISMEAR = 0
SIGMA = 0.03
NELECT = 518.0
METAGGA = R2SCAN
ICORELEVEL = 2
CLNT = 3
CLN = 1
CLL = 0
CLZ = 1

       N       E                     dE             d eps       ncg     rms          rms(c)
DAV:  11    -0.131465139656E+04    0.68747E-03   -0.47913E-03  4920   0.191E-01    0.314E-01
DAV:  12    -0.131465132391E+04    0.72649E-04   -0.87376E-04  4424   0.760E-02
   1 F= -.13146513E+04 E0= -.13146513E+04  d E =-.852272E-11
the core state eigenenergies are
  59-  1s -15103.9060  2s  -2025.9865  2p  -1799.6739  3s   -299.8761  3p   -226.0115
       3d   -103.4327

       N       E                     dE             d eps       ncg     rms          rms(c)
DAV:   4    -0.104821167092E+04   -0.74117E-04   -0.13115E-05  2432   0.837E-03    0.929E-02
DAV:   5    -0.104821166925E+04    0.16691E-05   -0.27324E-06  2432   0.375E-03
   1 F= -.10482117E+04 E0= -.10482117E+04  d E =-.702876E-13
```

The transitions use 976 bands on a 3×3×2 mesh, and are amplified 9e+06 times. These are VASP's rows round the strongest, with the energy in eV on its own scale and ε₂ along xx, yy and zz, cut of the off-diagonal columns, which aren't used:

```
  15046.666813043081      0.264551297376      0.187754216614      0.182915325196
  15046.691485020569      0.261021416381      0.170616639197      0.227699199043
  15046.716156998054      0.277284303866      0.145677771729      0.257265562003
  15046.740828975542      0.338340696658      0.139547775770      0.254052509066
  15046.765500953030      0.422336729578      0.166269384665      0.230534408500
  15046.790172930516      0.474690122782      0.218865000749      0.201864466579
  15046.814844908004      0.473842491117      0.272740146111      0.176589190949
  15046.839516885490      0.436434913505      0.287095177450      0.156258978086
  15046.864188862977      0.376169754922      0.240658482403      0.136642632341
  15046.888860840465      0.316215514371      0.169944769280      0.124304962521
  15046.913532817951      0.278950416087      0.126378074848      0.132472720351
  15046.938204795439      0.250877700861      0.117645303017      0.152097150924
  15046.962876772926      0.224290189978      0.122451916283      0.156750873167
```

In the strongest row the mean of xx, yy and zz is 0.308, so before any further broadening σ = 15046.8 eV × (0.308/9e+06) × 1282 Å³/(ħc = 1973.3 eV Å) = 0.0334 Mb, as 1 Å² is 100 Mb. The table's scale differs from the bands' by a constant, and on theirs that row is at 13.53 eV.

With the PAW file's arbitrary constant, the hole changes the energy by (-1048.212) − (-1314.651) = 266.440 eV, and the lowest empty level is at 5.127 eV. So on the scale with that constant, which isn't the photon's energy, the transitions begin at 271.567 eV. This site stands for Rb1.

A hole in Rb2's 1s shell, on a 3×2×2 mesh. The settings with the hole are below, and then the last cycles without it and with it.

```
ENCUT = 450
LREAL = Auto
NBANDS = 273
ISMEAR = 0
SIGMA = 0.03
NELECT = 518.0
METAGGA = R2SCAN
ICORELEVEL = 2
CLNT = 3
CLN = 1
CLL = 0
CLZ = 1

       N       E                     dE             d eps       ncg     rms          rms(c)
DAV:  11    -0.131466911169E+04    0.28337E-03   -0.39684E-03  4760   0.170E-01    0.575E-01
DAV:  12    -0.131466907788E+04    0.33808E-04   -0.82293E-04  4672   0.828E-02
   1 F= -.13146691E+04 E0= -.13146691E+04  d E =-.212780E-12
the core state eigenenergies are
  59-  1s -15103.7942  2s  -2025.8767  2p  -1799.5637  3s   -299.7718  3p   -225.9073
       3d   -103.3285

       N       E                     dE             d eps       ncg     rms          rms(c)
DAV:   4    -0.104838451064E+04    0.69472E-04   -0.93480E-06  2408   0.699E-03    0.142E-01
DAV:   5    -0.104838450779E+04    0.28416E-05   -0.25714E-06  2336   0.393E-03
   1 F= -.10483845E+04 E0= -.10483845E+04  d E =-.803946E-11
```

The transitions use 976 bands on a 3×3×2 mesh, and are amplified 9e+06 times. These are VASP's rows round the strongest, with the energy in eV on its own scale and ε₂ along xx, yy and zz, cut of the off-diagonal columns, which aren't used:

```
  15041.224530310885      0.039306644320      0.085127075683      0.141246465524
  15041.249199233434      0.052652418164      0.101424746411      0.176007217868
  15041.273868155986      0.071894377037      0.128239902006      0.234139102285
  15041.298537078535      0.100871162229      0.180235333504      0.335962026629
  15041.323206001085      0.139444362928      0.251497745787      0.478983062875
  15041.347874923636      0.175293877580      0.303276695107      0.609363118707
  15041.372543846186      0.189738606923      0.302308737084      0.657219996807
  15041.397212768738      0.172042618313      0.251228868079      0.590003179886
  15041.421881691287      0.138389657747      0.190488541877      0.467932158059
  15041.446550613839      0.117040422400      0.159564118569      0.389033173973
  15041.471219536388      0.114133168557      0.157024895302      0.373917497908
  15041.495888458940      0.111453670924      0.153613506951      0.363155481350
  15041.520557381489      0.090315330123      0.126706403925      0.297162647217
```

In the strongest row the mean of xx, yy and zz is 0.383, so before any further broadening σ = 15041.4 eV × (0.383/9e+06) × 1282 Å³/(ħc = 1973.3 eV Å) = 0.0416 Mb, as 1 Å² is 100 Mb. The table's scale differs from the bands' by a constant, and on theirs that row is at 8.09 eV.

With the PAW file's arbitrary constant, the hole changes the energy by (-1048.385) − (-1314.669) = 266.285 eV, and the lowest empty level is at 5.108 eV. So on the scale with that constant, which isn't the photon's energy, the transitions begin at 271.392 eV. This site stands for Rb2.

A hole in Rb3's 1s shell, on a 3×2×2 mesh. The settings with the hole are below, and then the last cycles without it and with it.

```
ENCUT = 450
LREAL = Auto
NBANDS = 273
ISMEAR = 0
SIGMA = 0.03
NELECT = 518.0
METAGGA = R2SCAN
ICORELEVEL = 2
CLNT = 3
CLN = 1
CLL = 0
CLZ = 1

       N       E                     dE             d eps       ncg     rms          rms(c)
DAV:  11    -0.131464823141E+04    0.68447E-03   -0.46782E-03  4800   0.187E-01    0.273E-01
DAV:  12    -0.131464820885E+04    0.22564E-04   -0.77643E-04  4176   0.711E-02
   1 F= -.13146482E+04 E0= -.13146482E+04  d E =-.137010E-24
the core state eigenenergies are
  59-  1s -15104.0011  2s  -2026.0797  2p  -1799.7673  3s   -299.9669  3p   -226.1022
       3d   -103.5233

       N       E                     dE             d eps       ncg     rms          rms(c)
DAV:  45    -0.104816682528E+04    0.77814E-03   -0.19592E-03  5144   0.157E-01    0.167E-01
DAV:  46    -0.104816677224E+04    0.53037E-04   -0.51213E-04  3784   0.550E-02
   1 F= -.10481668E+04 E0= -.10481668E+04  d E =-.144528E-20
```

The transitions use 976 bands on a 3×3×2 mesh, and are amplified 9e+06 times. These are VASP's rows round the strongest, with the energy in eV on its own scale and ε₂ along xx, yy and zz, cut of the off-diagonal columns, which aren't used:

```
  15047.950965702425      0.475798488278      0.296786163990      0.317582054649
  15047.975636897612      0.467067605462      0.322400794257      0.370035316984
  15048.000308092800      0.445258542626      0.345930609867      0.375106833359
  15048.024979287986      0.434100109757      0.370963282432      0.326248205264
  15048.049650483174      0.442564554120      0.416947943495      0.289911955856
  15048.074321678361      0.458422901038      0.473936565557      0.299707071306
  15048.098992873549      0.473790072417      0.494374425217      0.319903509331
  15048.123664068735      0.483562535267      0.444403433399      0.318542880993
  15048.148335263922      0.469046924995      0.352117599371      0.302926129170
  15048.173006459110      0.423339586576      0.296242269215      0.294006870547
  15048.197677654298      0.367615964135      0.320862581010      0.292678306841
  15048.222348849484      0.327560273614      0.378642032359      0.279940639055
  15048.247020044671      0.315976334380      0.399129703173      0.255660452832
```

In the strongest row the mean of xx, yy and zz is 0.429, so before any further broadening σ = 15048.1 eV × (0.429/9e+06) × 1282 Å³/(ħc = 1973.3 eV Å) = 0.0466 Mb, as 1 Å² is 100 Mb. The table's scale differs from the bands' by a constant, and on theirs that row is at 14.81 eV.

With the PAW file's arbitrary constant, the hole changes the energy by (-1048.167) − (-1314.648) = 266.481 eV, and the lowest empty level is at 5.121 eV. So on the scale with that constant, which isn't the photon's energy, the transitions begin at 271.602 eV. This site stands for Rb3.

A hole in Ag1's 1s shell, on a 3×2×2 mesh. The settings with the hole are below, and then the last cycles without it and with it.

```
ENCUT = 450
LREAL = Auto
NBANDS = 276
ISMEAR = 0
SIGMA = 0.03
NELECT = 524.0
METAGGA = R2SCAN
ICORELEVEL = 2
CLNT = 4
CLN = 1
CLL = 0
CLZ = 1

       N       E                     dE             d eps       ncg     rms          rms(c)
DAV:   9    -0.131021849719E+04    0.61796E-05   -0.90261E-04  5056   0.925E-02    0.240E-02
DAV:  10    -0.131021849192E+04    0.52731E-05   -0.66391E-05  2496   0.304E-02
   1 F= -.13102185E+04 E0= -.13102185E+04  d E =-.986237E-65
the core state eigenenergies are
  65-  1s -25426.5326  2s  -3759.9437  2p  -3377.6106  3s   -692.7416  3p   -565.9092
       3d   -365.8407

       N       E                     dE             d eps       ncg     rms          rms(c)
DAV:  12    -0.130040916939E+04    0.39929E-04   -0.11328E-03  5032   0.106E-01    0.659E-02
DAV:  13    -0.130040915498E+04    0.14412E-04   -0.72074E-04  4320   0.957E-02
   1 F= -.13004092E+04 E0= -.13004092E+04  d E =-.366213E-30
```

The transitions use 992 bands on a 3×3×2 mesh, and are amplified 2e+07 times. These are VASP's rows round the strongest, with the energy in eV on its own scale and ε₂ along xx, yy and zz, cut of the off-diagonal columns, which aren't used:

```
  25332.736904524139      0.180925779315      0.323667418840      0.305180606946
  25332.762439313810      0.168482669225      0.316457570272      0.239964949068
  25332.787974103481      0.167161239408      0.245323858423      0.162762384791
  25332.813508893152      0.212618395995      0.184356371494      0.158623644982
  25332.839043682823      0.306489953918      0.187626955351      0.247671785037
  25332.864578472494      0.408255565414      0.239692940533      0.358173060621
  25332.890113262161      0.456977267067      0.285389341402      0.398951983556
  25332.915648051832      0.435480072244      0.306652291843      0.372870346910
  25332.941182841503      0.381253969596      0.314941277068      0.340975747755
  25332.966717631174      0.332445103261      0.298234299524      0.313155548201
  25332.992252420845      0.302363889455      0.261354637445      0.277485470195
  25333.017787210516      0.272021894083      0.245712692663      0.235653098479
  25333.043322000187      0.235901257309      0.265604274072      0.197302746859
```

In the strongest row the mean of xx, yy and zz is 0.38, so before any further broadening σ = 25332.9 eV × (0.38/2e+07) × 1282 Å³/(ħc = 1973.3 eV Å) = 0.0313 Mb, as 1 Å² is 100 Mb. The table's scale differs from the bands' by a constant, and on theirs that row is at 11.17 eV.

With the PAW file's arbitrary constant, the hole changes the energy by (-1300.409) − (-1310.218) = 9.809 eV, and the lowest empty level is at 4.655 eV. So on the scale with that constant, which isn't the photon's energy, the transitions begin at 14.464 eV. This site stands for Ag1.

A hole in Ag2's 1s shell, on a 3×2×2 mesh. The settings with the hole are below, and then the last cycles without it and with it.

```
ENCUT = 450
LREAL = Auto
NBANDS = 276
ISMEAR = 0
SIGMA = 0.03
NELECT = 524.0
METAGGA = R2SCAN
ICORELEVEL = 2
CLNT = 4
CLN = 1
CLL = 0
CLZ = 1

       N       E                     dE             d eps       ncg     rms          rms(c)
DAV:   7    -0.131021514245E+04   -0.16805E-03   -0.20819E-03  4712   0.117E-01    0.845E-02
DAV:   8    -0.131021506385E+04    0.78600E-04   -0.16669E-04  2640   0.721E-02
   1 F= -.13102151E+04 E0= -.13102151E+04  d E =-.179203E-68
the core state eigenenergies are
  65-  1s -25426.2108  2s  -3759.6215  2p  -3377.2881  3s   -692.4243  3p   -565.5919
       3d   -365.5228

       N       E                     dE             d eps       ncg     rms          rms(c)
DAV:  12    -0.130058792373E+04    0.51668E-04   -0.12631E-03  5400   0.125E-01    0.761E-02
DAV:  13    -0.130058786799E+04    0.55745E-04   -0.75311E-04  4608   0.996E-02
   1 F= -.13005879E+04 E0= -.13005879E+04  d E =-.431987E-29
```

The transitions use 992 bands on a 3×3×2 mesh, and are amplified 2e+07 times. These are VASP's rows round the strongest, with the energy in eV on its own scale and ε₂ along xx, yy and zz, cut of the off-diagonal columns, which aren't used:

```
  25328.101282335861      0.129967473028      0.230933713695      0.687223914899
  25328.126817500171      0.126651109874      0.253345461696      0.676568645019
  25328.152352664481      0.104875330043      0.236046182908      0.562275738774
  25328.177887828791      0.088701357461      0.212229178032      0.485297162199
  25328.203422993098      0.099091858413      0.231163067403      0.542993679340
  25328.228958157408      0.139366547341      0.303607329436      0.734863847090
  25328.254493321718      0.168026528862      0.347022582624      0.853691473438
  25328.280028486024      0.142175689350      0.281723879823      0.687933577956
  25328.305563650334      0.086874466096      0.169346323909      0.377743265990
  25328.331098814644      0.048351363864      0.114832286053      0.180792894277
  25328.356633978954      0.036040897511      0.127721889361      0.135079372592
  25328.382169143260      0.041197175100      0.142892430635      0.150072498863
  25328.407704307570      0.053347662626      0.118395467119      0.170665427360
```

In the strongest row the mean of xx, yy and zz is 0.456, so before any further broadening σ = 25328.3 eV × (0.456/2e+07) × 1282 Å³/(ħc = 1973.3 eV Å) = 0.0375 Mb, as 1 Å² is 100 Mb. The table's scale differs from the bands' by a constant, and on theirs that row is at 6.53 eV.

With the PAW file's arbitrary constant, the hole changes the energy by (-1300.588) − (-1310.215) = 9.627 eV, and the lowest empty level is at 4.561 eV. So on the scale with that constant, which isn't the photon's energy, the transitions begin at 14.188 eV. This site stands for Ag2.

A hole in Sb1's 1s shell, on a 3×2×2 mesh. The settings with the hole are below, and then the last cycles without it and with it.

```
ENCUT = 450
LREAL = Auto
NBANDS = 277
ISMEAR = 0
SIGMA = 0.03
NELECT = 526.0
METAGGA = R2SCAN
ICORELEVEL = 2
CLNT = 5
CLN = 1
CLL = 0
CLZ = 1

       N       E                     dE             d eps       ncg     rms          rms(c)
DAV:   7    -0.131221051200E+04   -0.16571E-03   -0.12674E-03  4790   0.872E-02    0.709E-02
DAV:   8    -0.131221044132E+04    0.70679E-04   -0.89631E-05  2680   0.624E-02
   1 F= -.13122104E+04 E0= -.13122104E+04  d E =-.156242E-25
the core state eigenenergies are
  69-  1s -30411.7847  2s  -4647.0794  2p  -4177.4007  3s   -916.0755  3p   -761.7640
       3d   -526.3995  4s   -149.2674  4p   -101.5201

       N       E                     dE             d eps       ncg     rms          rms(c)
DAV:  15    -0.107850210871E+04    0.98801E-04   -0.55465E-04  4582   0.807E-02    0.454E-02
DAV:  16    -0.107850208505E+04    0.23661E-04   -0.20641E-04  2944   0.841E-02
   1 F= -.10785021E+04 E0= -.10785021E+04  d E =-.582699E-15
```

The transitions use 992 bands on a 3×3×2 mesh, and are amplified 4e+07 times. These are VASP's rows round the strongest, with the energy in eV on its own scale and ε₂ along xx, yy and zz, cut of the off-diagonal columns, which aren't used:

```
  30308.735514396780      1.415634109771      2.114561830126      2.422071572869
  30308.760373967649      1.286735566695      2.569061232690      2.117802639165
  30308.785233538518      1.335364110624      2.807796299667      2.037944951058
  30308.810093109387      1.498903485631      2.518589075677      2.518683375870
  30308.834952680256      1.555134927712      1.987589402760      3.337059754423
  30308.859812251121      1.406250829306      1.786192285169      4.079763231000
  30308.884671821990      1.219567704139      2.044441999521      4.324085760453
  30308.909531392859      1.129091475661      2.276511863983      3.808083672899
  30308.934390963728      1.069444598019      2.033745252068      2.767134981073
  30308.959250534597      0.988187466613      1.530884381435      1.790383662687
  30308.984110105463      0.929760006702      1.195492024617      1.196908177162
  30309.008969676332      0.892756313762      1.092387109234      0.886245453811
  30309.033829247201      0.827311347967      1.103054180511      0.711353863805
```

In the strongest row the mean of xx, yy and zz is 2.53, so before any further broadening σ = 30308.9 eV × (2.53/4e+07) × 1282 Å³/(ħc = 1973.3 eV Å) = 0.125 Mb, as 1 Å² is 100 Mb. The table's scale differs from the bands' by a constant, and on theirs that row is at 10.46 eV.

With the PAW file's arbitrary constant, the hole changes the energy by (-1078.502) − (-1312.210) = 233.708 eV, and the lowest empty level is at 4.429 eV. So on the scale with that constant, which isn't the photon's energy, the transitions begin at 238.137 eV. This site stands for Sb1, Sb5, Sb6.

A hole in Sb8's 1s shell, on a 3×2×2 mesh. The settings with the hole are below, and then the last cycles without it and with it.

```
ENCUT = 450
LREAL = Auto
NBANDS = 277
ISMEAR = 0
SIGMA = 0.03
NELECT = 526.0
METAGGA = R2SCAN
ICORELEVEL = 2
CLNT = 5
CLN = 1
CLL = 0
CLZ = 1

       N       E                     dE             d eps       ncg     rms          rms(c)
DAV:   8    -0.131220397280E+04    0.99455E-04   -0.15647E-04  2712   0.642E-02    0.456E-02
DAV:   9    -0.131220400287E+04   -0.30069E-04   -0.88966E-04  5294   0.122E-01
   1 F= -.13122040E+04 E0= -.13122040E+04  d E =-.726507E-20
the core state eigenenergies are
  69-  1s -30411.9623  2s  -4647.2609  2p  -4177.5821  3s   -916.2574  3p   -761.9459
       3d   -526.5815  4s   -149.4498  4p   -101.7028

       N       E                     dE             d eps       ncg     rms          rms(c)
DAV:  16    -0.107829561158E+04    0.10677E-03   -0.56690E-04  4334   0.919E-02    0.427E-02
DAV:  17    -0.107829559239E+04    0.19198E-04   -0.21803E-04  2746   0.706E-02
   1 F= -.10782956E+04 E0= -.10782956E+04  d E =-.257228E-26
```

The transitions use 992 bands on a 3×3×2 mesh, and are amplified 4e+07 times. These are VASP's rows round the strongest, with the energy in eV on its own scale and ε₂ along xx, yy and zz, cut of the off-diagonal columns, which aren't used:

```
  30308.074248684028      0.717259090291      3.023247020200      2.268780696313
  30308.099110572988      0.589616392974      2.640641175220      1.915945158149
  30308.123972461945      0.460307519376      2.033167314707      1.663849579599
  30308.148834350901      0.485574081801      1.854007518718      1.968071623314
  30308.173696239861      0.836844973034      2.404165296188      2.788312886128
  30308.198558128817      1.464686693911      3.109944537892      3.505011059030
  30308.223420017774      2.055240725127      3.113177858662      3.692225308949
  30308.248281906730      2.352652486925      2.490965111948      3.493688714812
  30308.273143795690      2.498803805470      2.126978309897      3.311713416105
  30308.298005684646      2.708101206088      2.353853625787      3.400411220885
  30308.322867573603      2.766361088933      2.540314311556      3.512130267181
  30308.347729462563      2.443916361010      2.153740782823      3.376363507692
  30308.372591351519      1.950528463164      1.459183410075      3.217160467818
```

In the strongest row the mean of xx, yy and zz is 2.95, so before any further broadening σ = 30308.2 eV × (2.95/4e+07) × 1282 Å³/(ħc = 1973.3 eV Å) = 0.145 Mb, as 1 Å² is 100 Mb. The table's scale differs from the bands' by a constant, and on theirs that row is at 9.80 eV.

With the PAW file's arbitrary constant, the hole changes the energy by (-1078.296) − (-1312.204) = 233.908 eV, and the lowest empty level is at 4.298 eV. So on the scale with that constant, which isn't the photon's energy, the transitions begin at 238.207 eV. This site stands for Sb2, Sb3, Sb4, Sb7, Sb8, Sb9.

### Rb2Sb4O11, a competing phase

Within 0.02 Å its space group is C2/m, and its cell of 34 atoms has these vectors in Å, which fix x, y and z: a₁ = (0.6401, 0.0000, -7.1950); a₂ = (0.0000, -7.5881, 0.0000); a₃ = (-9.7709, 3.7941, 0.0041). Each atom's number in VASP's tables for this cell (a supercell has its own), its site and its fractional coordinates are:

(This output is printed above, under “NMR shieldings of Rb3Li2Tl2Ag2Sb9O27, polymorph F1”.)

(This table is printed above, under “NMR shieldings of Rb3Li2Tl2Ag2Sb9O27, polymorph F1”.)

Its holes are made in a supercell of 68 atoms, in which a hole's images lie at least 10.5 Å away. The electron leaves the cell, whose charge a uniform background cancels.

With this electronic permittivity, from r²SCAN for independent particles, the images' energy is 0.609 eV.

(This output is printed above, under “Core-level photoemission of Rb3Li2Tl2Ag2Sb9O27, polymorph F1”.)

A hole in O1's 1s shell, on a 2×2×2 mesh. The settings with the hole are below, and then the last cycles without it and with it.

(This output is printed above, under “Core-level photoemission of Rb3Li2Tl2Ag2Sb9O27, polymorph F1”.)

The transitions use 800 bands on a 3×3×3 mesh, and are amplified 10000 times. These are VASP's rows round the strongest, with the energy in eV on its own scale and ε₂ along xx, yy and zz, cut of the off-diagonal columns, which aren't used:

```
    519.677296646576      0.465880413584      0.015133807473      0.127726598657
    519.697926665186      0.654388404383      0.026223652708      0.142835049584
    519.718556683796      0.973895625450      0.041380037747      0.165270162669
    519.739186702407      1.451984496765      0.056505640947      0.208240802250
    519.759816721017      1.977166523237      0.065817684363      0.272649319010
    519.780446739628      2.353221424802      0.065945474188      0.333094680875
    519.801076758238      2.487301264550      0.059411218043      0.369076864417
    519.821706776849      2.404084517266      0.052526145946      0.390753375535
    519.842336795459      2.159137242665      0.049296009638      0.413340708958
    519.862966814070      1.821641295636      0.047455053981      0.418735076772
    519.883596832680      1.428621528598      0.041651785113      0.369265147032
    519.904226851290      0.981735429023      0.031099035969      0.263973202766
    519.924856869901      0.548855007406      0.020722467851      0.151174382043
```

In the strongest row the mean of xx, yy and zz is 0.972, so before any further broadening σ = 519.8 eV × (0.972/10000) × 1067 Å³/(ħc = 1973.3 eV Å) = 2.73 Mb, as 1 Å² is 100 Mb. The table's scale differs from the bands' by a constant, and on theirs that row is at 5.10 eV.

With the PAW file's arbitrary constant, the hole changes the energy by (-1032.224) − (-902.342) = -129.882 eV, and the lowest empty level is at 3.637 eV. So on the scale with that constant, which isn't the photon's energy, the transitions begin at -126.245 eV. This site stands for O1, O7.

A hole in O5's 1s shell, on a 2×2×2 mesh. The settings with the hole are below, and then the last cycles without it and with it.

(This output is printed above, under “Core-level photoemission of Rb3Li2Tl2Ag2Sb9O27, polymorph F1”.)

The transitions use 800 bands on a 3×3×3 mesh, and are amplified 10000 times. These are VASP's rows round the strongest, with the energy in eV on its own scale and ε₂ along xx, yy and zz, cut of the off-diagonal columns, which aren't used:

```
    520.136889407525      0.025278147007      0.652806940235      0.035991126297
    520.157641896102      0.021215904313      0.715280562982      0.027331830885
    520.178394384680      0.015483619641      0.804900489313      0.020809284051
    520.199146873257      0.012941009887      1.128860841232      0.020129488404
    520.219899361834      0.017789811019      1.802247485801      0.028454339202
    520.240651850412      0.029311499028      2.637653409107      0.045828135252
    520.261404338989      0.040259247235      3.109180942511      0.064351618910
    520.282156827566      0.042174331679      2.794122218905      0.070420510819
    520.302909316144      0.034404328590      1.919474815644      0.058963739820
    520.323661804721      0.024681546353      1.155134366484      0.041008637542
    520.344414293298      0.019653419800      0.908986525159      0.030398501616
    520.365166781876      0.018770010250      1.062783173381      0.028625626707
    520.385919270453      0.017887776679      1.235371781274      0.028004844060
```

In the strongest row the mean of xx, yy and zz is 1.07, so before any further broadening σ = 520.3 eV × (1.07/10000) × 1067 Å³/(ħc = 1973.3 eV Å) = 3.01 Mb, as 1 Å² is 100 Mb. The table's scale differs from the bands' by a constant, and on theirs that row is at 5.56 eV.

With the PAW file's arbitrary constant, the hole changes the energy by (-1031.744) − (-902.331) = -129.414 eV, and the lowest empty level is at 3.574 eV. So on the scale with that constant, which isn't the photon's energy, the transitions begin at -125.840 eV. This site stands for O2, O3, O5.

A hole in O6's 1s shell, on a 2×2×2 mesh. The settings with the hole are below, and then the last cycles without it and with it.

(This output is printed above, under “Core-level photoemission of Rb3Li2Tl2Ag2Sb9O27, polymorph F1”.)

The transitions use 800 bands on a 3×3×3 mesh, and are amplified 10000 times. These are VASP's rows round the strongest, with the energy in eV on its own scale and ε₂ along xx, yy and zz, cut of the off-diagonal columns, which aren't used:

```
    519.903587356357      0.355172356020      0.511774242126      0.832767471598
    519.924262300403      0.430805280309      0.616469442583      1.029819995587
    519.944937244448      0.461540059222      0.678817217506      1.060188657274
    519.965612188493      0.482322634335      0.759437403863      1.010411466584
    519.986287132538      0.521035881658      0.880129208295      1.044982636646
    520.006962076583      0.553427748387      0.984773640048      1.191019883109
    520.027637020629      0.534699684023      1.000630402170      1.274684924145
    520.048311964674      0.453517942406      0.906787772159      1.120559998737
    520.068986908719      0.342910337055      0.746799733159      0.773709445467
    520.089661852764      0.241891305430      0.578315302158      0.433349144544
    520.110336796810      0.165564860051      0.432308833595      0.230334589820
    520.131011740855      0.118585339515      0.339915159161      0.171522849182
    520.151686684900      0.114296609697      0.355891783147      0.227778320140
```

In the strongest row the mean of xx, yy and zz is 0.937, so before any further broadening σ = 520.0 eV × (0.937/10000) × 1067 Å³/(ħc = 1973.3 eV Å) = 2.63 Mb, as 1 Å² is 100 Mb. The table's scale differs from the bands' by a constant, and on theirs that row is at 5.32 eV.

With the PAW file's arbitrary constant, the hole changes the energy by (-1032.025) − (-902.335) = -129.690 eV, and the lowest empty level is at 3.577 eV. So on the scale with that constant, which isn't the photon's energy, the transitions begin at -126.113 eV. This site stands for O6.

A hole in O8's 1s shell, on a 2×2×2 mesh. The settings with the hole are below, and then the last cycles without it and with it.

(This output is printed above, under “Core-level photoemission of Rb3Li2Tl2Ag2Sb9O27, polymorph F1”.)

The transitions use 800 bands on a 3×3×3 mesh, and are amplified 10000 times. These are VASP's rows round the strongest, with the energy in eV on its own scale and ε₂ along xx, yy and zz, cut of the off-diagonal columns, which aren't used:

```
    519.245598269600      0.632143783825      0.000288043276      0.037304714910
    519.266451595192      0.774794758188      0.000906814060      0.064179910875
    519.287304920785      0.996582560835      0.002077468661      0.118599217799
    519.308158246377      1.560582329151      0.003470941507      0.212257098070
    519.329011571969      2.504216992375      0.004266504734      0.329138786568
    519.349864897562      3.418618507077      0.003915796544      0.427808247418
    519.370718223154      3.726338313708      0.002776264412      0.468913126357
    519.391571548747      3.310932278004      0.001758538286      0.443493094247
    519.412424874339      2.697839573007      0.001568209613      0.379142101838
    519.433278199931      2.405499344482      0.002269666264      0.312281822444
    519.454131525524      2.334192660955      0.003239444768      0.257279425776
    519.474984851116      2.040645579623      0.003732075610      0.218256249081
    519.495838176709      1.430585200299      0.003765204562      0.224097618910
```

In the strongest row the mean of xx, yy and zz is 1.4, so before any further broadening σ = 519.4 eV × (1.4/10000) × 1067 Å³/(ħc = 1973.3 eV Å) = 3.93 Mb, as 1 Å² is 100 Mb. The table's scale differs from the bands' by a constant, and on theirs that row is at 4.67 eV.

With the PAW file's arbitrary constant, the hole changes the energy by (-1031.042) − (-902.326) = -128.716 eV, and the lowest empty level is at 3.483 eV. So on the scale with that constant, which isn't the photon's energy, the transitions begin at -125.233 eV. This site stands for O4, O8.

A hole in Rb1's 1s shell, on a 2×2×2 mesh. The settings with the hole are below, and then the last cycles without it and with it.

```
ENCUT = 450
LREAL = Auto
NBANDS = 212
ISMEAR = 0
SIGMA = 0.03
NELECT = 402.0
METAGGA = R2SCAN
ICORELEVEL = 2
CLNT = 2
CLN = 1
CLL = 0
CLZ = 1

       N       E                     dE             d eps       ncg     rms          rms(c)
DAV:   7    -0.904625739777E+03   -0.30568E-03   -0.49807E-03  3864   0.182E-01    0.111E-01
DAV:   8    -0.904625759237E+03   -0.19460E-04   -0.51590E-04  3344   0.731E-02
   1 F= -.90462576E+03 E0= -.90462576E+03  d E =-.334021E-24
the core state eigenenergies are
  45-  1s -15105.6568  2s  -2027.7233  2p  -1801.4127  3s   -301.5846  3p   -227.7193
       3d   -105.1400

       N       E                     dE             d eps       ncg     rms          rms(c)
DAV:  24    -0.636285675029E+03    0.10227E-03   -0.81200E-04  3688   0.707E-02    0.151E+00
DAV:  25    -0.636285662035E+03    0.12994E-04   -0.59409E-05  1984   0.361E-02
   1 F= -.63628566E+03 E0= -.63628566E+03  d E =-.176611E-28
```

The transitions use 800 bands on a 3×3×3 mesh, and are amplified 9e+06 times. These are VASP's rows round the strongest, with the energy in eV on its own scale and ε₂ along xx, yy and zz, cut of the off-diagonal columns, which aren't used:

```
  15041.724084515046      0.000064250205      0.004787115557      0.000654461687
  15041.748783363031      0.000699832255      0.001018284853      0.007434664793
  15041.773482211016      0.005364491436      0.000235030252      0.057083563680
  15041.798181059001      0.025509559366      0.000495857203      0.271676661818
  15041.822879906988      0.075254448430      0.001420906417      0.801759149899
  15041.847578754972      0.138209815593      0.002600982234      1.471863416435
  15041.872277602957      0.159483946093      0.003014261688      1.693925404511
  15041.896976450944      0.120920454316      0.002355968470      1.266053353448
  15041.921675298929      0.077094421653      0.001747741496      0.749447010196
  15041.946374146914      0.073340297707      0.002170079747      0.612150286557
  15041.971072994898      0.090536974865      0.003132848714      0.692873298208
  15041.995771842885      0.087683431069      0.003372462191      0.641562998052
  15042.020470690870      0.058971595506      0.002472731252      0.408962840387
```

In the strongest row the mean of xx, yy and zz is 0.619, so before any further broadening σ = 15041.9 eV × (0.619/9e+06) × 1067 Å³/(ħc = 1973.3 eV Å) = 0.0559 Mb, as 1 Å² is 100 Mb. The table's scale differs from the bands' by a constant, and on theirs that row is at 8.59 eV.

With the PAW file's arbitrary constant, the hole changes the energy by (-636.286) − (-904.626) = 268.340 eV, and the lowest empty level is at 3.957 eV. So on the scale with that constant, which isn't the photon's energy, the transitions begin at 272.297 eV. This site stands for Rb1.

A hole in Rb2's 1s shell, on a 2×2×2 mesh. The settings with the hole are below, and then the last cycles without it and with it.

```
ENCUT = 450
LREAL = Auto
NBANDS = 212
ISMEAR = 0
SIGMA = 0.03
NELECT = 402.0
METAGGA = R2SCAN
ICORELEVEL = 2
CLNT = 2
CLN = 1
CLL = 0
CLZ = 1

       N       E                     dE             d eps       ncg     rms          rms(c)
DAV:   7    -0.904628570288E+03   -0.35457E-03   -0.50765E-03  3888   0.181E-01    0.112E-01
DAV:   8    -0.904628584764E+03   -0.14476E-04   -0.52452E-04  3336   0.751E-02
   1 F= -.90462858E+03 E0= -.90462858E+03  d E =-.193222E-22
the core state eigenenergies are
  45-  1s -15105.3315  2s  -2027.3984  2p  -1801.0878  3s   -301.2602  3p   -227.3950
       3d   -104.8156

       N       E                     dE             d eps       ncg     rms          rms(c)
DAV:  23    -0.636592151872E+03   -0.30705E-03   -0.69960E-03  3584   0.205E-01    0.101E+00
DAV:  24    -0.636592132144E+03    0.19729E-04   -0.45895E-04  3464   0.518E-02
   1 F= -.63659213E+03 E0= -.63659213E+03  d E =-.384876E-21
```

The transitions use 800 bands on a 3×3×3 mesh, and are amplified 9e+06 times. These are VASP's rows round the strongest, with the energy in eV on its own scale and ε₂ along xx, yy and zz, cut of the off-diagonal columns, which aren't used:

```
  15042.543434992569      0.239410567803      0.873872481525      0.102973896729
  15042.568131490976      0.177358841804      0.994455762307      0.105210392918
  15042.592827989385      0.131986721176      0.974856274366      0.083785900924
  15042.617524487792      0.111229107260      1.038385194960      0.062371058837
  15042.642220986199      0.117362818519      1.314463659064      0.051634706706
  15042.666917484607      0.132648235839      1.677684955207      0.046370405935
  15042.691613983014      0.141638020995      1.799127987599      0.043116448225
  15042.716310481423      0.160658205426      1.529556722278      0.047911930397
  15042.741006979830      0.224796570626      1.161415384839      0.066789123125
  15042.765703478237      0.321381737445      1.011167159855      0.088906638622
  15042.790399976644      0.378239068268      1.022961692150      0.097663827303
  15042.815096475051      0.349335552533      0.965968460355      0.099192376769
  15042.839792973460      0.272288302720      0.796128097628      0.114446569773
```

In the strongest row the mean of xx, yy and zz is 0.661, so before any further broadening σ = 15042.7 eV × (0.661/9e+06) × 1067 Å³/(ħc = 1973.3 eV Å) = 0.0598 Mb, as 1 Å² is 100 Mb. The table's scale differs from the bands' by a constant, and on theirs that row is at 9.41 eV.

With the PAW file's arbitrary constant, the hole changes the energy by (-636.592) − (-904.629) = 268.036 eV, and the lowest empty level is at 3.980 eV. So on the scale with that constant, which isn't the photon's energy, the transitions begin at 272.017 eV. This site stands for Rb2.

A hole in Sb2's 1s shell, on a 2×2×2 mesh. The settings with the hole are below, and then the last cycles without it and with it.

```
ENCUT = 450
LREAL = Auto
NBANDS = 216
ISMEAR = 0
SIGMA = 0.03
NELECT = 410.0
METAGGA = R2SCAN
ICORELEVEL = 2
CLNT = 3
CLN = 1
CLL = 0
CLZ = 1

       N       E                     dE             d eps       ncg     rms          rms(c)
DAV:   8    -0.902221913318E+03    0.87656E-04   -0.10965E-03  5408   0.119E-01    0.507E-02
DAV:   9    -0.902221863736E+03    0.49582E-04   -0.38891E-04  3584   0.574E-02
   1 F= -.90222186E+03 E0= -.90222186E+03  d E =-.241347E-16
the core state eigenenergies are
  53-  1s -30412.8841  2s  -4648.1837  2p  -4178.5042  3s   -917.1902  3p   -762.8786
       3d   -527.5131  4s   -150.4006  4p   -102.6556

       N       E                     dE             d eps       ncg     rms          rms(c)
DAV:  14    -0.667314745282E+03    0.68609E-04   -0.34638E-04  3296   0.719E-02    0.114E-01
DAV:  15    -0.667314692870E+03    0.52412E-04   -0.90002E-05  2168   0.109E-01
   1 F= -.66731469E+03 E0= -.66731469E+03  d E =-.192060E-20
```

The transitions use 816 bands on a 3×3×3 mesh, and are amplified 4e+07 times. These are VASP's rows round the strongest, with the energy in eV on its own scale and ε₂ along xx, yy and zz, cut of the off-diagonal columns, which aren't used:

```
  30306.344234445638      0.705586483955      0.423896150290      0.600934382954
  30306.369104153615      0.854324557586      0.446170835274      0.138912661722
  30306.393973861592      2.714876492719      1.317800849453      0.072029406027
  30306.418843569569      6.647865638593      3.173805423705      0.192379207227
  30306.443713277546     11.636223057241      5.423464520130      0.559982212070
  30306.468582985523     15.984236147901      7.198862816043      1.219583028717
  30306.493452693499     17.688369187929      7.742557067674      1.784442211483
  30306.518322401476     14.493461272133      6.259811485228      1.660739587341
  30306.543192109453      7.981785913877      3.436002864653      0.961718023824
  30306.568061817430      2.807195423742      1.205965951113      0.347588068909
  30306.592931525407      0.654754036525      0.265659734965      0.094714261965
  30306.617801233384      0.227229696066      0.043527854559      0.063625149502
  30306.642670941361      0.355922811172      0.025407264525      0.100842954050
```

In the strongest row the mean of xx, yy and zz is 9.07, so before any further broadening σ = 30306.5 eV × (9.07/4e+07) × 1067 Å³/(ħc = 1973.3 eV Å) = 0.372 Mb, as 1 Å² is 100 Mb. The table's scale differs from the bands' by a constant, and on theirs that row is at 8.07 eV.

With the PAW file's arbitrary constant, the hole changes the energy by (-667.315) − (-902.222) = 234.907 eV, and the lowest empty level is at 3.167 eV. So on the scale with that constant, which isn't the photon's energy, the transitions begin at 238.075 eV. This site stands for Sb1, Sb2.

A hole in Sb3's 1s shell, on a 2×2×2 mesh. The settings with the hole are below, and then the last cycles without it and with it.

```
ENCUT = 450
LREAL = Auto
NBANDS = 216
ISMEAR = 0
SIGMA = 0.03
NELECT = 410.0
METAGGA = R2SCAN
ICORELEVEL = 2
CLNT = 3
CLN = 1
CLL = 0
CLZ = 1

       N       E                     dE             d eps       ncg     rms          rms(c)
DAV:   7    -0.902224473116E+03    0.34781E-04   -0.16154E-03  4920   0.134E-01    0.779E-02
DAV:   8    -0.902224440177E+03    0.32939E-04   -0.55090E-04  4544   0.977E-02
   1 F= -.90222444E+03 E0= -.90222444E+03  d E =-.337551E-22
the core state eigenenergies are
  53-  1s -30413.3595  2s  -4648.6639  2p  -4178.9845  3s   -917.6653  3p   -763.3538
       3d   -527.9891  4s   -150.8657  4p   -103.1199

       N       E                     dE             d eps       ncg     rms          rms(c)
DAV:  13    -0.666871447031E+03    0.86035E-04   -0.15443E-03  5168   0.132E-01    0.828E-02
DAV:  14    -0.666871403597E+03    0.43434E-04   -0.36123E-04  3544   0.564E-02
   1 F= -.66687140E+03 E0= -.66687140E+03  d E =-.536903E-33
```

The transitions use 816 bands on a 3×3×3 mesh, and are amplified 4e+07 times. These are VASP's rows round the strongest, with the energy in eV on its own scale and ε₂ along xx, yy and zz, cut of the off-diagonal columns, which aren't used:

```
  30306.507281762861      0.592061439160      0.195944437814      0.154314163643
  30306.532154842007      1.289126992006      0.063904858554      0.344370250817
  30306.557027921150      2.297258361230      0.041218385525      0.630234805974
  30306.581901000296      4.236948714630      0.085582000747      1.182972810504
  30306.606774079442      8.416272450737      0.170783541137      2.343750058375
  30306.631647158589     14.290514747852      0.255168190813      3.933573023315
  30306.656520237731     17.621902939402      0.293992605795      4.792512490550
  30306.681393316878     15.223046533005      0.318940855624      4.095857492832
  30306.706266396024      9.640575273683      0.417868904357      2.576044366729
  30306.731139475167      5.086528942257      0.566932547625      1.377276321063
  30306.756012554313      2.840719013927      0.628662434528      0.822737560694
  30306.780885633460      2.051877202256      0.589474715697      0.651866682801
  30306.805758712602      1.688212201287      0.625795320662      0.567210761823
```

In the strongest row the mean of xx, yy and zz is 7.57, so before any further broadening σ = 30306.7 eV × (7.57/4e+07) × 1067 Å³/(ħc = 1973.3 eV Å) = 0.31 Mb, as 1 Å² is 100 Mb. The table's scale differs from the bands' by a constant, and on theirs that row is at 8.23 eV.

With the PAW file's arbitrary constant, the hole changes the energy by (-666.871) − (-902.224) = 235.353 eV, and the lowest empty level is at 2.809 eV. So on the scale with that constant, which isn't the photon's energy, the transitions begin at 238.163 eV. This site stands for Sb3.

### LiSbO3, a competing phase

Within 0.02 Å its space group is Pnna, and its cell of 20 atoms has these vectors in Å, which fix x, y and z: a₁ = (0.0000, -4.8581, 0.0000); a₂ = (-5.1909, 0.0000, 0.0000); a₃ = (0.0000, 0.0000, -8.5141). Each atom's number in VASP's tables for this cell (a supercell has its own), its site and its fractional coordinates are:

(This output is printed above, under “NMR shieldings of Rb3Li2Tl2Ag2Sb9O27, polymorph F1”.)

(This table is printed above, under “NMR shieldings of Rb3Li2Tl2Ag2Sb9O27, polymorph F1”.)

Its holes are made in a supercell of 80 atoms, in which a hole's images lie at least 10.0 Å away. The electron leaves the cell, whose charge a uniform background cancels.

With this electronic permittivity, from r²SCAN for independent particles, the images' energy is 0.606 eV.

(This output is printed above, under “Core-level photoemission of Rb3Li2Tl2Ag2Sb9O27, polymorph F1”.)

A hole in Li1's 1s shell, on a 2×2×2 mesh. The settings with the hole are below, and then the last cycles without it and with it.

(This output is printed above, under “Core-level photoemission of Rb3Li2Tl2Ag2Sb9O27, polymorph F1”.)

The transitions use 688 bands on a 3×3×3 mesh, and are amplified 70 times. These are VASP's rows round the strongest, with the energy in eV on its own scale and ε₂ along xx, yy and zz, cut of the off-diagonal columns, which aren't used:

```
     63.741508044125      0.219557073181      0.397944804936      1.406601282228
     63.759065377111      0.198822706279      0.346998531003      1.111272602682
     63.776622710098      0.203865380563      0.308649040322      0.931751226471
     63.794180043084      0.254496320383      0.318436002530      1.024952674329
     63.811737376071      0.339738580233      0.382533451810      1.390648966680
     63.829294709057      0.411972137380      0.452735657712      1.862432734714
     63.846852042044      0.420916996696      0.460957061087      2.200940828151
     63.864409375030      0.361863172182      0.383044060140      2.254209117994
     63.881966708017      0.290467018381      0.259094880976      2.063941925994
     63.899524041003      0.294560304466      0.151921555572      1.804308536406
     63.917081373990      0.448003859569      0.098282967467      1.602138509858
     63.934638706976      0.760322465484      0.097447049790      1.433290816564
     63.952196039963      1.139159823020      0.127145304644      1.202202284893
```

In the strongest row the mean of xx, yy and zz is 1.03, so before any further broadening σ = 63.8 eV × (1.03/70) × 859 Å³/(ħc = 1973.3 eV Å) = 40.8 Mb, as 1 Å² is 100 Mb. The table's scale differs from the bands' by a constant, and on theirs that row is at 11.63 eV.

With the PAW file's arbitrary constant, the hole changes the energy by (-885.258) − (-887.068) = 1.810 eV, and the lowest empty level is at 6.882 eV. So on the scale with that constant, which isn't the photon's energy, the transitions begin at 8.692 eV. This site stands for Li1.

A hole in O1's 1s shell, on a 2×2×2 mesh. The settings with the hole are below, and then the last cycles without it and with it.

(This output is printed above, under “Core-level photoemission of Rb3Li2Tl2Ag2Sb9O27, polymorph F1”.)

The transitions use 688 bands on a 3×3×3 mesh, and are amplified 10000 times. These are VASP's rows round the strongest, with the energy in eV on its own scale and ε₂ along xx, yy and zz, cut of the off-diagonal columns, which aren't used:

```
    522.319656623004      0.018557248600      0.002202347252      0.010045989517
    522.340330552638      0.096994293816      0.010758639063      0.052887234537
    522.361004482272      0.372328043169      0.038452839794      0.204440005156
    522.381678411907      1.052764831151      0.101274043571      0.581677791716
    522.402352341541      2.200860955563      0.198229299891      1.221935510253
    522.423026271175      3.428099153880      0.291700891933      1.908064789628
    522.443700200809      4.060910446207      0.329084905479      2.255594073835
    522.464374130443      3.876017103376      0.296804940578      2.123214063984
    522.485048060078      3.424685495423      0.235337514501      1.794144995297
    522.505721989712      3.358408014664      0.192319132696      1.610464551356
    522.526395919346      3.655454765831      0.177378274631      1.585415612805
    522.547069848980      3.733221678050      0.167928813984      1.487861502486
    522.567743778614      3.198292349757      0.143955946435      1.184857439815
```

In the strongest row the mean of xx, yy and zz is 2.22, so before any further broadening σ = 522.4 eV × (2.22/10000) × 859 Å³/(ħc = 1973.3 eV Å) = 5.04 Mb, as 1 Å² is 100 Mb. The table's scale differs from the bands' by a constant, and on theirs that row is at 7.74 eV.

With the PAW file's arbitrary constant, the hole changes the energy by (-1019.315) − (-887.089) = -132.227 eV, and the lowest empty level is at 6.721 eV. So on the scale with that constant, which isn't the photon's energy, the transitions begin at -125.506 eV. This site stands for O1.

A hole in O2's 1s shell, on a 2×2×2 mesh. The settings with the hole are below, and then the last cycles without it and with it.

(This output is printed above, under “Core-level photoemission of Rb3Li2Tl2Ag2Sb9O27, polymorph F1”.)

The transitions use 688 bands on a 3×3×3 mesh, and are amplified 10000 times. These are VASP's rows round the strongest, with the energy in eV on its own scale and ε₂ along xx, yy and zz, cut of the off-diagonal columns, which aren't used:

```
    522.369663465251      0.070895709913      0.723877666400      0.740768857504
    522.390333195323      0.094287832100      1.220553526469      1.248403453199
    522.411002925395      0.123565110074      1.806280358474      1.858194532679
    522.431672655468      0.170339026854      2.374819577352      2.492799195198
    522.452342385540      0.226546160580      2.859794440825      3.080916178825
    522.473012115612      0.250033833096      3.180388100606      3.495349039353
    522.493681845684      0.210306109580      3.210055575679      3.560913403646
    522.514351575757      0.130725134884      2.918547942665      3.231323933097
    522.535021305829      0.060905564432      2.513671340391      2.740185776509
    522.555691035901      0.028070763186      2.221867040321      2.361146144876
    522.576360765974      0.033850033131      1.955644976543      2.034807681663
    522.597030496046      0.074966319097      1.493594565232      1.537056599810
    522.617700226118      0.145617521266      0.888055373806      0.910032766736
```

In the strongest row the mean of xx, yy and zz is 2.33, so before any further broadening σ = 522.5 eV × (2.33/10000) × 859 Å³/(ħc = 1973.3 eV Å) = 5.29 Mb, as 1 Å² is 100 Mb. The table's scale differs from the bands' by a constant, and on theirs that row is at 7.79 eV.

With the PAW file's arbitrary constant, the hole changes the energy by (-1019.087) − (-887.083) = -132.004 eV, and the lowest empty level is at 6.685 eV. So on the scale with that constant, which isn't the photon's energy, the transitions begin at -125.319 eV. This site stands for O2.

A hole in Sb1's 1s shell, on a 2×2×2 mesh. The settings with the hole are below, and then the last cycles without it and with it.

```
ENCUT = 450
LREAL = Auto
NBANDS = 209
ISMEAR = 0
SIGMA = 0.03
NELECT = 394.0
METAGGA = R2SCAN
ICORELEVEL = 2
CLNT = 3
CLN = 1
CLL = 0
CLZ = 1

       N       E                     dE             d eps       ncg     rms          rms(c)
DAV:   7    -0.886970161900E+03   -0.25471E-04   -0.96960E-04  3360   0.935E-02    0.374E-02
DAV:   8    -0.886970128139E+03    0.33762E-04   -0.66832E-05  1560   0.601E-02
   1 F= -.88697013E+03 E0= -.88697013E+03  d E =-.509795E-16
the core state eigenenergies are
  65-  1s -30410.3658  2s  -4645.6666  2p  -4175.9870  3s   -914.6727  3p   -760.3612
       3d   -524.9958  4s   -147.8823  4p   -100.1372

       N       E                     dE             d eps       ncg     rms          rms(c)
DAV:  13    -0.654606678638E+03    0.19889E-03   -0.16991E-03  3824   0.158E-01    0.123E-01
DAV:  14    -0.654606686800E+03   -0.81625E-05   -0.96970E-05  1680   0.272E-02
   1 F= -.65460669E+03 E0= -.65460669E+03  d E =-.330027E-17
```

The transitions use 688 bands on a 3×3×3 mesh, and are amplified 4e+07 times. These are VASP's rows round the strongest, with the energy in eV on its own scale and ε₂ along xx, yy and zz, cut of the off-diagonal columns, which aren't used:

```
  30308.478350802689      0.279707134267      4.831031025344      1.091882086925
  30308.503212336607      0.255847043146      5.254655348864      0.819068188681
  30308.528073870522      0.345292908280      7.830996726326      0.536782204461
  30308.552935404441      0.660917584740     12.933170619305      0.443685615775
  30308.577796938356      1.257018811583     19.369143989019      0.440000977269
  30308.602658472271      1.988312839787     25.489222767292      0.405444845037
  30308.627520006190      2.377519689713     27.141198215057      0.335015439262
  30308.652381540105      2.132902636153     21.378906901414      0.284663584838
  30308.677243074024      1.628155873319     12.492061978505      0.325994808896
  30308.702104607939      1.356671005485      6.635624812058      0.481531832079
  30308.726966141858      1.259933575041      4.394025845625      0.623055621820
  30308.751827675773      1.023004271757      3.102884617365      0.601255654008
  30308.776689209692      0.701069006396      1.710721198284      0.496487627446
```

In the strongest row the mean of xx, yy and zz is 9.95, so before any further broadening σ = 30308.6 eV × (9.95/4e+07) × 859 Å³/(ħc = 1973.3 eV Å) = 0.328 Mb, as 1 Å² is 100 Mb. The table's scale differs from the bands' by a constant, and on theirs that row is at 10.20 eV.

With the PAW file's arbitrary constant, the hole changes the energy by (-654.607) − (-886.970) = 232.363 eV, and the lowest empty level is at 6.024 eV. So on the scale with that constant, which isn't the photon's energy, the transitions begin at 238.387 eV. This site stands for Sb1.

### TlSbO4, a competing phase

Within 0.02 Å its space group is P21/c, and its cell of 24 atoms has these vectors in Å, which fix x, y and z: a₁ = (0.0000, 5.3158, 0.0000); a₂ = (-1.4021, 0.0000, 7.3549); a₃ = (7.6854, 0.0000, 0.0021). Each atom's number in VASP's tables for this cell (a supercell has its own), its site and its fractional coordinates are:

(This output is printed above, under “Field gradients at the nuclei of Rb3Li2Tl2Ag2Sb9O27, polymorph F1”.)

(This table is printed above, under “Field gradients at the nuclei of Rb3Li2Tl2Ag2Sb9O27, polymorph F1”.)

Its holes are made in a supercell of 48 atoms, in which a hole's images lie at least 9.2 Å away. The electron leaves the cell, whose charge a uniform background cancels.

With this electronic permittivity, from r²SCAN for independent particles, the images' energy is 0.462 eV.

(This output is printed above, under “Core-level photoemission of Rb3Li2Tl2Ag2Sb9O27, polymorph F1”.)

A hole in O1's 1s shell, on a 3×3×3 mesh. The settings with the hole are below, and then the last cycles without it and with it.

(This output is printed above, under “Core-level photoemission of Rb3Li2Tl2Ag2Sb9O27, polymorph F1”.)

The transitions use 480 bands on a 4×3×4 mesh, and are amplified 10000 times. These are VASP's rows round the strongest, with the energy in eV on its own scale and ε₂ along xx, yy and zz, cut of the off-diagonal columns, which aren't used:

```
    523.282315959918      1.451915779989      2.125973058050      0.266585289204
    523.302657677476      1.555537650895      2.350148420119      0.260462683940
    523.322999395034      1.587077985871      2.420522034568      0.240545682558
    523.343341112592      1.645168132094      2.532060480044      0.230181807995
    523.363682830150      1.744804318135      2.751952453195      0.236173517058
    523.384024547708      1.823898823393      2.988449955925      0.249542566789
    523.404366265266      1.826644365920      3.102222512713      0.259167452185
    523.424707982825      1.712315606161      2.976640092549      0.257092349636
    523.445049700383      1.472907565650      2.593772449415      0.240578112961
    523.465391417941      1.184049313210      2.097699118120      0.214873420015
    523.485733135499      0.948902367953      1.673419759422      0.187101400599
    523.506074853057      0.780352687527      1.355224063280      0.156909701248
    523.526416570615      0.613101067158      1.049820033283      0.120713607648
```

In the strongest row the mean of xx, yy and zz is 1.73, so before any further broadening σ = 523.4 eV × (1.73/10000) × 601 Å³/(ħc = 1973.3 eV Å) = 2.76 Mb, as 1 Å² is 100 Mb. The table's scale differs from the bands' by a constant, and on theirs that row is at 8.70 eV.

With the PAW file's arbitrary constant, the hole changes the energy by (-1014.360) − (-881.783) = -132.577 eV, and the lowest empty level is at 4.610 eV. So on the scale with that constant, which isn't the photon's energy, the transitions begin at -127.967 eV. This site stands for O1.

A hole in O2's 1s shell, on a 3×3×3 mesh. The settings with the hole are below, and then the last cycles without it and with it.

(This output is printed above, under “Core-level photoemission of Rb3Li2Tl2Ag2Sb9O27, polymorph F1”.)

The transitions use 480 bands on a 4×3×4 mesh, and are amplified 10000 times. These are VASP's rows round the strongest, with the energy in eV on its own scale and ε₂ along xx, yy and zz, cut of the off-diagonal columns, which aren't used:

```
    529.167041472950      0.633878121874      0.369425439781      1.423611133288
    529.187391311143      0.751470577955      0.296949226748      1.603171005060
    529.207741149336      0.895738869758      0.280852507489      1.742606504030
    529.228090987529      1.017726845048      0.314059690378      1.856086923134
    529.248440825721      1.100915488112      0.373476146615      1.988062250141
    529.268790663914      1.163637187053      0.423060177853      2.087416423782
    529.289140502107      1.208673239583      0.441618295332      2.050662490789
    529.309490340300      1.231824175032      0.439345431332      1.874632771659
    529.329840178492      1.272483343348      0.441559149602      1.676886341238
    529.350190016685      1.371689143502      0.461340507294      1.548464485919
    529.370539854878      1.482137307268      0.486425540314      1.455599051446
    529.390889693071      1.494351335154      0.489680630803      1.313569715543
    529.411239531264      1.352517850023      0.455756030653      1.104027256976
```

In the strongest row the mean of xx, yy and zz is 1.23, so before any further broadening σ = 529.3 eV × (1.23/10000) × 601 Å³/(ħc = 1973.3 eV Å) = 1.99 Mb, as 1 Å² is 100 Mb. The table's scale differs from the bands' by a constant, and on theirs that row is at 14.59 eV.

With the PAW file's arbitrary constant, the hole changes the energy by (-1014.306) − (-881.777) = -132.529 eV, and the lowest empty level is at 4.604 eV. So on the scale with that constant, which isn't the photon's energy, the transitions begin at -127.926 eV. This site stands for O2.

A hole in O3's 1s shell, on a 3×3×3 mesh. The settings with the hole are below, and then the last cycles without it and with it.

(This output is printed above, under “Core-level photoemission of Rb3Li2Tl2Ag2Sb9O27, polymorph F1”.)

The transitions use 480 bands on a 4×3×4 mesh, and are amplified 10000 times. These are VASP's rows round the strongest, with the energy in eV on its own scale and ε₂ along xx, yy and zz, cut of the off-diagonal columns, which aren't used:

```
    521.831546334112      0.532145740460      0.693991458530      0.304734448128
    521.851662359036      0.498181812004      0.554612108562      0.208984439163
    521.871778383961      0.521581376765      0.429311594294      0.162957817008
    521.891894408886      0.749739201469      0.462747293434      0.233968025048
    521.912010433811      1.216722226013      0.708234787069      0.436477737291
    521.932126458735      1.714072644457      1.065306965141      0.694921883364
    521.952242483660      1.917652048080      1.337294718866      0.862088010726
    521.972358508585      1.699935052054      1.402155423498      0.842227001215
    521.992474533509      1.262113500865      1.311135364045      0.687799626247
    522.012590558434      0.927308811463      1.181241778038      0.524394038100
    522.032706583359      0.863432468413      1.053027256625      0.418830991487
    522.052822608284      1.015045705383      0.913024180123      0.369404171605
    522.072938633208      1.217708484054      0.783380798927      0.374818782429
```

In the strongest row the mean of xx, yy and zz is 1.37, so before any further broadening σ = 522.0 eV × (1.37/10000) × 601 Å³/(ħc = 1973.3 eV Å) = 2.18 Mb, as 1 Å² is 100 Mb. The table's scale differs from the bands' by a constant, and on theirs that row is at 7.25 eV.

With the PAW file's arbitrary constant, the hole changes the energy by (-1014.924) − (-881.781) = -133.143 eV, and the lowest empty level is at 4.585 eV. So on the scale with that constant, which isn't the photon's energy, the transitions begin at -128.558 eV. This site stands for O3, O4.

A hole in Sb1's 1s shell, on a 3×3×3 mesh. The settings with the hole are below, and then the last cycles without it and with it.

```
ENCUT = 450
LREAL = Auto
NBANDS = 141
ISMEAR = 0
SIGMA = 0.03
NELECT = 266.0
METAGGA = R2SCAN
ICORELEVEL = 2
CLNT = 2
CLN = 1
CLL = 0
CLZ = 1

       N       E                     dE             d eps       ncg     rms          rms(c)
DAV:   8    -0.881684151608E+03    0.14387E-03   -0.17194E-04  3257   0.839E-02    0.318E-02
DAV:   9    -0.881684168318E+03   -0.16710E-04   -0.36322E-04  4375   0.107E-01
   1 F= -.88168417E+03 E0= -.88168417E+03  d E =-.222854E-26
the core state eigenenergies are
  33-  1s -30410.2692  2s  -4645.5590  2p  -4175.8806  3s   -914.5546  3p   -760.2431
       3d   -524.8784  4s   -147.7452  4p    -99.9972

       N       E                     dE             d eps       ncg     rms          rms(c)
DAV:  13    -0.649619351235E+03    0.74874E-05   -0.69053E-04  5925   0.125E-01    0.402E-02
DAV:  14    -0.649619345224E+03    0.60114E-05   -0.53630E-05  2500   0.412E-02
   1 F= -.64961935E+03 E0= -.64961935E+03  d E =-.411600E-22
```

The transitions use 480 bands on a 4×3×4 mesh, and are amplified 4e+07 times. These are VASP's rows round the strongest, with the energy in eV on its own scale and ε₂ along xx, yy and zz, cut of the off-diagonal columns, which aren't used:

```
  30309.597862135164      3.367839869258      2.098273375353     15.559141318386
  30309.622708440489      3.628872784636      3.037465529339     18.592907376493
  30309.647554745818      4.662982870559      3.821088413602     20.535665187210
  30309.672401051146      6.996203454524      3.896074043265     18.813861682014
  30309.697247356471     10.995879384049      3.588925229602     15.024243790513
  30309.722093661800     15.787068412699      3.501691923197     12.427079805897
  30309.746939967128     19.581527292994      3.457752754351     10.961858272923
  30309.771786272453     21.252618217977      3.086798878500      9.017977808024
  30309.796632577782     20.570606166420      2.527959217573      6.406646937120
  30309.821478883110     18.027092168468      2.037387148859      3.915789316069
  30309.846325188435     14.512849265777      1.611059216824      2.220115440811
  30309.871171493764     10.783794237784      1.122142137566      1.357654566015
  30309.896017799092      7.429785742050      0.620541981205      0.894232312026
```

In the strongest row the mean of xx, yy and zz is 11.3, so before any further broadening σ = 30309.7 eV × (11.3/4e+07) × 601 Å³/(ħc = 1973.3 eV Å) = 0.262 Mb, as 1 Å² is 100 Mb. The table's scale differs from the bands' by a constant, and on theirs that row is at 11.32 eV.

With the PAW file's arbitrary constant, the hole changes the energy by (-649.619) − (-881.684) = 232.065 eV, and the lowest empty level is at 4.390 eV. So on the scale with that constant, which isn't the photon's energy, the transitions begin at 236.455 eV. This site stands for Sb1.

### RbSbO3, a competing phase

Within 0.02 Å its space group is R-3, and its cell of 10 atoms has these vectors in Å, which fix x, y and z: a₁ = (-5.4288, 0.0000, 0.0000); a₂ = (2.7144, -4.7015, 0.0000); a₃ = (2.7144, 1.5672, 6.4239). Each atom's number in VASP's tables for this cell (a supercell has its own), its site and its fractional coordinates are:

(This output is printed above, under “Field gradients at the nuclei of Rb3Li2Tl2Ag2Sb9O27, polymorph F1”.)

(This table is printed above, under “NMR shieldings of Rb3Li2Tl2Ag2Sb9O27, polymorph F1”.)

Its holes are made in a supercell of 40 atoms, in which a hole's images lie at least 9.0 Å away. The electron leaves the cell, whose charge a uniform background cancels.

With this electronic permittivity, from r²SCAN for independent particles, the images' energy is 0.725 eV.

(This output is printed above, under “Core-level photoemission of Rb3Li2Tl2Ag2Sb9O27, polymorph F1”.)

A hole in O1's 1s shell, on a 2×2×2 mesh. The settings with the hole are below, and then the last cycles without it and with it.

(This output is printed above, under “Core-level photoemission of Rb3Li2Tl2Ag2Sb9O27, polymorph F1”.)

The transitions use 496 bands on a 3×3×3 mesh, and are amplified 10000 times. These are VASP's rows round the strongest, with the energy in eV on its own scale and ε₂ along xx, yy and zz, cut of the off-diagonal columns, which aren't used:

```
    518.948322772554      0.556019044256      0.149123794818      0.015279497336
    518.969049988716      1.162936254175      0.319362697756      0.044095633738
    518.989777204878      2.031721766821      0.580899176599      0.105191700461
    519.010504421040      3.251898296309      0.978214715307      0.208686154069
    519.031231637203      4.906018259894      1.539249423857      0.339970880474
    519.051958853365      6.553259319117      2.106496135139      0.442156908136
    519.072686069527      7.219544708978      2.350200267363      0.446456173046
    519.093413285689      6.492677117159      2.142488073273      0.349551061048
    519.114140501852      5.166935306327      1.764462348211      0.231323384842
    519.134867718014      4.257030916078      1.554341997213      0.167748666409
    519.155594934176      3.902964490335      1.523118497047      0.159711787508
    519.176322150338      3.580595276837      1.445501908256      0.160335695254
    519.197049366501      2.949757136587      1.193540948081      0.136828541986
```

In the strongest row the mean of xx, yy and zz is 3.34, so before any further broadening σ = 519.1 eV × (3.34/10000) × 656 Å³/(ħc = 1973.3 eV Å) = 5.76 Mb, as 1 Å² is 100 Mb. The table's scale differs from the bands' by a constant, and on theirs that row is at 4.37 eV.

With the PAW file's arbitrary constant, the hole changes the energy by (-659.865) − (-530.752) = -129.113 eV, and the lowest empty level is at 3.222 eV. So on the scale with that constant, which isn't the photon's energy, the transitions begin at -125.891 eV. This site stands for O1.

A hole in Rb1's 1s shell, on a 2×2×2 mesh. The settings with the hole are below, and then the last cycles without it and with it.

```
ENCUT = 450
LREAL = Auto
NBANDS = 129
ISMEAR = 0
SIGMA = 0.03
NELECT = 242.0
METAGGA = R2SCAN
ICORELEVEL = 2
CLNT = 2
CLN = 1
CLL = 0
CLZ = 1

       N       E                     dE             d eps       ncg     rms          rms(c)
DAV:  10    -0.533109186546E+03    0.23694E-03   -0.15432E-03  2415   0.140E-01    0.655E-02
DAV:  11    -0.533109204959E+03   -0.18413E-04   -0.22515E-04  1985   0.550E-02
   1 F= -.53310920E+03 E0= -.53310920E+03  d E =-.239696E-20
the core state eigenenergies are
  25-  1s -15106.1527  2s  -2028.2372  2p  -1801.9239  3s   -302.1375  3p   -228.2731
       3d   -105.6943

       N       E                     dE             d eps       ncg     rms          rms(c)
DAV:  29    -0.264610478992E+03    0.47060E-04   -0.35581E-05  1248   0.221E-02    0.967E-01
DAV:  30    -0.264610455465E+03    0.23528E-04   -0.10922E-05  1248   0.128E-02
   1 F= -.26461046E+03 E0= -.26461046E+03  d E =-.556425E-28
```

The transitions use 496 bands on a 3×3×3 mesh, and are amplified 9e+06 times. These are VASP's rows round the strongest, with the energy in eV on its own scale and ε₂ along xx, yy and zz, cut of the off-diagonal columns, which aren't used:

```
  15040.602905109234      0.009783764511      0.026072785072      0.000239128570
  15040.627602182951      0.066802306490      0.149699943206      0.001546348919
  15040.652299256668      0.293543862198      0.546870244702      0.006611861354
  15040.676996330387      0.849597883658      1.292986702473      0.018977201202
  15040.701693404104      1.693719344128      2.050312044908      0.037270781362
  15040.726390477821      2.508921347073      2.364750007395      0.051837042571
  15040.751087551538      3.022118506307      2.291897338797      0.054199775734
  15040.775784625257      3.101777831771      2.087108258348      0.045458991688
  15040.800481698974      2.654378013716      1.753043029024      0.031408959256
  15040.825178772691      1.822470176590      1.412459597592      0.019466294403
  15040.849875846408      1.006249256060      1.285901383072      0.017754484285
  15040.874572920127      0.491324326202      1.225206421265      0.029464563488
  15040.899269993844      0.253241407241      0.962234275198      0.047924284198
```

In the strongest row the mean of xx, yy and zz is 1.79, so before any further broadening σ = 15040.8 eV × (1.79/9e+06) × 656 Å³/(ħc = 1973.3 eV Å) = 0.0994 Mb, as 1 Å² is 100 Mb. The table's scale differs from the bands' by a constant, and on theirs that row is at 7.47 eV.

With the PAW file's arbitrary constant, the hole changes the energy by (-264.610) − (-533.109) = 268.499 eV, and the lowest empty level is at 3.749 eV. So on the scale with that constant, which isn't the photon's energy, the transitions begin at 272.248 eV. This site stands for Rb1.

A hole in Sb1's 1s shell, on a 2×2×2 mesh. The settings with the hole are below, and then the last cycles without it and with it.

```
ENCUT = 450
LREAL = Auto
NBANDS = 133
ISMEAR = 0
SIGMA = 0.03
NELECT = 250.0
METAGGA = R2SCAN
ICORELEVEL = 2
CLNT = 3
CLN = 1
CLL = 0
CLZ = 1

       N       E                     dE             d eps       ncg     rms          rms(c)
DAV:   6    -0.530634466806E+03    0.22663E-03   -0.15331E-03  2794   0.214E-01    0.372E-02
DAV:   7    -0.530634460487E+03    0.63191E-05   -0.80160E-05  1457   0.539E-02
   1 F= -.53063446E+03 E0= -.53063446E+03  d E =-.169224E-25
the core state eigenenergies are
  33-  1s -30413.6690  2s  -4648.9704  2p  -4179.2917  3s   -917.9630  3p   -763.6515
       3d   -528.2878  4s   -151.1470  4p   -103.3991

       N       E                     dE             d eps       ncg     rms          rms(c)
DAV:  13    -0.295062027858E+03   -0.12702E-04   -0.58092E-04  2699   0.965E-02    0.341E-02
DAV:  14    -0.295062021709E+03    0.61485E-05   -0.69799E-05  1265   0.591E-02
   1 F= -.29506202E+03 E0= -.29506202E+03  d E =-.450551E-18
```

The transitions use 496 bands on a 3×3×3 mesh, and are amplified 4e+07 times. These are VASP's rows round the strongest, with the energy in eV on its own scale and ε₂ along xx, yy and zz, cut of the off-diagonal columns, which aren't used:

```
  30305.302743690936      1.148316385519      1.202476420258     29.577636069042
  30305.327608943742      2.865466721374      3.723284255183     30.929238708127
  30305.352474196548      7.391912882159      9.785089363487     26.069703634766
  30305.377339449355     16.250728286383     18.940523226494     17.862638099310
  30305.402204702161     27.572171819258     27.370533382234     10.149897126002
  30305.427069954967     36.055339930189     32.339723854855      5.324856580599
  30305.451935207773     37.611938491223     33.557423924088      2.976858891012
  30305.476800460579     31.600222245564     29.927101694531      1.747821739132
  30305.501665713386     20.868526312365     21.765482461335      0.935706372634
  30305.526530966192     10.605861199112     12.578844353354      0.403107457367
  30305.551396218998      4.113317746377      5.594928617094      0.130022198685
  30305.576261471804      1.189496773746      1.801352382628      0.030415440748
  30305.601126724610      0.244087137484      0.393204308747      0.005068422922
```

In the strongest row the mean of xx, yy and zz is 24.7, so before any further broadening σ = 30305.5 eV × (24.7/4e+07) × 656 Å³/(ħc = 1973.3 eV Å) = 0.622 Mb, as 1 Å² is 100 Mb. The table's scale differs from the bands' by a constant, and on theirs that row is at 7.03 eV.

With the PAW file's arbitrary constant, the hole changes the energy by (-295.062) − (-530.634) = 235.572 eV, and the lowest empty level is at 2.564 eV. So on the scale with that constant, which isn't the photon's energy, the transitions begin at 238.137 eV. This site stands for Sb1.

### TlSbO3, a competing phase

Within 0.02 Å its space group is R-3, and its cell of 10 atoms has these vectors in Å, which fix x, y and z: a₁ = (2.6648, 4.6156, 0.0000); a₂ = (-2.6648, 4.6156, 0.0000); a₃ = (0.0000, -3.0770, 7.0488). Each atom's number in VASP's tables for this cell (a supercell has its own), its site and its fractional coordinates are:

(This output is printed above, under “NMR shieldings of Rb3Li2Tl2Ag2Sb9O27, polymorph F1”.)

(This table is printed above, under “NMR shieldings of Rb3Li2Tl2Ag2Sb9O27, polymorph F1”.)

Its holes are made in a supercell of 40 atoms, in which a hole's images lie at least 9.4 Å away. The electron leaves the cell, whose charge a uniform background cancels.

With this electronic permittivity, from r²SCAN for independent particles, the images' energy is 0.559 eV.

(This output is printed above, under “Core-level photoemission of Rb3Li2Tl2Ag2Sb9O27, polymorph F1”.)

A hole in O1's 1s shell, on a 2×2×2 mesh. The settings with the hole are below, and then the last cycles without it and with it.

(This output is printed above, under “Core-level photoemission of Rb3Li2Tl2Ag2Sb9O27, polymorph F1”.)

The transitions use 496 bands on a 3×3×3 mesh, and are amplified 10000 times. These are VASP's rows round the strongest, with the energy in eV on its own scale and ε₂ along xx, yy and zz, cut of the off-diagonal columns, which aren't used:

```
    520.454809690685      0.004655124775      1.727470153232      0.019786688920
    520.475223976794      0.010494346516      2.171735652171      0.045507531878
    520.495638262902      0.019974628162      2.761296626847      0.086035381073
    520.516052549011      0.031737991830      3.578928286011      0.132681071828
    520.536466835119      0.041891183929      4.577240796693      0.169610390684
    520.556881121228      0.045892742303      5.345279524669      0.183997287598
    520.577295407336      0.042131631573      5.405570824150      0.173332161603
    520.597709693445      0.033487361823      4.837387646533      0.143480598908
    520.618123979553      0.025117013071      4.339709291512      0.105646648995
    520.638538265662      0.020444024859      4.417639070165      0.073266090314
    520.658952551771      0.018480538270      4.650770008131      0.052480357473
    520.679366837879      0.015735949028      4.218849547173      0.038661999471
    520.699781123988      0.011166799016      3.096171749788      0.027872461498
```

In the strongest row the mean of xx, yy and zz is 1.87, so before any further broadening σ = 520.6 eV × (1.87/10000) × 694 Å³/(ħc = 1973.3 eV Å) = 3.43 Mb, as 1 Å² is 100 Mb. The table's scale differs from the bands' by a constant, and on theirs that row is at 5.87 eV.

With the PAW file's arbitrary constant, the hole changes the energy by (-963.145) − (-832.680) = -130.465 eV, and the lowest empty level is at 5.333 eV. So on the scale with that constant, which isn't the photon's energy, the transitions begin at -125.132 eV. This site stands for O1.

A hole in Sb1's 1s shell, on a 2×2×2 mesh. The settings with the hole are below, and then the last cycles without it and with it.

```
ENCUT = 450
LREAL = Auto
NBANDS = 117
ISMEAR = 0
SIGMA = 0.03
NELECT = 218.0
METAGGA = R2SCAN
ICORELEVEL = 2
CLNT = 2
CLN = 1
CLL = 0
CLZ = 1

       N       E                     dE             d eps       ncg     rms          rms(c)
DAV:   6    -0.832567657628E+03    0.39117E-03   -0.40354E-03  1576   0.379E-01    0.446E-02
DAV:   7    -0.832567667235E+03   -0.96076E-05   -0.23469E-04   976   0.684E-02
   1 F= -.83256767E+03 E0= -.83256767E+03  d E =-.265642E-14
the core state eigenenergies are
  25-  1s -30412.2628  2s  -4647.5693  2p  -4177.8897  3s   -916.5736  3p   -762.2620
       3d   -526.8971  4s   -149.7793  4p   -102.0343

       N       E                     dE             d eps       ncg     rms          rms(c)
DAV:  13    -0.598451007240E+03   -0.37033E-05   -0.41421E-04  1376   0.102E-01    0.276E-02
DAV:  14    -0.598450984864E+03    0.22376E-04   -0.44491E-05   616   0.789E-02
   1 F= -.59845098E+03 E0= -.59845098E+03  d E =-.663309E-40
```

The transitions use 512 bands on a 3×3×3 mesh, and are amplified 4e+07 times. These are VASP's rows round the strongest, with the energy in eV on its own scale and ε₂ along xx, yy and zz, cut of the off-diagonal columns, which aren't used:

```
  30307.525475787945      9.252647480659      9.252647480786      0.243071613097
  30307.550334408152     12.633678500608     12.633678500783      0.527705637184
  30307.575193028355     13.480726090946     13.480726091131      1.083390400819
  30307.600051648562     13.501906957478     13.501906957665      1.955025163179
  30307.624910268769     14.146165581336     14.146165581531      2.788625797643
  30307.649768888976     15.471903014223     15.471903014437      2.898829036125
  30307.674627509183     16.468002082707     16.468002082934      2.202519896172
  30307.699486129386     15.039814177457     15.039814177664      1.301355416559
  30307.724344749593     10.357082866301     10.357082866444      0.627288055049
  30307.749203369800      4.959141363142      4.959141363210      0.277947162359
  30307.774061990007      1.809264880972      1.809264880997      0.304382775512
  30307.798920610214      1.248603698517      1.248603698534      0.795345848887
  30307.823779230417      1.998624976597      1.998624976625      1.614365757615
```

In the strongest row the mean of xx, yy and zz is 11.7, so before any further broadening σ = 30307.7 eV × (11.7/4e+07) × 694 Å³/(ħc = 1973.3 eV Å) = 0.312 Mb, as 1 Å² is 100 Mb. The table's scale differs from the bands' by a constant, and on theirs that row is at 9.25 eV.

With the PAW file's arbitrary constant, the hole changes the energy by (-598.451) − (-832.568) = 234.117 eV, and the lowest empty level is at 4.469 eV. So on the scale with that constant, which isn't the photon's energy, the transitions begin at 238.585 eV. This site stands for Sb1.

### Ag, a competing phase

Within 0.02 Å its space group is Fm-3m, and its cell of 1 atom has these vectors in Å, which fix x, y and z: a₁ = (0.0000, 2.0382, 2.0382); a₂ = (2.0382, 0.0000, 2.0382); a₃ = (2.0382, 2.0382, 0.0000). Each atom's number in VASP's tables for this cell (a supercell has its own), its site and its fractional coordinates are:

```
  1 Ag1   0.50000 0.50000 0.50000
```

| Site | Atoms in the cell | Neighbours (within 1.2 times either atom's nearest, as they are or scaled by covalent radii, with no atom but hydrogen between; a cation among anions lists only those) |
| --- | --- | --- |
| Ag1 | 1 | 12 Ag at 2.88 Å |

Its holes are made in a supercell of 27 atoms, in which a hole's images lie at least 8.6 Å away. It has no gap, so the electron stays in the cell, at the Fermi level.

A hole in Ag1's 1s shell, on a 5×5×5 mesh. The settings with the hole are below, and then the last cycles without it and with it.

```
ENCUT = 450
LREAL = Auto
NBANDS = 165
ISMEAR = 0
SIGMA = 0.1
NELECT = 306.0
METAGGA = R2SCAN
ICORELEVEL = 2
CLNT = 1
CLN = 1
CLL = 0
CLZ = 1

       N       E                     dE             d eps       ncg     rms          rms(c)
DAV:   5    -0.574399924427E+03   -0.13233E-03   -0.10876E-03  7638   0.151E-01    0.162E-02
DAV:   6    -0.574399933184E+03   -0.87566E-05   -0.26106E-05  3689   0.309E-02
   1 F= -.57439993E+03 E0= -.57437677E+03  d E =-.463259E-01
the core state eigenenergies are
   1-  1s -25423.9433  2s  -3757.4801  2p  -3375.1428  3s   -690.2412  3p   -563.4098
       3d   -363.3511

       N       E                     dE             d eps       ncg     rms          rms(c)
DAV:   9    -0.559557111927E+03   -0.27911E-03   -0.14226E-03  8976   0.118E-01    0.530E-02
DAV:  10    -0.559557119641E+03   -0.77137E-05   -0.10592E-04  4603   0.476E-02
   1 F= -.55955712E+03 E0= -.55952592E+03  d E =-.623994E-01
```

The transitions use 416 bands on a 5×5×5 mesh, and are amplified 2e+07 times. These are VASP's rows round the strongest, with the energy in eV on its own scale and ε₂ along xx, yy and zz, cut of the off-diagonal columns, which aren't used:

```
  25348.265278114719      0.423793556875      0.423793556875      0.423793556875
  25348.290826449454      0.426874269452      0.426874269452      0.426874269452
  25348.316374784190      0.408829804384      0.408829804384      0.408829804384
  25348.341923118925      0.446744741966      0.446744741966      0.446744741966
  25348.367471453661      0.641396409529      0.641396409529      0.641396409529
  25348.393019788393      0.897727452619      0.897727452619      0.897727452619
  25348.418568123128      1.030834635194      1.030834635194      1.030834635194
  25348.444116457864      1.027416792640      1.027416792640      1.027416792640
  25348.469664792599      0.972467790406      0.972467790406      0.972467790406
  25348.495213127335      0.874116791347      0.874116791347      0.874116791347
  25348.520761462070      0.755391219823      0.755391219823      0.755391219823
  25348.546309796806      0.675450450304      0.675450450304      0.675450450304
  25348.571858131541      0.604358717038      0.604358717038      0.604358717038
```

In the strongest row the mean of xx, yy and zz is 1.03, so before any further broadening σ = 25348.4 eV × (1.03/2e+07) × 457 Å³/(ħc = 1973.3 eV Å) = 0.0303 Mb, as 1 Å² is 100 Mb. The table's scale differs from the bands' by a constant, and on theirs that row is at 26.70 eV.

With the PAW file's arbitrary constant, the hole changes the energy by (-559.526) − (-574.377) = 14.851 eV, and the lowest empty level is at 8.604 eV, with the Fermi level at 8.604. So on the scale with that constant, which isn't the photon's energy, the transitions begin at 14.851 eV. This site stands for Ag1.

### The spectra

Each is the mean over directions and sites, broadened by a Gaussian of 0.7 eV and a Lorentzian of 0.4 eV. Energies are counted from where the reference's curve first reaches half its greatest height. Two crystals' maxima need not be the same features. So the reference's whole curve is moved, in steps of 0.01 eV up to 4 either way, and scaled, until it fits the other best by least squares, leaving out the last 4 eV. The misfit is the root mean square of what is left, as a share of the curve's own, and the shift is given only where that is under 15%. Transitions are kept up to 20 eV above the lowest empty level, or until bands run out, so an edge with weak low states ends soon after its main peak. A charged cell's images would raise a tightly bound final state by their energy and lower a free one by as much, so they aren't corrected for. The error bar is the largest of the difference between two crystals' image energies, the fit's own uncertainty, taken as half the range of shifts whose misfit is within a tenth of the best, and the spectra's step of 0.05 eV. Tl's edge in Rb3Li2Tl2Ag2Sb9O27 wasn't calculated. In F1-1 these sites' edges stand in for their element's other sites: O6, O8, O9, O15, O18, O19, O22 and O25 (of 27 sites); Sb1 and Sb8 (of 9 sites). Transitions were kept up to at most 20 eV above the lowest empty level, and these curves end within 1 eV of their highest point: Ag's in Ag. So their main peak may be missing from the maxima, and a zero that one of them sets is only at half the height that it had reached.

#### Li

The curves' zero, the half height of LiSbO3's, lies at 12.94 eV on the scale with the file's constant. The cross-sections are in Mb per atom.

| Energy (eV) | Rb3Li2Tl2Ag2Sb9O27 (F1) | LiSbO3 |
| --- | --- | --- |
| -7.55 | 0.0317 | 0 |
| -7.30 | 0.0372 | 0 |
| -7.05 | 0.0442 | 0 |
| -6.80 | 0.0533 | 0 |
| -6.55 | 0.0659 | 0 |
| -6.30 | 0.0833 | 0 |
| -6.05 | 0.11 | 0 |
| -5.80 | 0.152 | 0 |
| -5.55 | 0.224 | 0.0211 |
| -5.30 | 0.378 | 0.0365 |
| -5.05 | 0.74 | 0.0474 |
| -4.80 | 1.48 | 0.0585 |
| -4.55 | 2.47 | 0.0747 |
| -4.30 | 3.08 | 0.0974 |
| -4.05 | 2.94 | 0.133 |
| -3.80 | 2.37 | 0.189 |
| -3.55 | 1.8 | 0.277 |
| -3.30 | 1.39 | 0.418 |
| -3.05 | 1.23 | 0.623 |
| -2.80 | 1.38 | 0.858 |
| -2.55 | 1.75 | 1.05 |
| -2.30 | 2.07 | 1.14 |
| -2.05 | 2.08 | 1.16 |
| -1.80 | 1.85 | 1.2 |
| -1.55 | 1.63 | 1.24 |
| -1.30 | 1.65 | 1.25 |
| -1.05 | 1.96 | 1.27 |
| -0.80 | 2.54 | 1.41 |
| -0.55 | 3.31 | 1.88 |
| -0.30 | 4.2 | 3.16 |
| -0.05 | 4.96 | 5.87 |
| +0.20 | 5.4 | 9.77 |
| +0.45 | 5.63 | 12.7 |
| +0.70 | 5.65 | 12.8 |
| +0.95 | 5.46 | 11.4 |
| +1.20 | 5.37 | 10.8 |
| +1.45 | 5.58 | 11.5 |
| +1.70 | 6.05 | 12.5 |
| +1.95 | 6.53 | 13 |
| +2.20 | 6.82 | 12.5 |
| +2.45 | 7.09 | 11.5 |
| +2.70 | 7.63 | 10.7 |
| +2.95 | 8.51 | 10.6 |
| +3.20 | 9.56 | 10.8 |
| +3.45 | 10.5 | 10.8 |
| +3.70 | 11 | 10.1 |
| +3.95 | 11 | 8.98 |
| +4.20 | 10.6 | 7.87 |
| +4.45 | 9.92 | 6.8 |
| +4.70 | 9.24 | 5.59 |
| +4.95 | 8.77 | 4.51 |
| +5.20 | 8.4 | 3.84 |
| +5.45 | 7.91 | 3.52 |
| +5.70 | 7.2 | 3.33 |
| +5.95 | 6.38 | 3.15 |
| +6.20 | 5.75 | 2.96 |
| +6.45 | 5.48 | 2.77 |
| +6.70 | 5.46 | 2.64 |
| +6.95 | 5.39 | 2.58 |
| +7.20 | 5.15 | 2.59 |
| +7.45 | 4.82 | 2.64 |
| +7.70 | 4.48 | 2.7 |
| +7.95 | 4.15 | 2.72 |
| +8.20 | 3.83 | 2.65 |
| +8.45 | 3.54 | 2.56 |
| +8.70 | 3.3 | 2.54 |
| +8.95 | 3.12 | 2.59 |
| +9.20 | 2.99 | 2.73 |
| +9.45 | 2.87 | 2.94 |
| +9.70 | 2.72 | 3.15 |
| +9.95 | 2.55 | 3.18 |
| +10.20 | 2.42 | 3.02 |
| +10.45 | 2.38 | 2.79 |
| +10.70 | 2.42 | 2.66 |
| +10.95 | 2.49 | 2.68 |
| +11.20 | 2.55 | 2.77 |
| +11.45 | 2.61 | 2.83 |
| +11.70 | 2.7 | 2.79 |
| +11.95 | 2.77 | 2.7 |
| +12.20 | 2.76 | 2.62 |
| +12.45 | 2.67 | 2.56 |
| +12.70 | 2.54 | 2.46 |
| +12.95 | 2.4 | 2.38 |
| +13.20 | 2.27 | 2.41 |
| +13.45 | 2.16 | 2.57 |
| +13.70 | 2.1 | 2.82 |
| +13.95 | 2.07 | 3.13 |
| +14.20 | 2.05 | 3.42 |
| +14.45 |  | 3.59 |

#### O

The curves' zero, the half height of Rb2Sb4O11's, lies at -125.12 eV on the scale with the file's constant. The cross-sections are in Mb per atom.

| Energy (eV) | Rb3Li2Tl2Ag2Sb9O27 (F1) | Rb2Sb4O11 | LiSbO3 | TlSbO4 | RbSbO3 | TlSbO3 |
| --- | --- | --- | --- | --- | --- | --- |
| -6.45 | 0 | 0 | 0 | 0 | 0 | 0 |
| -6.20 | 0 | 0 | 0 | 0.00141 | 0 | 0 |
| -5.95 | 0 | 0 | 0 | 0.00192 | 0 | 0 |
| -5.70 | 0.0014 | 0 | 0 | 0.00244 | 0 | 0 |
| -5.45 | 0.00217 | 0.00146 | 0 | 0.00312 | 0.00235 | 0.0014 |
| -5.20 | 0.00303 | 0.002 | 0.00182 | 0.00389 | 0.00315 | 0.00238 |
| -4.95 | 0.00384 | 0.00269 | 0.00293 | 0.00472 | 0.00385 | 0.00309 |
| -4.70 | 0.00461 | 0.00352 | 0.00366 | 0.00582 | 0.00466 | 0.00373 |
| -4.45 | 0.00536 | 0.00436 | 0.00436 | 0.00712 | 0.00536 | 0.00457 |
| -4.20 | 0.00621 | 0.00523 | 0.00503 | 0.00854 | 0.00619 | 0.00546 |
| -3.95 | 0.00719 | 0.00619 | 0.00573 | 0.01 | 0.0071 | 0.00651 |
| -3.70 | 0.00833 | 0.00725 | 0.00661 | 0.0117 | 0.00816 | 0.00766 |
| -3.45 | 0.00971 | 0.0084 | 0.00761 | 0.0139 | 0.00937 | 0.00893 |
| -3.20 | 0.0114 | 0.00978 | 0.00876 | 0.017 | 0.0108 | 0.0104 |
| -2.95 | 0.0135 | 0.0114 | 0.0101 | 0.0218 | 0.0126 | 0.0121 |
| -2.70 | 0.0163 | 0.0134 | 0.0118 | 0.0287 | 0.0149 | 0.0142 |
| -2.45 | 0.0199 | 0.0161 | 0.0139 | 0.0389 | 0.0181 | 0.0167 |
| -2.20 | 0.0251 | 0.0197 | 0.0166 | 0.055 | 0.0227 | 0.0199 |
| -1.95 | 0.0332 | 0.025 | 0.0201 | 0.0803 | 0.029 | 0.0241 |
| -1.70 | 0.0473 | 0.0337 | 0.0252 | 0.12 | 0.0388 | 0.0302 |
| -1.45 | 0.0749 | 0.0494 | 0.0328 | 0.188 | 0.0552 | 0.0391 |
| -1.20 | 0.129 | 0.08 | 0.0455 | 0.296 | 0.0871 | 0.0533 |
| -0.95 | 0.217 | 0.135 | 0.0686 | 0.433 | 0.153 | 0.0792 |
| -0.70 | 0.33 | 0.217 | 0.117 | 0.558 | 0.277 | 0.134 |
| -0.45 | 0.459 | 0.323 | 0.215 | 0.634 | 0.457 | 0.254 |
| -0.20 | 0.619 | 0.453 | 0.382 | 0.666 | 0.668 | 0.469 |
| +0.05 | 0.806 | 0.601 | 0.597 | 0.684 | 0.904 | 0.751 |
| +0.30 | 0.953 | 0.734 | 0.83 | 0.704 | 1.1 | 1 |
| +0.55 | 0.987 | 0.819 | 1.04 | 0.716 | 1.11 | 1.11 |
| +0.80 | 0.899 | 0.863 | 1.12 | 0.702 | 0.925 | 1.04 |
| +1.05 | 0.748 | 0.877 | 0.982 | 0.664 | 0.719 | 0.901 |
| +1.30 | 0.606 | 0.844 | 0.743 | 0.595 | 0.562 | 0.823 |
| +1.55 | 0.508 | 0.765 | 0.546 | 0.498 | 0.449 | 0.791 |
| +1.80 | 0.453 | 0.666 | 0.428 | 0.408 | 0.369 | 0.755 |
| +2.05 | 0.424 | 0.565 | 0.369 | 0.342 | 0.306 | 0.7 |
| +2.30 | 0.412 | 0.47 | 0.328 | 0.289 | 0.251 | 0.629 |
| +2.55 | 0.41 | 0.391 | 0.283 | 0.243 | 0.218 | 0.554 |
| +2.80 | 0.411 | 0.331 | 0.236 | 0.211 | 0.234 | 0.486 |
| +3.05 | 0.416 | 0.293 | 0.201 | 0.198 | 0.328 | 0.426 |
| +3.30 | 0.427 | 0.292 | 0.184 | 0.207 | 0.495 | 0.374 |
| +3.55 | 0.443 | 0.336 | 0.189 | 0.24 | 0.685 | 0.356 |
| +3.80 | 0.463 | 0.425 | 0.23 | 0.309 | 0.842 | 0.406 |
| +4.05 | 0.494 | 0.55 | 0.328 | 0.423 | 0.934 | 0.524 |
| +4.30 | 0.55 | 0.695 | 0.497 | 0.58 | 0.958 | 0.672 |
| +4.55 | 0.651 | 0.834 | 0.688 | 0.761 | 0.949 | 0.805 |
| +4.80 | 0.799 | 0.928 | 0.82 | 0.937 | 0.946 | 0.903 |
| +5.05 | 0.969 | 0.965 | 0.903 | 1.08 | 0.949 | 0.974 |
| +5.30 | 1.11 | 0.978 | 0.995 | 1.16 | 0.952 | 1.02 |
| +5.55 | 1.18 | 1.01 | 1.08 | 1.19 | 0.951 | 1.06 |
| +5.80 | 1.16 | 1.07 | 1.09 | 1.18 | 0.932 | 1.09 |
| +6.05 | 1.1 | 1.11 | 1.05 | 1.17 | 0.903 | 1.12 |
| +6.30 | 1.03 | 1.12 | 0.993 | 1.16 | 0.889 | 1.12 |
| +6.55 | 0.987 | 1.09 | 0.975 | 1.15 | 0.887 | 1.06 |
| +6.80 | 0.97 | 1.07 | 0.982 | 1.14 | 0.868 | 0.946 |
| +7.05 | 0.953 | 1.06 | 0.99 | 1.1 | 0.837 | 0.821 |
| +7.30 | 0.925 | 1.04 | 0.998 | 1.03 | 0.825 | 0.724 |
| +7.55 | 0.887 | 0.987 | 1.02 | 0.931 | 0.828 | 0.673 |
| +7.80 | 0.842 | 0.889 | 1.05 | 0.835 | 0.813 | 0.653 |
| +8.05 | 0.787 | 0.781 | 1.11 | 0.752 | 0.761 | 0.633 |
| +8.30 | 0.725 | 0.692 | 1.2 | 0.679 | 0.684 | 0.608 |
| +8.55 | 0.669 | 0.632 | 1.31 | 0.613 | 0.612 | 0.595 |
| +8.80 | 0.632 | 0.596 | 1.33 | 0.557 | 0.566 | 0.593 |
| +9.05 | 0.617 | 0.578 | 1.23 | 0.519 | 0.548 | 0.574 |
| +9.30 | 0.613 | 0.566 | 1.07 | 0.508 | 0.545 | 0.526 |
| +9.55 | 0.6 | 0.55 | 0.904 | 0.517 | 0.536 | 0.468 |
| +9.80 | 0.565 | 0.528 | 0.76 | 0.527 | 0.511 | 0.425 |
| +10.05 | 0.512 | 0.498 | 0.641 | 0.529 | 0.466 | 0.401 |
| +10.30 | 0.457 | 0.46 | 0.549 | 0.53 | 0.412 | 0.391 |
| +10.55 | 0.411 | 0.418 | 0.481 | 0.531 | 0.362 | 0.379 |
| +10.80 | 0.375 | 0.375 | 0.427 | 0.528 | 0.325 | 0.353 |
| +11.05 | 0.346 | 0.34 | 0.38 | 0.516 | 0.303 | 0.325 |
| +11.30 | 0.323 | 0.315 | 0.341 | 0.493 | 0.292 | 0.309 |
| +11.55 | 0.307 | 0.295 | 0.312 | 0.455 | 0.288 | 0.303 |
| +11.80 | 0.295 | 0.278 | 0.288 | 0.404 | 0.284 | 0.301 |
| +12.05 | 0.286 | 0.264 | 0.264 | 0.348 | 0.282 | 0.295 |
| +12.30 | 0.279 | 0.254 | 0.239 | 0.296 | 0.285 | 0.286 |
| +12.55 | 0.274 | 0.252 | 0.213 | 0.255 | 0.293 | 0.281 |
| +12.80 | 0.27 | 0.26 | 0.192 | 0.226 | 0.299 | 0.286 |
| +13.05 | 0.268 | 0.271 | 0.176 | 0.203 | 0.302 | 0.298 |
| +13.30 | 0.266 | 0.28 | 0.165 | 0.185 | 0.301 | 0.316 |
| +13.55 | 0.263 | 0.285 | 0.159 | 0.172 | 0.3 | 0.341 |
| +13.80 | 0.259 | 0.287 | 0.16 | 0.166 | 0.297 | 0.367 |
| +14.05 | 0.256 | 0.286 | 0.17 | 0.168 | 0.291 | 0.38 |
| +14.30 | 0.256 | 0.283 | 0.184 | 0.177 | 0.285 | 0.373 |
| +14.55 | 0.256 | 0.28 | 0.197 | 0.188 | 0.283 | 0.351 |
| +14.80 | 0.258 | 0.276 | 0.204 | 0.199 | 0.287 | 0.328 |
| +15.05 | 0.262 | 0.272 | 0.212 | 0.206 | 0.303 | 0.316 |
| +15.30 | 0.27 | 0.269 | 0.227 | 0.213 | 0.328 | 0.31 |
| +15.55 | 0.283 | 0.271 | 0.25 |  | 0.356 | 0.299 |
| +15.80 | 0.303 | 0.282 | 0.275 |  | 0.393 | 0.282 |
| +16.05 | 0.33 | 0.305 | 0.294 |  | 0.441 | 0.279 |
| +16.30 | 0.368 | 0.336 | 0.314 |  | 0.487 | 0.307 |
| +16.55 | 0.418 | 0.378 | 0.344 |  | 0.525 | 0.366 |
| +16.80 | 0.476 | 0.43 | 0.388 |  | 0.567 | 0.435 |
| +17.05 | 0.534 | 0.494 | 0.435 |  | 0.619 | 0.488 |
| +17.30 | 0.579 | 0.563 | 0.48 |  | 0.651 | 0.516 |
| +17.55 |  | 0.63 | 0.521 |  | 0.636 | 0.54 |
| +17.80 |  |  | 0.552 |  | 0.579 | 0.569 |
| +18.05 |  |  | 0.562 |  | 0.51 | 0.583 |
| +18.30 |  |  | 0.547 |  |  | 0.558 |
| +18.55 |  |  |  |  |  | 0.499 |
| +18.80 |  |  |  |  |  | 0.428 |

#### Rb

The curves' zero, the half height of Rb2Sb4O11's, lies at 277.01 eV on the scale with the file's constant. The cross-sections are in Mb per atom.

| Energy (eV) | Rb3Li2Tl2Ag2Sb9O27 (F1) | Rb2Sb4O11 | RbSbO3 |
| --- | --- | --- | --- |
| -8.60 | 0 | 0 | 0 |
| -8.35 | 0 | 0 | 0 |
| -8.10 | 0 | 0 | 0 |
| -7.85 | 0.0000279 | 0 | 0 |
| -7.60 | 0.0000334 | 0 | 0 |
| -7.35 | 0.0000406 | 0 | 0 |
| -7.10 | 0.0000504 | 0 | 0 |
| -6.85 | 0.0000636 | 0 | 0.0000438 |
| -6.60 | 0.0000779 | 0 | 0.0000562 |
| -6.35 | 0.0000963 | 0.0000325 | 0.0000663 |
| -6.10 | 0.000124 | 0.0000399 | 0.0000794 |
| -5.85 | 0.000173 | 0.0000543 | 0.0000949 |
| -5.60 | 0.000261 | 0.000074 | 0.000116 |
| -5.35 | 0.000397 | 0.000103 | 0.000144 |
| -5.10 | 0.000568 | 0.000144 | 0.000188 |
| -4.85 | 0.000752 | 0.000203 | 0.000263 |
| -4.60 | 0.000957 | 0.000289 | 0.000389 |
| -4.35 | 0.00122 | 0.000404 | 0.000569 |
| -4.10 | 0.00155 | 0.000545 | 0.000777 |
| -3.85 | 0.00194 | 0.000695 | 0.000984 |
| -3.60 | 0.00243 | 0.000836 | 0.00119 |
| -3.35 | 0.00312 | 0.000973 | 0.00139 |
| -3.10 | 0.00404 | 0.00116 | 0.00157 |
| -2.85 | 0.00495 | 0.00146 | 0.00175 |
| -2.60 | 0.00536 | 0.00198 | 0.00205 |
| -2.35 | 0.00516 | 0.00286 | 0.00269 |
| -2.10 | 0.00494 | 0.00416 | 0.00384 |
| -1.85 | 0.00518 | 0.00542 | 0.00562 |
| -1.60 | 0.00594 | 0.00584 | 0.00855 |
| -1.35 | 0.00687 | 0.00534 | 0.013 |
| -1.10 | 0.00736 | 0.00477 | 0.0167 |
| -0.85 | 0.00702 | 0.00485 | 0.0164 |
| -0.60 | 0.00628 | 0.00621 | 0.0131 |
| -0.35 | 0.00598 | 0.00932 | 0.0108 |
| -0.10 | 0.00656 | 0.0137 | 0.0105 |
| +0.15 | 0.00795 | 0.0182 | 0.0114 |
| +0.40 | 0.0098 | 0.0216 | 0.0126 |
| +0.65 | 0.0118 | 0.0234 | 0.0139 |
| +0.90 | 0.0137 | 0.0235 | 0.015 |
| +1.15 | 0.0151 | 0.0225 | 0.0158 |
| +1.40 | 0.0158 | 0.0211 | 0.0165 |
| +1.65 | 0.0161 | 0.0195 | 0.0172 |
| +1.90 | 0.0165 | 0.0181 | 0.0181 |
| +2.15 | 0.0172 | 0.017 | 0.0191 |
| +2.40 | 0.0181 | 0.0166 | 0.0202 |
| +2.65 | 0.0194 | 0.0169 | 0.0213 |
| +2.90 | 0.0208 | 0.0181 | 0.0222 |
| +3.15 | 0.0219 | 0.0202 | 0.0229 |
| +3.40 | 0.0229 | 0.0229 | 0.0232 |
| +3.65 | 0.0239 | 0.0257 | 0.0231 |
| +3.90 | 0.0252 | 0.028 | 0.0223 |
| +4.15 | 0.0263 | 0.0296 | 0.0211 |
| +4.40 | 0.0266 | 0.0301 | 0.0198 |
| +4.65 | 0.026 | 0.029 | 0.0187 |
| +4.90 | 0.0249 | 0.026 | 0.0181 |
| +5.15 | 0.0238 | 0.0218 | 0.0178 |
| +5.40 | 0.0232 | 0.018 | 0.0172 |
| +5.65 | 0.0229 | 0.0155 | 0.0165 |
| +5.90 | 0.0226 | 0.0142 | 0.0157 |
| +6.15 | 0.0223 | 0.0136 | 0.0152 |
| +6.40 | 0.022 | 0.0134 | 0.0146 |
| +6.65 | 0.0218 | 0.0136 | 0.0137 |
| +6.90 | 0.0213 | 0.014 | 0.0127 |
| +7.15 | 0.0202 | 0.0142 | 0.0122 |
| +7.40 | 0.0191 | 0.0141 | 0.0124 |
| +7.65 | 0.0183 | 0.0135 | 0.0128 |
| +7.90 | 0.0177 | 0.013 | 0.0131 |
| +8.15 | 0.0172 | 0.0127 | 0.0132 |
| +8.40 | 0.0168 | 0.0127 | 0.0133 |
| +8.65 | 0.0165 | 0.0128 | 0.0135 |
| +8.90 | 0.0162 | 0.0129 | 0.014 |
| +9.15 | 0.0157 | 0.0129 | 0.0143 |
| +9.40 | 0.0152 | 0.0131 | 0.014 |
| +9.65 | 0.0147 | 0.0134 | 0.0132 |
| +9.90 | 0.0144 | 0.014 | 0.0127 |
| +10.15 | 0.0142 | 0.0146 | 0.013 |
| +10.40 | 0.0141 | 0.0151 | 0.0141 |
| +10.65 | 0.0139 | 0.0152 | 0.0157 |
| +10.90 | 0.0136 | 0.0147 | 0.0171 |
| +11.15 | 0.0135 | 0.014 | 0.018 |
| +11.40 | 0.0136 | 0.0133 | 0.0185 |
| +11.65 | 0.0137 | 0.0129 | 0.0187 |
| +11.90 | 0.0137 | 0.0126 | 0.0183 |
| +12.15 | 0.0134 | 0.0123 | 0.0172 |
| +12.40 | 0.013 | 0.0121 | 0.0161 |
| +12.65 | 0.0126 | 0.012 | 0.0152 |
| +12.90 | 0.0123 | 0.012 | 0.0148 |
| +13.15 | 0.012 | 0.0122 | 0.0146 |
| +13.40 |  | 0.0124 | 0.0146 |
| +13.65 |  | 0.0127 | 0.0144 |
| +13.90 |  | 0.0129 | 0.0141 |

#### Ag

The curves' zero, the half height of Ag's, lies at 21.95 eV on the scale with the file's constant. The cross-sections are in Mb per atom.

| Energy (eV) | Rb3Li2Tl2Ag2Sb9O27 (F1) | Ag |
| --- | --- | --- |
| -10.75 | 0.000045 | 0.0000441 |
| -10.50 | 0.0000531 | 0.0000517 |
| -10.25 | 0.0000613 | 0.0000612 |
| -10.00 | 0.0000707 | 0.0000724 |
| -9.75 | 0.0000818 | 0.0000866 |
| -9.50 | 0.0000962 | 0.000103 |
| -9.25 | 0.000115 | 0.000124 |
| -9.00 | 0.000141 | 0.000152 |
| -8.75 | 0.000175 | 0.000191 |
| -8.50 | 0.000228 | 0.00025 |
| -8.25 | 0.000318 | 0.000348 |
| -8.00 | 0.000481 | 0.000543 |
| -7.75 | 0.000734 | 0.000979 |
| -7.50 | 0.00104 | 0.00185 |
| -7.25 | 0.00145 | 0.00309 |
| -7.00 | 0.00219 | 0.00415 |
| -6.75 | 0.00358 | 0.00457 |
| -6.50 | 0.00562 | 0.00464 |
| -6.25 | 0.00777 | 0.00486 |
| -6.00 | 0.00898 | 0.00531 |
| -5.75 | 0.0086 | 0.00571 |
| -5.50 | 0.00717 | 0.0058 |
| -5.25 | 0.00585 | 0.00558 |
| -5.00 | 0.00514 | 0.00524 |
| -4.75 | 0.00472 | 0.00497 |
| -4.50 | 0.0042 | 0.00494 |
| -4.25 | 0.00368 | 0.00502 |
| -4.00 | 0.00355 | 0.00499 |
| -3.75 | 0.004 | 0.00478 |
| -3.50 | 0.00476 | 0.00453 |
| -3.25 | 0.0054 | 0.00446 |
| -3.00 | 0.00573 | 0.00459 |
| -2.75 | 0.00594 | 0.00478 |
| -2.50 | 0.00644 | 0.00492 |
| -2.25 | 0.00753 | 0.00516 |
| -2.00 | 0.00936 | 0.00556 |
| -1.75 | 0.0118 | 0.00589 |
| -1.50 | 0.0145 | 0.00599 |
| -1.25 | 0.0165 | 0.00591 |
| -1.00 | 0.0175 | 0.00578 |
| -0.75 | 0.0172 | 0.00576 |
| -0.50 | 0.0161 | 0.00593 |
| -0.25 | 0.0146 | 0.00627 |
| +0.00 | 0.0133 | 0.00683 |
| +0.25 | 0.0125 | 0.00755 |
| +0.50 | 0.0122 | 0.0082 |
| +0.75 | 0.0124 | 0.00862 |
| +1.00 | 0.0128 | 0.0088 |
| +1.25 | 0.0132 | 0.00891 |
| +1.50 | 0.0134 | 0.00922 |
| +1.75 | 0.0135 | 0.00967 |
| +2.00 | 0.0134 | 0.0101 |
| +2.25 | 0.0134 | 0.0107 |
| +2.50 | 0.0136 | 0.0113 |
| +2.75 | 0.0141 | 0.0118 |
| +3.00 | 0.0143 | 0.012 |
| +3.25 | 0.0142 | 0.0124 |
| +3.50 | 0.0135 | 0.0126 |
| +3.75 | 0.0126 | 0.0127 |
| +4.00 | 0.0117 | 0.0126 |
| +4.25 | 0.0111 | 0.0127 |
| +4.50 | 0.0105 | 0.0129 |
| +4.75 | 0.0101 | 0.0129 |
| +5.00 | 0.01 | 0.0127 |
| +5.25 | 0.0103 | 0.0122 |
| +5.50 | 0.011 | 0.0115 |
| +5.75 | 0.0118 | 0.0108 |
| +6.00 | 0.0125 | 0.0103 |
| +6.25 | 0.0127 | 0.00983 |
| +6.50 | 0.0123 | 0.00963 |
| +6.75 | 0.0115 | 0.00977 |
| +7.00 | 0.0106 | 0.0101 |
| +7.25 | 0.00967 | 0.00997 |
| +7.50 | 0.00893 | 0.00933 |
| +7.75 | 0.00835 | 0.00846 |
| +8.00 | 0.00793 | 0.00775 |
| +8.25 | 0.00774 | 0.00728 |
| +8.50 | 0.00779 | 0.00698 |
| +8.75 | 0.00801 | 0.00696 |
| +9.00 | 0.00835 | 0.00727 |
| +9.25 | 0.00875 | 0.00756 |
| +9.50 | 0.0091 | 0.00758 |
| +9.75 | 0.00935 | 0.00773 |
| +10.00 | 0.00947 | 0.00846 |
| +10.25 | 0.0094 | 0.00972 |
| +10.50 | 0.00918 | 0.0113 |
| +10.75 | 0.00893 | 0.0127 |
| +11.00 | 0.00871 | 0.0135 |
| +11.25 |  | 0.013 |
| +11.50 |  | 0.0118 |
| +11.75 |  | 0.0105 |

#### Sb

The curves' zero, the half height of Rb2Sb4O11's, lies at 242.14 eV on the scale with the file's constant. The cross-sections are in Mb per atom.

| Energy (eV) | Rb3Li2Tl2Ag2Sb9O27 (F1) | Rb2Sb4O11 | LiSbO3 | TlSbO4 | RbSbO3 | TlSbO3 |
| --- | --- | --- | --- | --- | --- | --- |
| -8.70 | 0 | 0 | 0 | 0 | 0 | 0 |
| -8.45 | 0 | 0 | 0 | 0 | 0 | 0 |
| -8.20 | 0 | 0 | 0 | 0 | 0 | 0 |
| -7.95 | 0 | 0 | 0 | 0 | 0 | 0 |
| -7.70 | 0 | 0 | 0 | 0 | 0 | 0 |
| -7.45 | 0 | 0 | 0 | 0 | 0 | 0 |
| -7.20 | 0 | 0 | 0 | 0 | 0 | 0 |
| -6.95 | 0 | 0 | 0 | 0 | 0 | 0 |
| -6.70 | 0 | 0 | 0 | 0 | 0 | 0 |
| -6.45 | 0.0000713 | 0 | 0 | 0 | 0 | 0 |
| -6.20 | 0.000103 | 0 | 0 | 0 | 0 | 0 |
| -5.95 | 0.000129 | 0 | 0 | 0 | 0 | 0 |
| -5.70 | 0.000154 | 0.0000853 | 0 | 0.000097 | 0 | 0 |
| -5.45 | 0.000182 | 0.000127 | 0.000117 | 0.000123 | 0.000179 | 0.000108 |
| -5.20 | 0.000216 | 0.000198 | 0.000173 | 0.000159 | 0.000248 | 0.000141 |
| -4.95 | 0.000259 | 0.000287 | 0.000256 | 0.000214 | 0.000293 | 0.000179 |
| -4.70 | 0.000316 | 0.000369 | 0.000304 | 0.000348 | 0.000346 | 0.000288 |
| -4.45 | 0.000405 | 0.000513 | 0.000355 | 0.000477 | 0.000405 | 0.000364 |
| -4.20 | 0.000528 | 0.000718 | 0.000479 | 0.000657 | 0.000458 | 0.000439 |
| -3.95 | 0.000666 | 0.000931 | 0.000608 | 0.000854 | 0.000519 | 0.000515 |
| -3.70 | 0.000805 | 0.00103 | 0.000729 | 0.00113 | 0.000593 | 0.0006 |
| -3.45 | 0.000986 | 0.00102 | 0.000812 | 0.00153 | 0.000681 | 0.000699 |
| -3.20 | 0.00128 | 0.00107 | 0.000874 | 0.00205 | 0.000793 | 0.000829 |
| -2.95 | 0.00175 | 0.00126 | 0.000977 | 0.00272 | 0.000945 | 0.00102 |
| -2.70 | 0.00243 | 0.0016 | 0.00118 | 0.0036 | 0.00116 | 0.00134 |
| -2.45 | 0.00339 | 0.00208 | 0.00151 | 0.00463 | 0.00146 | 0.00188 |
| -2.20 | 0.00473 | 0.00277 | 0.00207 | 0.00551 | 0.00186 | 0.0027 |
| -1.95 | 0.00666 | 0.00385 | 0.00293 | 0.00609 | 0.00236 | 0.00373 |
| -1.70 | 0.00964 | 0.00549 | 0.00419 | 0.00671 | 0.00298 | 0.00495 |
| -1.45 | 0.0143 | 0.0077 | 0.00575 | 0.0077 | 0.00375 | 0.00659 |
| -1.20 | 0.0208 | 0.0104 | 0.00744 | 0.00886 | 0.00477 | 0.00899 |
| -0.95 | 0.0277 | 0.0135 | 0.00933 | 0.00971 | 0.00648 | 0.0123 |
| -0.70 | 0.0329 | 0.0173 | 0.012 | 0.0104 | 0.01 | 0.0165 |
| -0.45 | 0.0345 | 0.022 | 0.0171 | 0.0115 | 0.0186 | 0.0217 |
| -0.20 | 0.0321 | 0.0289 | 0.0273 | 0.0137 | 0.0382 | 0.0283 |
| +0.05 | 0.0281 | 0.0397 | 0.045 | 0.0168 | 0.072 | 0.036 |
| +0.30 | 0.0262 | 0.0551 | 0.066 | 0.0215 | 0.104 | 0.0441 |
| +0.55 | 0.0276 | 0.0696 | 0.0788 | 0.031 | 0.105 | 0.054 |
| +0.80 | 0.0325 | 0.0737 | 0.076 | 0.0493 | 0.0795 | 0.0677 |
| +1.05 | 0.0411 | 0.0662 | 0.0625 | 0.0717 | 0.0537 | 0.0798 |
| +1.30 | 0.0519 | 0.0561 | 0.0523 | 0.0829 | 0.0383 | 0.0782 |
| +1.55 | 0.0595 | 0.0474 | 0.051 | 0.0761 | 0.0277 | 0.0623 |
| +1.80 | 0.0584 | 0.0379 | 0.0478 | 0.0593 | 0.0205 | 0.0439 |
| +2.05 | 0.0495 | 0.0281 | 0.0368 | 0.0433 | 0.0176 | 0.0311 |
| +2.30 | 0.0386 | 0.021 | 0.0255 | 0.0331 | 0.0176 | 0.0243 |
| +2.55 | 0.0302 | 0.0177 | 0.0191 | 0.028 | 0.0187 | 0.0217 |
| +2.80 | 0.0247 | 0.0171 | 0.0163 | 0.0256 | 0.02 | 0.0211 |
| +3.05 | 0.0214 | 0.0181 | 0.0151 | 0.0243 | 0.0207 | 0.0206 |
| +3.30 | 0.0195 | 0.0197 | 0.0148 | 0.0231 | 0.0205 | 0.0192 |
| +3.55 | 0.0186 | 0.0209 | 0.0151 | 0.0223 | 0.0197 | 0.0176 |
| +3.80 | 0.0184 | 0.0217 | 0.016 | 0.0219 | 0.0182 | 0.0169 |
| +4.05 | 0.0182 | 0.022 | 0.017 | 0.0216 | 0.0164 | 0.0168 |
| +4.30 | 0.0176 | 0.0214 | 0.0178 | 0.0209 | 0.0146 | 0.016 |
| +4.55 | 0.0166 | 0.0197 | 0.0177 | 0.0192 | 0.0133 | 0.0143 |
| +4.80 | 0.0155 | 0.0172 | 0.0165 | 0.0168 | 0.0123 | 0.0127 |
| +5.05 | 0.0146 | 0.0145 | 0.0146 | 0.0145 | 0.0111 | 0.0116 |
| +5.30 | 0.0136 | 0.012 | 0.0127 | 0.0127 | 0.00999 | 0.0103 |
| +5.55 | 0.0126 | 0.0102 | 0.0114 | 0.0113 | 0.00915 | 0.00882 |
| +5.80 | 0.0115 | 0.00889 | 0.0109 | 0.0101 | 0.00861 | 0.00777 |
| +6.05 | 0.0103 | 0.00818 | 0.0107 | 0.00908 | 0.00835 | 0.00758 |
| +6.30 | 0.00922 | 0.00791 | 0.0105 | 0.00823 | 0.00842 | 0.00795 |
| +6.55 | 0.00824 | 0.00789 | 0.0103 | 0.00775 | 0.00869 | 0.00819 |
| +6.80 | 0.00752 | 0.00795 | 0.0101 | 0.00754 | 0.00905 | 0.00794 |
| +7.05 | 0.00713 | 0.00796 | 0.00996 | 0.00734 | 0.00897 | 0.00738 |
| +7.30 | 0.00704 | 0.00791 | 0.00959 | 0.0072 | 0.00838 | 0.00684 |
| +7.55 | 0.00711 | 0.00776 | 0.00887 | 0.00733 | 0.00769 | 0.00661 |
| +7.80 | 0.00721 | 0.00745 | 0.00806 | 0.00739 | 0.00732 | 0.00658 |
| +8.05 | 0.0072 | 0.00689 | 0.00753 | 0.00712 | 0.00734 | 0.00671 |
| +8.30 | 0.00708 | 0.00631 | 0.00731 | 0.00669 | 0.00751 | 0.00703 |
| +8.55 | 0.00694 | 0.00599 | 0.00727 | 0.00644 | 0.00755 | 0.00733 |
| +8.80 | 0.0069 | 0.00603 | 0.00722 | 0.0064 | 0.00732 | 0.00743 |
| +9.05 | 0.00693 | 0.00624 | 0.00695 | 0.00641 | 0.00692 | 0.00745 |
| +9.30 | 0.00691 | 0.00637 | 0.0064 | 0.00634 | 0.00665 | 0.00743 |
| +9.55 | 0.00675 | 0.0063 | 0.00578 | 0.00617 | 0.00667 | 0.00736 |
| +9.80 | 0.00646 | 0.0062 | 0.0053 | 0.00597 | 0.00677 | 0.0073 |
| +10.05 | 0.00607 | 0.00632 | 0.00503 | 0.00588 | 0.00674 | 0.00734 |
| +10.30 | 0.00561 | 0.00669 | 0.00482 | 0.00593 | 0.00661 | 0.00743 |
| +10.55 | 0.00516 | 0.00709 | 0.00453 | 0.00603 | 0.00654 | 0.00744 |
| +10.80 | 0.00482 | 0.00734 | 0.00419 | 0.00604 | 0.00656 | 0.00741 |
| +11.05 | 0.00466 | 0.0073 | 0.004 | 0.00597 | 0.00658 | 0.00745 |
| +11.30 | 0.00471 | 0.00701 | 0.00404 | 0.00605 | 0.00658 | 0.00759 |
| +11.55 | 0.0049 | 0.00666 | 0.00425 | 0.0064 | 0.00655 | 0.00777 |
| +11.80 | 0.00513 | 0.00646 | 0.0045 | 0.00688 | 0.00641 | 0.0078 |
| +12.05 | 0.00533 | 0.00641 | 0.00474 | 0.00727 | 0.00611 | 0.00779 |
| +12.30 | 0.00548 | 0.00633 | 0.00497 | 0.00763 | 0.00577 | 0.00793 |
| +12.55 | 0.00556 | 0.00616 | 0.00527 | 0.00807 | 0.00551 | 0.00793 |
| +12.80 | 0.00563 | 0.00597 | 0.00565 | 0.0084 | 0.00532 | 0.00734 |
| +13.05 | 0.00579 | 0.00593 | 0.0061 | 0.00848 | 0.00522 | 0.00628 |
| +13.30 | 0.00613 | 0.00606 | 0.00652 |  | 0.00528 | 0.00537 |
| +13.55 | 0.00658 | 0.0063 | 0.00691 |  | 0.00548 | 0.00495 |
| +13.80 | 0.00696 | 0.00651 | 0.0073 |  | 0.00562 | 0.00485 |
| +14.05 | 0.00719 | 0.00663 | 0.00759 |  | 0.00567 | 0.00479 |
| +14.30 | 0.00723 | 0.00672 | 0.0076 |  | 0.00579 | 0.00462 |
| +14.55 | 0.00711 | 0.00681 | 0.00739 |  | 0.00606 | 0.00446 |
| +14.80 | 0.0069 | 0.00689 | 0.00718 |  | 0.00628 | 0.00449 |
| +15.05 |  |  | 0.00698 |  |  | 0.00477 |
| +15.30 |  |  |  |  |  | 0.00528 |

| Element | Phase | Fitted shift (eV) | The fit's uncertainty (eV) | Difference of image energies (eV) |
| --- | --- | --- | --- | --- |
| O | Rb3Li2Tl2Ag2Sb9O27 (F1) | -0.22 | 0.17 | 0.15 |
| Sb | LiSbO3 | -0.01 | 0.08 | 0.00 |
| Sb | TlSbO4 | +0.55 | 0.08 | 0.15 |
| Sb | TlSbO3 | +0.22 | 0.08 | 0.05 |

| Element | Phase | Reference | Up to five most prominent maxima, in eV (height in Mb) | Misfit to the reference (%) | Shift that aligns them (eV) |
| --- | --- | --- | --- | --- | --- |
| Li | Rb3Li2Tl2Ag2Sb9O27 (F1) | LiSbO3 | -4.2 (3.11), -2.1 (2.12), +3.8 (11.1), +12.0 (2.77) | 36.7 | shapes differ |
| Li | LiSbO3 | LiSbO3 | +0.6 (13.1), +1.9 (13), +9.8 (3.19) | the reference |  |
| O | Rb3Li2Tl2Ag2Sb9O27 (F1) | Rb2Sb4O11 | +0.5 (0.991), +5.6 (1.18) | 13.8 | -0.22 ± 0.17 |
| O | Rb2Sb4O11 | Rb2Sb4O11 | +1.0 (0.877), +6.2 (1.12) | the reference |  |
| O | LiSbO3 | Rb2Sb4O11 | +0.8 (1.12), +5.7 (1.1), +8.7 (1.33), +18.0 (0.562) | 29.1 | shapes differ |
| O | TlSbO4 | Rb2Sb4O11 | +0.5 (0.716), +5.6 (1.19) | 19.6 | shapes differ |
| O | RbSbO3 | Rb2Sb4O11 | +0.5 (1.13), +4.3 (0.958), +17.3 (0.652) | 15.4 | shapes differ |
| O | TlSbO3 | Rb2Sb4O11 | +0.5 (1.11), +6.2 (1.13), +14.1 (0.38), +18.0 (0.583) | 16.6 | shapes differ |
| Rb | Rb3Li2Tl2Ag2Sb9O27 (F1) | Rb2Sb4O11 | -1.1 (0.00736), +4.3 (0.0266) | 24.9 | shapes differ |
| Rb | Rb2Sb4O11 | Rb2Sb4O11 | -1.6 (0.00584), +0.8 (0.0236), +4.3 (0.0302), +10.5 (0.0152) | the reference |  |
| Rb | RbSbO3 | Rb2Sb4O11 | -1.0 (0.0171), +3.4 (0.0233), +9.1 (0.0143), +11.6 (0.0187) | 23.5 | shapes differ |
| Ag | Rb3Li2Tl2Ag2Sb9O27 (F1) | Ag | -5.9 (0.00903), -0.9 (0.0175), +3.0 (0.0143), +6.2 (0.0127), +10.0 (0.00948) | 29.1 | shapes differ |
| Ag | Ag | Ag | -5.5 (0.00581), +4.7 (0.013), +7.1 (0.0101), +11.0 (0.0135) | the reference |  |
| Sb | Rb3Li2Tl2Ag2Sb9O27 (F1) | Rb2Sb4O11 | -0.5 (0.0345), +1.7 (0.0602) | 33.4 | shapes differ |
| Sb | Rb2Sb4O11 | Rb2Sb4O11 | +0.8 (0.074), +4.0 (0.022) | the reference |  |
| Sb | LiSbO3 | Rb2Sb4O11 | +0.7 (0.0796), +4.4 (0.0179) | 13.8 | -0.01 ± 0.08 |
| Sb | TlSbO4 | Rb2Sb4O11 | +1.3 (0.0829) | 13.8 | +0.55 ± 0.15 |
| Sb | RbSbO3 | Rb2Sb4O11 | +0.5 (0.109), +3.1 (0.0207) | 25.4 | shapes differ |
| Sb | TlSbO3 | Rb2Sb4O11 | +1.2 (0.0812) | 13.7 | +0.22 ± 0.08 |

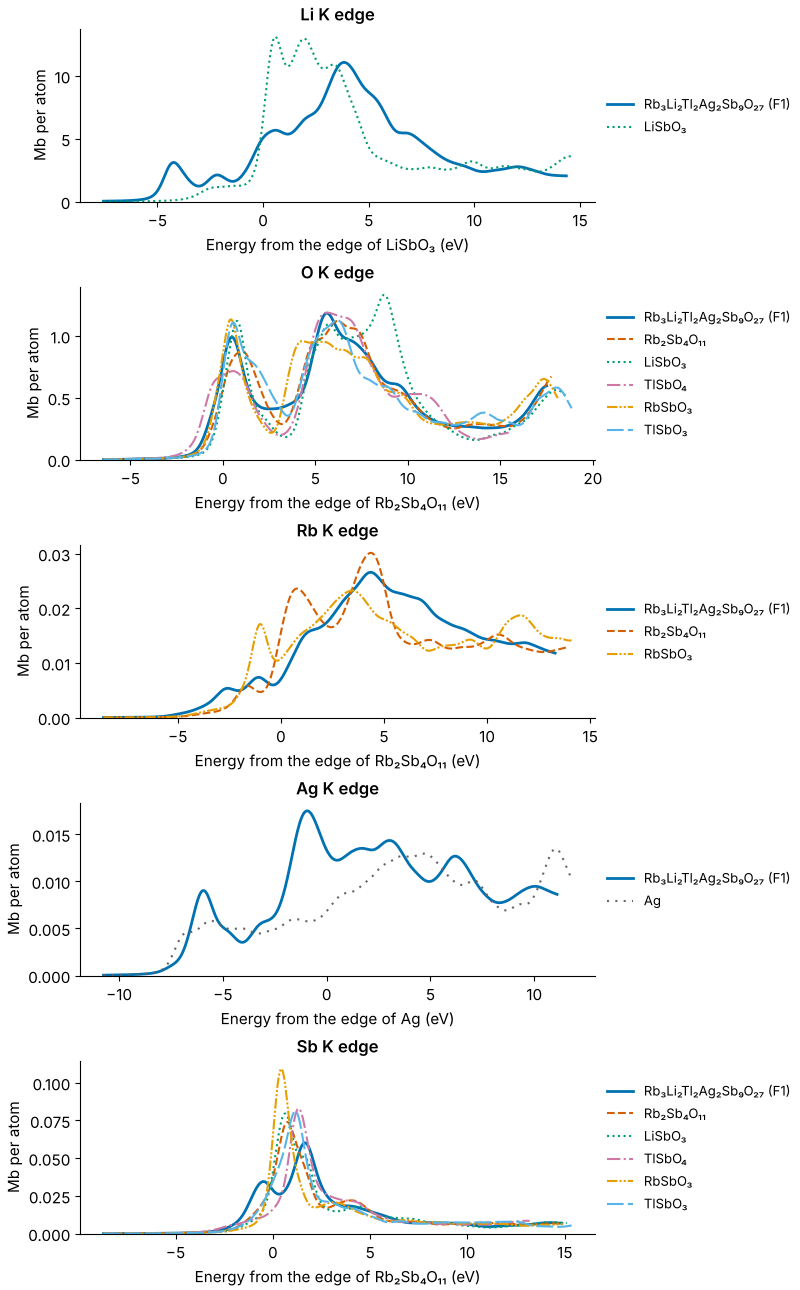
The K edges of a powder of Rb3Li2Tl2Ag2Sb9O27 (F1) and of its competing phases, with a whole core hole, in r²SCAN. Lines are broadened by a Gaussian of 0.7 eV and a Lorentzian of 0.4 eV. The hole's lifetime isn't included, and would blur a heavy element's edge much more.

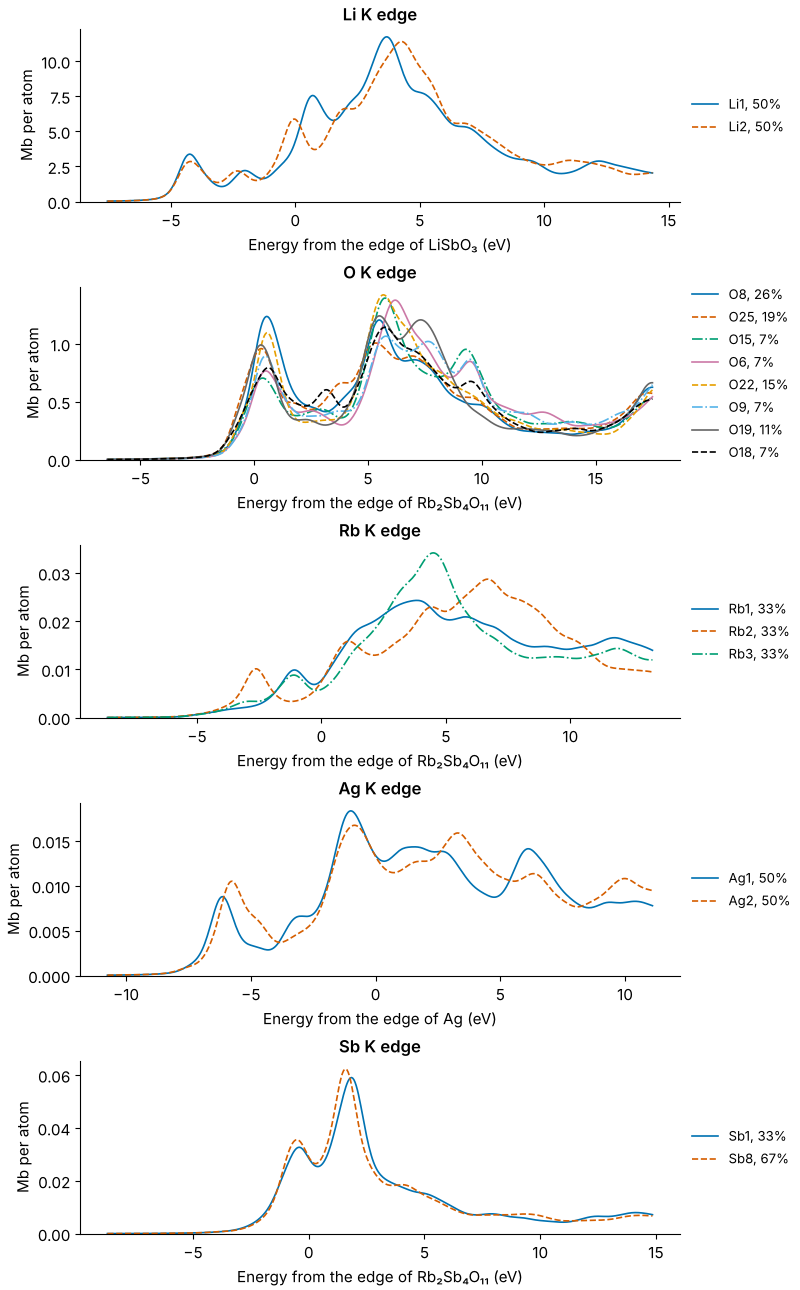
The K edges of single sites of Rb3Li2Tl2Ag2Sb9O27 (F1-1), each with the share of the element's atoms that it stands for.

### Wall times

Each is the whole time from the start to the converged result. Like runs can differ several times over from one machine to another.

```
VASP, r²SCAN, ground state, a hole in Li1's 1s and its K edge, Rb3Li2Tl2Ag2Sb9O27 (F1-1), 90 atoms, 450 eV, 3×2×2 k-points, then 976 bands on 3×3×2: 38.1 min on 16 virtual CPU cores (AMD EPYC)
VASP, r²SCAN, ground state, a hole in Li2's 1s and its K edge, Rb3Li2Tl2Ag2Sb9O27 (F1-1), 90 atoms, 450 eV, 3×2×2 k-points, then 976 bands on 3×3×2: 43.4 min on 16 virtual CPU cores (AMD EPYC)
VASP, r²SCAN, ground state, a hole in O6's 1s and its K edge, Rb3Li2Tl2Ag2Sb9O27 (F1-1), 90 atoms, 450 eV, 3×2×2 k-points, then 976 bands on 3×3×2: 37.9 min on 16 virtual CPU cores (AMD EPYC)
VASP, r²SCAN, ground state, a hole in O8's 1s and its K edge, Rb3Li2Tl2Ag2Sb9O27 (F1-1), 90 atoms, 450 eV, 3×2×2 k-points, then 976 bands on 3×3×2: 43.1 min on 16 virtual CPU cores (Intel(R) Xeon(R) Processor @ 2.80GHz)
VASP, r²SCAN, ground state, a hole in O9's 1s and its K edge, Rb3Li2Tl2Ag2Sb9O27 (F1-1), 90 atoms, 450 eV, 3×2×2 k-points, then 976 bands on 3×3×2: 46.3 min on 16 virtual CPU cores (AMD EPYC)
VASP, r²SCAN, ground state, a hole in O15's 1s and its K edge, Rb3Li2Tl2Ag2Sb9O27 (F1-1), 90 atoms, 450 eV, 3×2×2 k-points, then 976 bands on 3×3×2: 45.5 min on 16 virtual CPU cores (AMD EPYC)
VASP, r²SCAN, ground state, a hole in O18's 1s and its K edge, Rb3Li2Tl2Ag2Sb9O27 (F1-1), 90 atoms, 450 eV, 3×2×2 k-points, then 976 bands on 3×3×2: 20.1 min on 16 virtual CPU cores (AMD EPYC)
VASP, r²SCAN, ground state, a hole in O19's 1s and its K edge, Rb3Li2Tl2Ag2Sb9O27 (F1-1), 90 atoms, 450 eV, 3×2×2 k-points, then 976 bands on 3×3×2: 18.9 min on 16 virtual CPU cores (AMD EPYC)
VASP, r²SCAN, ground state, a hole in O22's 1s and its K edge, Rb3Li2Tl2Ag2Sb9O27 (F1-1), 90 atoms, 450 eV, 3×2×2 k-points, then 976 bands on 3×3×2: 18.2 min on 16 virtual CPU cores (AMD EPYC)
VASP, r²SCAN, ground state, a hole in O25's 1s and its K edge, Rb3Li2Tl2Ag2Sb9O27 (F1-1), 90 atoms, 450 eV, 3×2×2 k-points, then 976 bands on 3×3×2: 50.3 min on 16 virtual CPU cores (AMD EPYC)
VASP, r²SCAN, ground state, a hole in Rb1's 1s and its K edge, Rb3Li2Tl2Ag2Sb9O27 (F1-1), 90 atoms, 450 eV, 3×2×2 k-points, then 976 bands on 3×3×2: 35.0 min on 16 virtual CPU cores (AMD EPYC)
VASP, r²SCAN, ground state, a hole in Rb2's 1s and its K edge, Rb3Li2Tl2Ag2Sb9O27 (F1-1), 90 atoms, 450 eV, 3×2×2 k-points, then 976 bands on 3×3×2: 31.1 min on 16 virtual CPU cores (AMD EPYC)
VASP, r²SCAN, ground state, a hole in Rb3's 1s and its K edge, Rb3Li2Tl2Ag2Sb9O27 (F1-1), 90 atoms, 450 eV, 3×2×2 k-points, then 976 bands on 3×3×2: 70.2 min on 16 virtual CPU cores (AMD EPYC)
VASP, r²SCAN, ground state, a hole in Ag1's 1s and its K edge, Rb3Li2Tl2Ag2Sb9O27 (F1-1), 90 atoms, 450 eV, 3×2×2 k-points, then 992 bands on 3×3×2: 43.4 min on 16 virtual CPU cores (Intel(R) Xeon(R) Processor @ 2.80GHz)
VASP, r²SCAN, ground state, a hole in Ag2's 1s and its K edge, Rb3Li2Tl2Ag2Sb9O27 (F1-1), 90 atoms, 450 eV, 3×2×2 k-points, then 992 bands on 3×3×2: 43.7 min on 16 virtual CPU cores (AMD EPYC)
VASP, r²SCAN, ground state, a hole in Sb1's 1s and its K edge, Rb3Li2Tl2Ag2Sb9O27 (F1-1), 90 atoms, 450 eV, 3×2×2 k-points, then 992 bands on 3×3×2: 23.7 min on 16 virtual CPU cores (AMD EPYC)
VASP, r²SCAN, ground state, a hole in Sb8's 1s and its K edge, Rb3Li2Tl2Ag2Sb9O27 (F1-1), 90 atoms, 450 eV, 3×2×2 k-points, then 992 bands on 3×3×2: 47.4 min on 16 virtual CPU cores (AMD EPYC)
VASP, r²SCAN, ground state, a hole in O1's 1s and its K edge, Rb2Sb4O11, 68 atoms, 450 eV, 2×2×2 k-points, then 800 bands on 3×3×3: 26.1 min on 16 virtual CPU cores (AMD EPYC)
VASP, r²SCAN, ground state, a hole in O5's 1s and its K edge, Rb2Sb4O11, 68 atoms, 450 eV, 2×2×2 k-points, then 800 bands on 3×3×3: 13.8 min on 16 virtual CPU cores (AMD EPYC)
VASP, r²SCAN, ground state, a hole in O6's 1s and its K edge, Rb2Sb4O11, 68 atoms, 450 eV, 2×2×2 k-points, then 800 bands on 3×3×3: 28.2 min on 16 virtual CPU cores (AMD EPYC)
VASP, r²SCAN, ground state, a hole in O8's 1s and its K edge, Rb2Sb4O11, 68 atoms, 450 eV, 2×2×2 k-points, then 800 bands on 3×3×3: 20.9 min on 16 virtual CPU cores (AMD EPYC)
VASP, r²SCAN, ground state, a hole in Rb1's 1s and its K edge, Rb2Sb4O11, 68 atoms, 450 eV, 2×2×2 k-points, then 800 bands on 3×3×3: 27.8 min on 16 virtual CPU cores (AMD EPYC)
VASP, r²SCAN, ground state, a hole in Rb2's 1s and its K edge, Rb2Sb4O11, 68 atoms, 450 eV, 2×2×2 k-points, then 800 bands on 3×3×3: 32.4 min on 16 virtual CPU cores (AMD EPYC)
VASP, r²SCAN, ground state, a hole in Sb2's 1s and its K edge, Rb2Sb4O11, 68 atoms, 450 eV, 2×2×2 k-points, then 816 bands on 3×3×3: 19.3 min on 16 virtual CPU cores (AMD EPYC)
VASP, r²SCAN, ground state, a hole in Sb3's 1s and its K edge, Rb2Sb4O11, 68 atoms, 450 eV, 2×2×2 k-points, then 816 bands on 3×3×3: 18.1 min on 16 virtual CPU cores (AMD EPYC)
VASP, r²SCAN, ground state, a hole in Li1's 1s and its K edge, LiSbO3, 80 atoms, 450 eV, 2×2×2 k-points, then 688 bands on 3×3×3: 6.0 min on 16 virtual CPU cores (AMD EPYC)
VASP, r²SCAN, ground state, a hole in O1's 1s and its K edge, LiSbO3, 80 atoms, 450 eV, 2×2×2 k-points, then 688 bands on 3×3×3: 19.4 min on 16 virtual CPU cores (AMD EPYC)
VASP, r²SCAN, ground state, a hole in O2's 1s and its K edge, LiSbO3, 80 atoms, 450 eV, 2×2×2 k-points, then 688 bands on 3×3×3: 12.9 min on 16 virtual CPU cores (AMD EPYC)
VASP, r²SCAN, ground state, a hole in Sb1's 1s and its K edge, LiSbO3, 80 atoms, 450 eV, 2×2×2 k-points, then 688 bands on 3×3×3: 18.4 min on 16 virtual CPU cores (Intel(R) Xeon(R) Processor)
VASP, r²SCAN, ground state, a hole in O1's 1s and its K edge, TlSbO4, 48 atoms, 450 eV, 3×3×3 k-points, then 480 bands on 4×3×4: 9.2 min on 16 virtual CPU cores (AMD EPYC)
VASP, r²SCAN, ground state, a hole in O2's 1s and its K edge, TlSbO4, 48 atoms, 450 eV, 3×3×3 k-points, then 480 bands on 4×3×4: 7.7 min on 16 virtual CPU cores (AMD EPYC)
VASP, r²SCAN, ground state, a hole in O3's 1s and its K edge, TlSbO4, 48 atoms, 450 eV, 3×3×3 k-points, then 480 bands on 4×3×4: 17.8 min on 16 virtual CPU cores (AMD EPYC)
VASP, r²SCAN, ground state, a hole in Sb1's 1s and its K edge, TlSbO4, 48 atoms, 450 eV, 3×3×3 k-points, then 480 bands on 4×3×4: 14.1 min on 16 virtual CPU cores (AMD EPYC)
VASP, r²SCAN, ground state, a hole in O1's 1s and its K edge, RbSbO3, 40 atoms, 450 eV, 2×2×2 k-points, then 496 bands on 3×3×3: 8.4 min on 16 virtual CPU cores (AMD EPYC)
VASP, r²SCAN, ground state, a hole in Rb1's 1s and its K edge, RbSbO3, 40 atoms, 450 eV, 2×2×2 k-points, then 496 bands on 3×3×3: 9.8 min on 16 virtual CPU cores (AMD EPYC)
VASP, r²SCAN, ground state, a hole in Sb1's 1s and its K edge, RbSbO3, 40 atoms, 450 eV, 2×2×2 k-points, then 496 bands on 3×3×3: 11.4 min on 16 virtual CPU cores (AMD EPYC)
VASP, r²SCAN, ground state, a hole in O1's 1s and its K edge, TlSbO3, 40 atoms, 450 eV, 2×2×2 k-points, then 496 bands on 3×3×3: 5.3 min on 16 virtual CPU cores (AMD EPYC)
VASP, r²SCAN, ground state, a hole in Sb1's 1s and its K edge, TlSbO3, 40 atoms, 450 eV, 2×2×2 k-points, then 512 bands on 3×3×3: 8.4 min on 16 virtual CPU cores (AMD EPYC)
VASP, r²SCAN, ground state, a hole in Ag1's 1s and its K edge, Ag, 27 atoms, 450 eV, 5×5×5 k-points, then 416 bands on 5×5×5: 14.7 min on 16 virtual CPU cores (AMD EPYC)
```

## Surface energies, cleavage and equilibrium shape of Rb₃Li₂Tl₂Ag₂Sb₉O₂₇, polymorph F1

### Set-up

The slabs are cut from F1-1, the ordering of polymorph F1 that stands for the most weight at 300 K, 78%. Miller indices refer to the conventional P1 cell with a = 8.043, b = 8.228 and c = 10.565 Å, α = 72.9°, β = 85.2° and γ = 73.6°.

A face's energy γ is what it costs to make a unit of its area, found from a slab with two faces: γ = (E_slab − N e_crystal)/2A, where the slab has N atoms and A is the area of one side. It sets which faces a crystal shows, where it cleaves, and how much small particles or thin films pay for their surface.

The many faces and cuts are ranked first in PET-MAD, an open machine-learned potential trained on r²SCAN, with the D3 dispersion correction added. The faces tried are the lattice's densest planes and those whose planes of atoms lie furthest apart. Each is cut between every two planes of atoms, through a plane whose atoms can be shared between the two sides, and along the path that breaks the weakest bonds, which needn't be flat. Every slab has the crystal's own composition. The lowest cuts are relaxed with their middle held, first in their own symmetry and then after a random shake of 0.1 Å.

### The ranking in PET-MAD

| Face | Spacing of lattice planes (Å) | Widest empty space between planes of atoms (Å) | Faces of its kind, with their opposites |
| --- | --- | --- | --- |
| (001) | 10.10 | 0.54 | 2 |
| (100) | 7.72 | 0.61 | 2 |
| (010) | 7.57 | 0.58 | 2 |
| (011) | 7.10 | 0.90 | 2 |
| (110) | 6.33 | 0.47 | 2 |
| (101) | 6.13 | 1.56 | 2 |
| (1 0 −1) | 6.13 | 0.33 | 2 |
| (111) | 6.04 | 0.38 | 2 |
| (0 1 −1) | 5.37 | 0.34 | 2 |
| (012) | 4.89 | 0.27 | 2 |
| (120) | 3.83 | 1.52 | 2 |
| (−1 1 3) | 3.02 | 1.05 | 2 |
| (2 1 −3) | 2.38 | 0.72 | 2 |

For the cuts that were relaxed the program returned the following, with energies in J/m². Each relaxation has at most 90 steps, and a shake is kept only if it gains over 0.02 J/m² and 4%. A result is rejected if an atom moves over 3 Å, atoms come too close, the slab swells by 2.4 Å or its surface energy falls below −0.03 J/m², which may also drop a real reconstruction. Broken bonds are counted for one surface cell, whose area is given. A bond's cutoff is put in the widest gap among that pair's distances in the crystal, between 1.15 and 1.4 times the shortest, which gives 3.12 Å for Ag–O, 3.60 Å for Ag–Tl, 2.36 Å for Li–O, 3.66 Å for Rb–O, 2.44 Å for Sb–O, 3.62 Å for Sb–Sb and 3.16 Å for Tl–O.

| Face | Atoms | Area (Å²) | Like sides | Broken bonds | Largest move (Å) | As cut | Relaxed | Shaken |
| --- | --- | --- | --- | --- | --- | --- | --- | --- |
| (101) | 90 | 104.5 | no | 13 Rb–O, 4 Ag–O, 4 Tl–O | 0.72 | 0.732 | 0.545 | 0.545 |
| (101) | 90 | 104.5 | no | 14 Rb–O, 4 Ag–O, 4 Tl–O | 1.12 | 0.838 | 0.633 | 0.633 |
| (101) | 90 | 104.5 | no | 14 Rb–O, 4 Ag–O, 4 Tl–O | 0.83 | 0.815 | 0.645 | 0.645 |
| (101) | 180 | 209.1 | no | 10 Tl–O, 28 Rb–O, 8 Ag–O | 1.13 | 0.937 | 0.757 | 0.757 |
| (100) | 90 | 83.1 | no | 8 Rb–O, 5 Sb–O, 2 Tl–O, 2 Sb–Sb | 0.97 | 1.246 | 0.852 | 0.852 |
| (100) | 90 | 83.1 | no | 9 Rb–O, 5 Sb–O, 2 Sb–Sb, 1 Tl–O | 1.42 | 1.268 | 0.861 | 0.861 |
| (100) | 90 | 83.1 | no | 5 Sb–O, 1 Ag–O, 10 Rb–O, 2 Sb–Sb | 1.18 | 1.290 | 0.876 | 0.876 |
| (100) | 180 | 166.1 | no | 19 Rb–O, 10 Sb–O, 2 Ag–O, 4 Sb–Sb | 1.24 | 1.305 | 0.900 | 0.900 |
| (001) | 90 | 127.0 | no | 10 Sb–O, 4 Sb–Sb, 6 Tl–O, 1 Ag–Tl, 12 Rb–O, 2 Ag–O, 2 Li–O | 2.06 | 1.594 | 0.967 | 0.967 |
| (111) | 90 | 106.1 | no | 8 Rb–O, 6 Sb–O, 3 Tl–O, 1 Ag–Tl, 1 Sb–Sb, 3 Ag–O | 1.70 | 1.556 | 0.997 | 0.997 |
| (100) | 90 | 83.1 | no | 10 Rb–O, 5 Sb–O, 2 Tl–O, 2 Sb–Sb | 0.94 | 1.374 | 1.000 | 1.000 |
| (100) | 90 | 83.1 | no | 9 Rb–O, 5 Sb–O, 3 Tl–O, 2 Sb–Sb, 1 Ag–O | 1.71 | 1.380 | 1.020 | 1.020 |
| (001) | 45 | 63.5 | no | 5 Sb–O, 5 Rb–O, 1 Tl–O, 2 Sb–Sb, 1 Ag–Tl, 1 Ag–O | 1.05 | 1.599 | 1.042 | 1.042 |
| (0 1 −1) | 90 | 119.4 | no | 5 Tl–O, 12 Rb–O, 7 Sb–O, 2 Ag–O, 1 Sb–Sb | 2.09 | 1.508 | 1.059 | 1.059 |
| (111) | 90 | 106.1 | no | 9 Rb–O, 6 Sb–O, 3 Tl–O, 1 Ag–Tl, 1 Sb–Sb, 3 Ag–O | 1.57 | 1.618 | 1.074 | 1.042 |
| (0 1 −1) | 90 | 119.4 | no | 7 Sb–O, 9 Rb–O, 4 Tl–O, 1 Sb–Sb, 3 Ag–O | 2.04 | 1.714 | 1.082 | 1.082 |
| (001) | 90 | 127.0 | no | 3 Ag–O, 9 Rb–O, 10 Sb–O, 2 Tl–O, 4 Sb–Sb, 2 Ag–Tl | 2.43 | 1.599 | 1.085 | 1.085 |
| (001) | 45 | 63.5 | no | 6 Rb–O, 5 Sb–O, 1 Li–O, 2 Sb–Sb, 2 Tl–O | 1.46 | 1.538 | 1.090 | 1.090 |
| (110) | 180 | 202.7 | no | 14 Sb–O, 2 Sb–Sb, 20 Rb–O, 3 Tl–O, 4 Ag–O | 2.11 | 1.848 | 1.103 | rejected |
| (010) | 90 | 84.7 | no | 7 Rb–O, 6 Sb–O, 1 Li–O, 1 Sb–Sb, 3 Tl–O | 2.62 | 1.829 | 1.120 | 1.120 |
| (110) | 90 | 101.3 | no | 7 Sb–O, 1 Sb–Sb, 10 Rb–O, 2 Tl–O, 2 Ag–O | 2.67 | 1.914 | 1.121 | 1.121 |
| (010) | 90 | 84.7 | no | 2 Ag–O, 6 Sb–O, 2 Tl–O, 6 Rb–O, 1 Sb–Sb | 2.59 | 1.812 | 1.124 | 1.124 |
| (010) | 180 | 169.4 | no | 11 Rb–O, 12 Sb–O, 1 Li–O, 6 Ag–O, 2 Sb–Sb, 2 Tl–O | 2.31 | 1.823 | 1.129 | 1.129 |
| (0 1 −1) | 180 | 238.8 | no | 14 Sb–O, 3 Li–O, 14 Rb–O, 2 Sb–Sb, 4 Tl–O, 4 Ag–O | 2.84 | 1.691 | 1.131 | 1.131 |
| (110) | 90 | 101.3 | no | 2 Ag–O, 4 Rb–O, 7 Sb–O, 1 Sb–Sb, 2 Li–O, 3 Tl–O | 2.42 | 1.811 | 1.152 | 1.152 |
| (111) | 180 | 212.1 | no | 14 Rb–O, 12 Sb–O, 2 Li–O, 2 Sb–Sb, 4 Ag–O, 4 Tl–O | 1.72 | 1.531 | 1.159 | 1.159 |
| (010) | 90 | 84.7 | no | 4 Rb–O, 2 Tl–O, 6 Sb–O, 1 Sb–Sb, 1 Li–O, 1 Ag–Tl, 3 Ag–O | 1.41 | 1.701 | 1.159 | 1.159 |
| (111) | 90 | 106.1 | no | 7 Rb–O, 6 Sb–O, 1 Li–O, 1 Sb–Sb, 2 Ag–O, 2 Tl–O | 1.72 | 1.531 | 1.159 | 1.159 |
| (001) | 45 | 63.5 | no | 5 Sb–O, 6 Rb–O, 1 Tl–O, 2 Sb–Sb, 1 Ag–Tl, 1 Ag–O | 1.16 | 1.627 | 1.163 | 1.163 |
| (110) | 180 | 202.7 | no | 14 Sb–O, 2 Sb–Sb, 20 Rb–O, 3 Tl–O, 4 Ag–O | 1.61 | 1.827 | 1.170 (cut to 40 steps, as more were rejected) | rejected |
| (1 0 −1) | 90 | 104.6 | no | 4 Sb–Sb, 10 Sb–O, 5 Rb–O, 1 Ag–O, 2 Tl–O, 1 Li–O | 1.74 | 1.927 | 1.170 | 1.170 |
| (0 1 −1) | 90 | 119.4 | no | 7 Rb–O, 7 Sb–O, 1 Sb–Sb, 1 Li–O, 2 Tl–O, 2 Ag–O | 1.98 | 1.639 | 1.173 | 1.173 |
| (0 1 −1) | 180 | 238.8 | no | 16 Sb–O, 5 Ag–O, 13 Rb–O, 2 Sb–Sb, 2 Li–O, 4 Tl–O | 2.03 | 1.835 | 1.184 | 1.182 |
| (110) | 90 | 101.3 | no | 9 Rb–O, 7 Sb–O, 1 Li–O, 1 Sb–Sb, 3 Tl–O | 2.10 | 1.857 | 1.184 | 1.184 |
| (120) | 135 | 167.3 | no | 4 Ag–O, 4 Tl–O, 2 Li–O, 9 Sb–O, 13 Rb–O | 2.79 | 1.648 | 1.190 | 1.190 |
| (110) | 90 | 101.3 | no | 9 Rb–O, 7 Sb–O, 2 Tl–O, 2 Ag–O, 1 Sb–Sb | 1.94 | 1.853 | 1.195 | 1.195 |
| (010) | 90 | 84.7 | no | 3 Tl–O, 9 Rb–O, 6 Sb–O, 1 Sb–Sb, 2 Ag–O | 2.30 | 1.897 | 1.204 | 1.204 |
| (120) | 135 | 167.3 | no | 10 Rb–O, 9 Sb–O, 4 Tl–O, 4 Ag–O, 2 Li–O | 1.71 | 1.679 | 1.213 | 1.213 |
| (120) | 135 | 167.3 | no | 4 Ag–O, 4 Tl–O, 2 Li–O, 9 Sb–O, 10 Rb–O | 1.77 | 1.665 | 1.227 | 1.224 |
| (0 1 −1) | 90 | 119.4 | no | 7 Sb–O, 7 Rb–O, 2 Tl–O, 3 Ag–O, 1 Li–O, 1 Sb–Sb | 1.97 | 1.681 | 1.228 | 1.228 |
| (1 0 −1) | 90 | 104.6 | no | 7 Rb–O, 10 Sb–O, 2 Tl–O, 4 Sb–Sb, 1 Ag–O | 2.29 | 1.926 | 1.231 | 1.231 |
| (001) | 45 | 63.5 | no | 5 Sb–O, 1 Tl–O, 6 Rb–O, 2 Sb–Sb | 2.34 | 1.749 | 1.252 | 1.252 |
| (012) | 90 | 131.1 | no | 12 Sb–O, 5 Sb–Sb, 9 Rb–O, 1 Ag–O, 1 Ag–Tl | 2.50 | 1.950 | 1.257 | 1.257 |
| (1 0 −1) | 90 | 104.6 | no | 10 Sb–O, 1 Tl–O, 5 Rb–O, 1 Li–O, 1 Ag–O, 4 Sb–Sb, 1 Ag–Tl | 1.60 | 1.919 | 1.284 | 1.284 |
| (1 0 −1) | 180 | 209.1 | no | 20 Sb–O, 8 Sb–Sb, 2 Tl–O, 10 Rb–O, 2 Li–O, 2 Ag–O, 2 Ag–Tl | 1.75 | 1.925 | 1.284 | 1.284 |
| (012) | 180 | 262.3 | no | 12 Rb–O, 2 Tl–O, 24 Sb–O, 4 Ag–O, 10 Sb–Sb, 2 Ag–Tl, 2 Li–O | 1.64 | 1.821 | 1.297 | 1.286 |
| (012) | 90 | 131.1 | no | 6 Rb–O, 1 Tl–O, 12 Sb–O, 2 Ag–O, 5 Sb–Sb, 1 Ag–Tl, 1 Li–O | 1.64 | 1.821 | 1.297 | 1.296 |
| (−1 1 3) | 135 | 212.2 | no | 1 Li–O, 20 Sb–O, 18 Rb–O, 3 Tl–O, 1 Ag–O, 1 Ag–Tl, 9 Sb–Sb | 2.57 | 1.985 | 1.310 (cut to 40 steps, as more were rejected) | rejected |
| (010) | 90 | 84.7 | no | 6 Sb–O, 1 Sb–Sb, 7 Rb–O, 1 Tl–O, 2 Ag–O | 1.75 | 2.161 | 1.317 | 1.317 |
| (011) | 90 | 90.3 | no | 5 Tl–O, 3 Rb–O, 9 Sb–O, 3 Sb–Sb | 2.07 | 2.101 | 1.334 | 1.334 |
| (1 0 −1) | 90 | 104.6 | no | 10 Sb–O, 6 Rb–O, 4 Sb–Sb, 4 Tl–O | 2.39 | 1.995 | 1.385 | 1.385 |
| (011) | 180 | 180.6 | no | 18 Sb–O, 6 Sb–Sb, 12 Tl–O, 4 Rb–O | 2.18 | 2.002 | 1.386 | 1.386 |
| (011) | 180 | 180.6 | no | 18 Sb–O, 6 Sb–Sb, 12 Tl–O, 4 Rb–O | 2.06 | 1.993 | 1.391 | 1.391 |
| (1 0 −1) | 90 | 104.6 | no | 3 Tl–O, 10 Sb–O, 1 Ag–O, 6 Rb–O, 4 Sb–Sb | 1.48 | 2.067 | 1.419 | 1.419 |
| (−1 1 3) | 135 | 212.2 | no | 12 Rb–O, 2 Tl–O, 18 Sb–O, 1 Ag–O, 2 Li–O, 1 Ag–Tl, 9 Sb–Sb | 1.07 | 1.978 | 1.423 | 1.423 |
| (011) | 90 | 90.3 | no | 6 Tl–O, 2 Rb–O, 9 Sb–O, 3 Sb–Sb | 1.15 | 2.297 | 1.507 | 1.507 |
| (−1 1 3) | 135 | 212.2 | no | 18 Sb–O, 2 Li–O, 2 Tl–O, 12 Rb–O, 9 Sb–Sb, 1 Ag–Tl | 1.28 | 1.980 | 1.517 | 1.517 |
| (2 1 −3) | 180 | 269.5 | no | 15 Rb–O, 27 Sb–O, 6 Tl–O, 4 Li–O, 2 Ag–O, 9 Sb–Sb, 1 Ag–Tl | 2.74 | 2.444 | 1.592 | rejected |
| (012) | 90 | 131.1 | no | 12 Sb–O, 5 Sb–Sb, 11 Rb–O, 1 Tl–O, 2 Ag–O, 1 Ag–Tl | 2.64 | 2.263 | 1.669 | 1.669 |
| (2 1 −3) | 180 | 269.5 | no | 27 Sb–O, 9 Sb–Sb, 9 Tl–O, 2 Ag–O, 18 Rb–O | 0.92 | 2.254 | 1.678 (cut to 15 steps, as more were rejected) | rejected |
| (2 1 −3) | 180 | 269.5 | no | 9 Sb–Sb, 27 Sb–O, 11 Tl–O, 2 Ag–O, 19 Rb–O | 2.79 | 2.280 | 1.794 | 1.794 |
| (2 1 −3) | 180 | 269.5 | no | 27 Sb–O, 7 Ag–O, 10 Rb–O, 9 Sb–Sb, 8 Tl–O, 1 Li–O, 1 Ag–Tl | 2.00 | 2.232 | 1.847 (cut to 40 steps, as more were rejected) | rejected |

A face's best cut is its lowest, though a tie within 5% goes to one with like sides, and then to the one with fewest atoms. The whole ranking took 20 minutes on a machine with 16 CPU cores.

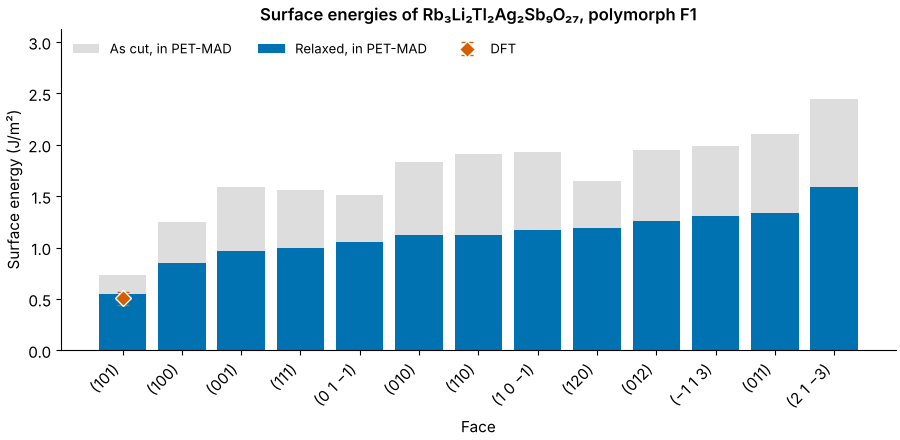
The energy of each face's best cut, before and after relaxing in PET-MAD, and in DFT for the faces that were run there, with their numerical errors where those are larger than the markers.

### The equilibrium shape

By Wulff's construction, the shape of least surface energy for its volume has each face at a distance from the centre in proportion to its γ. A face whose plane lies outside the others' doesn't appear. Where a slab's sides differ, both get their mean energy.

| Face | γ (J/m²) | Share of the area |
| --- | --- | --- |
| (101) | 0.545 | 35% |
| (100) | 0.852 | 13% |
| (001) | 0.967 | 12% |
| (111) | 0.997 | 8% |
| (0 1 −1) | 1.059 | 5% |
| (010) | 1.120 | 9% |
| (110) | 1.121 | 7% |
| (1 0 −1) | 1.170 | 3% |
| (120) | 1.190 | 2% |
| (012) | 1.257 | 4% |
| (−1 1 3) | 1.310 | 1% |
| (011) | 1.334 | 3% |
| (2 1 −3) | 1.592 | none |

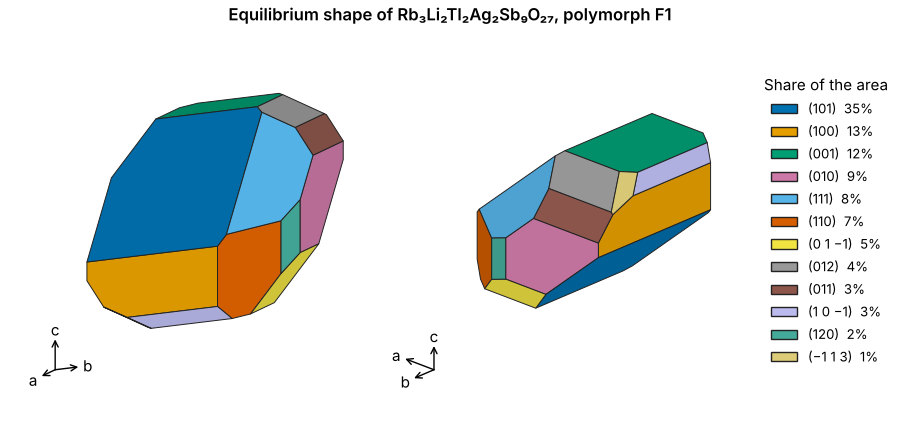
The equilibrium shape by Wulff's construction from PET-MAD's surface energies, seen from two directions. Faces that symmetry makes equal share a colour with their opposites, and the arrows are the cell's edges.

The mean over the area is Σ share × γ = 0.872 J/m², and the faces' spread about it is 30% of that. With the distances in units of γ, the shape has an area of 15.21 and a volume of 4.42, so its shape factor A/V^(2/3) is 5.65, against (36π)^(1/3) = 4.84 for a sphere. The crystal has 14.25 Å³ an atom, so a particle whose volume is that of a cube of side L has a surface energy per atom of 54.41 meV/Å² × 5.65 × 14.25 Å³/L, which is 88 meV for 5 nm, 22 meV for 20 nm and 4 meV for 100 nm.

### Slabs in DFT

The face (101) is calculated in r²SCAN+rVV10, in VASP with a 600 eV cutoff. Each run starts from PET-MAD's slab. After each DFT point, the next geometry is the least of PET-MAD's energy with its slope corrected to DFT's forces, within 0.2 Å.

#### The (101) face

The slab has 90 atoms in 2 repeats of the crystal, and as cut is 12.1 Å thick between its outermost atoms, with 15.9 Å of vacuum. Its surface cell is 8.228 by 12.734 Å at 86.2°, with an area of 104.55 Å², and its k-mesh is 2×2×1. The cut breaks 13 Rb–O bonds, 4 Ag–O bonds and 4 Tl–O bonds in each surface cell. For speed the projectors are applied in real space, here and in the crystal's run. Its two sides differ, so a dipole correction is applied, and the energy is the mean of the two. The 27 atoms nearest the middle are held.

The crystal itself is calculated first, in a cell with the same surface vectors and a 2×2×3 mesh, so that errors of the mesh cancel. VASP printed:

```
  FREE ENERGIE OF THE ION-ELECTRON SYSTEM (eV)
  ---------------------------------------------------
  free  energy   TOTEN  =      -650.15714985 eV

  energy  without entropy=     -650.15714985  energy(sigma->0) =     -650.15714985

 POSITION                                       TOTAL-FORCE (eV/Angst)
 -----------------------------------------------------------------------------------
      3.26333      1.27439      2.43013         0.010241     -0.020069     -0.002862
      5.68619     -3.09024      5.34415         0.001771      0.021719      0.008750
      3.64097      7.59784      2.46929         0.001888      0.001800     -0.003668
      3.74844      7.63190      5.13867         0.000418     -0.000963      0.003986
      5.00188      5.50864      3.49173         0.001596      0.001198     -0.001872
      2.37948      4.81733      2.63678         0.000614      0.000082     -0.002942
      2.89119      4.73056      5.25652        -0.001401      0.000497      0.004316
      3.84989      2.66807      3.49192         0.000571      0.001613     -0.002507
      1.35326      1.99626      2.74768        -0.001537     -0.001111     -0.001718
     10.03185      1.85523      5.34156        -0.003128     -0.000898      0.000123
      2.69929     -0.15691      3.47609        -0.001966     -0.002652     -0.003323
      8.32536     -0.69180      2.71322        -0.000984      0.002617     -0.001878
      8.88367     -1.00288      5.28625        -0.001946     -0.001429      0.001488
      2.48846      9.79772      3.52135         0.004403      0.000026      0.004672
      8.33608      9.04857      2.57498        -0.002351      0.001700     -0.002070
      7.54701     -3.69799      5.24798        -0.002118     -0.003444      0.001744
      9.66015      6.91214      4.12409        -0.002087     -0.000423      0.001805
      7.48057      6.07441      2.60024        -0.005420     -0.000928     -0.001844
      7.17083      6.25955      5.23486        -0.001286     -0.000155      0.003596
      8.52921      4.05434      4.51602        -0.002747      0.001006      0.004238
      6.46288      3.22125      2.77741         0.001925     -0.003187     -0.001380
      5.89163      3.50557      5.35240         0.003714      0.000206      0.000442
      7.39186      1.26893      4.66826         0.000287      0.000518      0.000130
      5.22494      0.52200      2.71444         0.002792     -0.001608     -0.004033
      4.75688      0.62227      5.32233         0.001129     -0.000754      0.000257
      6.27141     -1.57160      4.40508         0.001270      0.002822     -0.002771
      5.00232     10.42702      2.57859        -0.000368     -0.000312     -0.001750
      3.85886     -2.31438      5.21477        -0.000387     -0.001265      0.001824
      6.08725      8.37177      3.99682         0.000914      0.000637      0.002638
      7.64337      1.64297      0.81796        -0.000925     -0.001173      0.001819
      4.56169      4.33137      0.94655         0.000405      0.002052     -0.002104
      7.15571     11.08850      0.80307        -0.001432     -0.000310      0.000849
      1.90591      8.43278      1.00557         0.007434      0.007621      0.001424
      0.93028      5.68992      0.96747        -0.005029     -0.006939     -0.001860
      3.21368      6.17960      3.86295         0.004361      0.001882      0.000873
      2.07030      3.38805      4.01505        -0.005985     -0.005352     -0.001535
      9.14088      0.54856      4.08375        -0.005453     -0.002671     -0.000781
      8.08088     -2.26012      3.93695        -0.001813      0.005256     -0.002822
      7.87607      7.57083      3.88004        -0.005066      0.002177      0.002032
      6.75261      4.77042      3.98490         0.001241     -0.000627      0.005271
      5.62588      1.97016      4.08617         0.004283     -0.002051      0.001242
      4.47705     -0.85825      3.97788        -0.001683     -0.003597     -0.003145
      4.24501      9.00670      3.78320         0.002069      0.003258     -0.003332
      5.86402      7.70776      0.77942         0.000825      0.000393      0.002096
      2.98363     11.13050      1.00505         0.000960      0.002837     -0.005417
 -----------------------------------------------------------------------------------
    total drift:                               -0.009524     -0.015936      0.029912
```

Its 45 atoms have −650.1571 eV, or −14.44794 eV each, and its largest force is 0.023 eV/Å. Those leftover forces are taken off the slab's, and the work that they do is added back to its energy, so that only the face moves the atoms.

The slab's point 1:

```
       N       E                     dE             d eps       ncg     rms          rms(c)
DAV:   1    -0.129369790962E+04   -0.12937E+04   -0.21990E-02  7408   0.173E+00    0.302E-01
DAV:   2    -0.129369764642E+04    0.26321E-03   -0.16348E-02  7400   0.671E-01    0.282E-01
DAV:   3    -0.129369570966E+04    0.19368E-02   -0.12975E-03  6008   0.297E-01    0.211E-01
DAV:   4    -0.129369483266E+04    0.87699E-03   -0.23615E-03  6864   0.226E-01    0.138E-01
DAV:   5    -0.129369468380E+04    0.14886E-03   -0.78645E-04  5888   0.212E-01    0.121E-01
DAV:   6    -0.129369314390E+04    0.15399E-02   -0.18858E-03  6240   0.564E-01    0.832E-02
DAV:   7    -0.129369361171E+04   -0.46781E-03   -0.15349E-03  6448   0.288E-01    0.523E-02
DAV:   8    -0.129369360442E+04    0.72915E-05   -0.36866E-04  5192   0.122E-01    0.593E-02
DAV:   9    -0.129369356062E+04    0.43796E-04   -0.13798E-04  4264   0.782E-02    0.508E-02
DAV:  10    -0.129369361004E+04   -0.49421E-04   -0.86168E-05  3872   0.991E-02    0.268E-02
DAV:  11    -0.129369354189E+04    0.68156E-04   -0.34933E-04  4864   0.122E-01    0.305E-02
DAV:  12    -0.129369358338E+04   -0.41492E-04   -0.11510E-04  3776   0.695E-02    0.320E-02
DAV:  13    -0.129369360333E+04   -0.19953E-04   -0.21120E-05  3072   0.526E-02
   1 F= -.12936936E+04 E0= -.12936936E+04  d E =-.479648E-54

  FREE ENERGIE OF THE ION-ELECTRON SYSTEM (eV)
  ---------------------------------------------------
  free  energy   TOTEN  =     -1293.69360333 eV

  energy  without entropy=    -1293.69360333  energy(sigma->0) =    -1293.69360333

 dipolmoment           0.000000      0.000000      0.493427 electrons x Angstroem

 POSITION                                       TOTAL-FORCE (eV/Angst)
 -----------------------------------------------------------------------------------
      3.30766      1.28182      9.37377         0.005825      0.023520      0.040023
      6.53386      9.61588     12.34760        -0.086190      0.183578      0.467666
      6.37699      9.29533     15.56541        -0.019609     -0.010442      0.067492
      0.58180      4.94659     18.54040         0.057302     -0.018399      0.012112
      3.76850      7.54181      9.46348        -0.004241      0.099230      0.023826
      8.24017      9.07310      9.59877         0.031084      0.042167     -0.063301
      4.96759     10.42511      9.57987        -0.014160      0.013617     -0.105902
      7.26469      6.15245      9.57587         0.073967      0.042215     -0.029670
      2.60846      4.75650      9.58511        -0.020338      0.036227     -0.018311
      0.97021     11.98833      9.70716         0.009975     -0.031667     -0.083602
      5.22773      0.51730      9.72564        -0.010690     -0.043818     -0.106473
      1.37595      2.01192      9.73928        -0.033006     -0.057049     -0.112720
      6.46888      3.25712      9.77223        -0.000776     -0.030065     -0.053460
      3.53703     12.53062     10.41988        -0.005227     -0.029446     -0.075739
      5.01069      5.48308     10.62864        -0.017698      0.035198     -0.056167
      3.88396      2.64652     10.50355        -0.035769     -0.027530     -0.071520
      2.45928      9.75728     10.47713        -0.013899      0.030450     -0.098531
      6.05979      8.36797     11.08901        -0.003027      0.035234     -0.075969
      1.40895      6.88113     10.87885        -0.020157      0.060456     -0.058449
      7.10914     11.14220     11.45069         0.022884      0.002250     -0.102884
      0.37986      4.15756     11.39963         0.000427      0.006896     -0.096947
      7.41460      1.29239     11.67599         0.036621     -0.047816     -0.117440
      3.74844      7.63190     12.14213        -0.548489      0.193946     -0.183059
      4.70653     10.39175     12.21822        -0.174894      0.114321     -0.317320
      7.17083      6.25955     12.23831         0.445541      0.045162     -0.098220
      8.39468      9.00813     12.25144         0.173676     -0.264716     -0.224827
      2.89119      4.73056     12.25997        -0.244540      0.009565     -0.230528
      1.50336     11.70324     12.28970         0.056113      0.075075     -0.498517
      4.75688      0.62227     12.32579         0.027835     -0.038863     -0.336632
      1.80387      1.85523     12.34502         0.005382     -0.117924     -0.296086
      5.89163      3.50557     12.35586         0.195032     -0.388212     -0.068103
      5.90696      2.91266     15.60457         0.006948      0.048456     -0.302351
      2.37409      4.36339     15.71026         0.146684     -0.110351     -0.205985
      7.26831      5.74184     15.71387        -0.135136      0.081640     -0.287241
      1.51858      1.38923     15.73552         0.109245      0.016691     -0.157813
      4.64546      0.13215     15.77206        -0.182562      0.031654     -0.156318
      3.21104      7.32915     15.84850         0.056461     -0.012230     -0.301153
      8.33860      8.54294     15.84972         0.042384      0.019982     -0.604178
      4.46692     10.01721     15.88296        -0.045059      0.091690     -0.295618
      1.34856     11.24220     15.91269         0.025674     -0.012072     -0.102593
      5.80864      7.83813     16.57194        -0.008437      0.014167     -0.061307
      7.28053      0.83964     16.57743         0.001351     -0.057140     -0.048997
      6.95382     10.70060     16.59059         0.032854     -0.015960     -0.003835
      4.75352      5.11192     16.67560        -0.016290      0.035183     -0.104781
      8.37216      3.71031     17.10046        -0.010947      0.017199     -0.092554
      3.69747      2.20810     17.30545         0.011885     -0.031682     -0.096741
      1.14636      6.40292     17.48667        -0.018020      0.060708     -0.047315
      3.41289     12.08191     17.75290         0.005387     -0.097980     -0.015126
      2.28366      9.30005     17.75944        -0.011239      0.005639      0.027076
      6.02857      2.96192     18.28183        -0.020129     -0.008839     -0.138812
      6.97422      5.70667     18.34497         0.037939      0.034410     -0.092327
      1.18113      1.59239     18.36909        -0.005084     -0.080766     -0.102003
      2.46222      4.32122     18.40075        -0.013212      0.007523     -0.113564
      5.17378      0.05057     18.36245        -0.025337     -0.065849     -0.041724
      3.74926      7.02452     18.42612        -0.026169      0.062526     -0.091371
      7.87548      8.63337     18.43382         0.084106      0.118044     -0.055121
      4.88663      9.86969     18.46686        -0.051938      0.125158     -0.008171
      0.79887     11.51089     18.47265         0.048390     -0.048487      0.062431
      4.96766      4.83708      8.05114         0.010550      0.037852     -0.058923
      1.19372      6.40332     13.93835        -0.017141      0.023082      0.319814
      2.52904      9.66391     13.95324        -0.004690      0.072023      0.386721
      7.67535     12.35232     14.08183        -0.033184      0.002138      0.359658
      3.34664      1.24030     19.90832         0.020152      0.054161      0.054552
      4.92157      5.20490     19.92514        -0.095972     -0.175373      0.165990
      0.83375      5.47348      8.65079        -0.006622     -0.062911     -0.022668
      1.82378      8.21736      8.60819         0.013140     -0.003023     -0.052777
      3.19627      1.00474     14.10275         0.047374     -0.065507      0.390107
      4.17190      3.74760     14.14085         0.018699     -0.043210      0.429233
      4.26378      9.01798     10.78891         0.094612     -0.122546      0.174755
      3.25203      6.17108     10.90825         0.101155     -0.087549      0.189115
      7.81357      7.59414     10.89695        -0.084062     -0.111088      0.178229
      8.88360     10.47376     10.94696        -0.041873      0.031798      0.192346
      5.33602     11.85514     10.96640         0.000660      0.098304      0.199604
      6.75823      4.74365     11.03886        -0.050167     -0.071239      0.176777
      2.12488      3.34557     11.01953         0.000108     -0.025812      0.183197
      0.90726      0.55897     11.05640         0.034307      0.119590      0.187048
      5.65702      1.94888     11.06385        -0.040058      0.123868      0.161522
      6.52377      4.31810     16.91528         0.040638     -0.101996      0.246765
      5.49993      1.48357     17.02095        -0.023740      0.150743      0.199477
      1.91516      2.88076     17.03027         0.014435     -0.016777      0.249641
      2.95215      5.76978     17.07845        -0.022546     -0.082364      0.205340
      7.60577      7.18237     17.13135        -0.000962     -0.141271      0.147522
      0.77408      0.07619     17.14605         0.001953      0.210458      0.131044
      5.18609     11.40051     17.17268         0.003968      0.144339      0.102710
      4.04559      8.56702     17.21858         0.018310     -0.120788      0.116040
      8.70258      9.98879     17.23048        -0.007212      0.000678      0.048184
      2.89207     11.11082      8.26966         0.015870      0.064627      0.114489
      8.13001      3.02258     13.91470         0.022636     -0.033823      0.621221
      5.24962      6.44532     14.14033         0.042517     -0.041284      0.781041
      2.75043     10.52067     19.83995        -0.001558      0.000429     -0.171022
 -----------------------------------------------------------------------------------
    total drift:                               -0.035282     -0.044290      0.025313
```

The slab's point 2, which is its lowest:

```
       N       E                     dE             d eps       ncg     rms          rms(c)
DAV:   1    -0.129372968958E+04   -0.12937E+04   -0.33836E-04  4440   0.132E-01    0.511E-01
DAV:   2    -0.129372970439E+04   -0.14808E-04   -0.89636E-05  3816   0.140E-01    0.367E-01
DAV:   3    -0.129372973577E+04   -0.31378E-04   -0.90377E-05  3784   0.221E-01    0.160E-01
DAV:   4    -0.129372981700E+04   -0.81234E-04   -0.16456E-04  4568   0.147E-01    0.143E-01
DAV:   5    -0.129372985541E+04   -0.38411E-04   -0.37935E-05  3360   0.112E-01    0.100E-01
DAV:   6    -0.129372988321E+04   -0.27800E-04   -0.66432E-05  3720   0.486E-02    0.649E-02
DAV:   7    -0.129372989817E+04   -0.14962E-04   -0.22821E-05  3336   0.553E-02    0.499E-02
DAV:   8    -0.129372990720E+04   -0.90315E-05   -0.13459E-05  3160   0.408E-02
   1 F= -.12937299E+04 E0= -.12937299E+04  d E =-.364300E-52

  FREE ENERGIE OF THE ION-ELECTRON SYSTEM (eV)
  ---------------------------------------------------
  free  energy   TOTEN  =     -1293.72990720 eV

  energy  without entropy=    -1293.72990720  energy(sigma->0) =    -1293.72990720

 dipolmoment           0.000000      0.000000      0.409930 electrons x Angstroem

 POSITION                                       TOTAL-FORCE (eV/Angst)
 -----------------------------------------------------------------------------------
      3.30202      1.29256      9.37798         0.046520      0.004904     -0.014364
      6.53386      9.61588     12.34760        -0.067151      0.196814      0.424108
      6.37699      9.29533     15.56541         0.000669      0.019656      0.066579
      0.58639      4.93598     18.54423        -0.021069      0.062961     -0.028221
      3.76925      7.55147      9.46979         0.002660      0.001787     -0.011742
      8.24954      9.07286      9.59824        -0.000485      0.012400     -0.009002
      4.96668     10.43213      9.57875         0.018261     -0.000026      0.001397
      7.27480      6.15362      9.57496        -0.011623     -0.002894      0.004635
      2.61324      4.75905      9.58815         0.014068     -0.008851      0.001266
      0.97433     11.98954      9.70715        -0.015785      0.000158     -0.008862
      5.22221      0.52174      9.72201        -0.010620     -0.035286     -0.008160
      1.37422      2.01083      9.73392         0.001735     -0.022772      0.010245
      6.45335      3.26361      9.76686         0.002508     -0.003258     -0.004747
      3.53680     12.53402     10.41974         0.000808      0.000711      0.008749
      5.01529      5.49672     10.61865        -0.069585      0.022749      0.007766
      3.87583      2.64455     10.50566         0.030276     -0.007735      0.013936
      2.46472      9.76892     10.45786        -0.006670      0.010467      0.023420
      6.06685      8.37696     11.07482        -0.062614      0.021157     -0.002747
      1.41411      6.89073     10.86214        -0.013018      0.032692      0.018196
      7.11104     11.14367     11.43992        -0.007423     -0.003543     -0.001731
      0.37869      4.16330     11.37268        -0.006306     -0.004882      0.021846
      7.41308      1.29679     11.65996        -0.001962     -0.026804     -0.005453
      3.74844      7.63190     12.14213        -0.515879      0.241418     -0.093433
      4.70653     10.39175     12.21822        -0.153105      0.135377     -0.253748
      7.17083      6.25955     12.23831         0.442000      0.022941     -0.064491
      8.39468      9.00813     12.25144         0.188782     -0.258584     -0.172147
      2.89119      4.73056     12.25997        -0.248780     -0.011741     -0.157497
      1.50336     11.70324     12.28970         0.070060      0.108225     -0.433843
      4.75688      0.62227     12.32579         0.035674      0.007183     -0.267938
      1.80387      1.85523     12.34502        -0.017669     -0.103377     -0.238300
      5.89163      3.50557     12.35586         0.159040     -0.378752     -0.016830
      5.90696      2.91266     15.60457         0.057338     -0.009352     -0.247272
      2.37409      4.36339     15.71026         0.067670     -0.143743     -0.125159
      7.26831      5.74184     15.71387        -0.078763      0.110997     -0.224601
      1.51858      1.38923     15.73552         0.066173      0.026292     -0.097561
      4.64546      0.13215     15.77206        -0.154429      0.105060     -0.186034
      3.21104      7.32915     15.84850         0.067062      0.028352     -0.168266
      8.33860      8.54294     15.84972         0.048476     -0.032219     -0.515188
      4.46692     10.01721     15.88296        -0.026091      0.071011     -0.231817
      1.34856     11.24220     15.91269         0.026390      0.011046     -0.024231
      5.81181      7.84082     16.56674         0.009660     -0.009429      0.046540
      7.27554      0.83536     16.57860         0.008620     -0.027826     -0.001448
      6.95780     10.70279     16.59333        -0.020791     -0.000723      0.013237
      4.75062      5.10941     16.62546         0.018438     -0.003390      0.052225
      8.36902      3.70467     17.09349        -0.015187      0.025406     -0.011012
      3.69658      2.21042     17.28713         0.021327     -0.034594      0.022148
      1.14842      6.40103     17.49368        -0.019341      0.014194      0.006599
      3.40664     12.07729     17.74126         0.024571     -0.008176      0.013557
      2.28662      9.28845     17.77542        -0.009581      0.007453     -0.033115
      6.01876      2.96651     18.27724         0.006305     -0.026320     -0.006384
      6.96281      5.70207     18.34435        -0.006362      0.000773      0.034675
      1.18272      1.59068     18.36968         0.002110     -0.006454     -0.008834
      2.46376      4.31459     18.39615         0.001239      0.001991      0.011155
      5.16793      0.05671     18.36208        -0.014862     -0.010890      0.007466
      3.77557      7.00644     18.42529        -0.017597     -0.007047     -0.000940
      7.87936      8.63961     18.43112         0.009501      0.007692      0.042977
      4.87667      9.89960     18.46408         0.029724     -0.127070      0.064231
      0.80724     11.50716     18.47848         0.001090      0.009618     -0.002331
      4.98133      4.90721      8.02651         0.012234      0.029019     -0.000727
      1.19372      6.40332     13.93835        -0.017637      0.036114      0.316915
      2.52904      9.66391     13.95324         0.000918      0.065912      0.388234
      7.67535     12.35232     14.08183        -0.028983     -0.005175      0.333320
      3.34467      1.24461     19.91203         0.007344     -0.006919      0.029008
      4.87396      5.01327     19.92144        -0.049903      0.080826      0.033248
      0.82452      5.42856      8.65113         0.008657      0.032368      0.005918
      1.83228      8.22649      8.58754        -0.018278     -0.027178      0.016694
      3.19627      1.00474     14.10275         0.044733     -0.061934      0.385659
      4.17190      3.74760     14.14085         0.015840     -0.038240      0.436707
      4.26582      9.01950     10.79069         0.028987     -0.035839     -0.032064
      3.25248      6.17183     10.91362         0.038925     -0.026659     -0.060481
      7.81523      7.59228     10.89850         0.043757     -0.022740     -0.046041
      8.88655     10.47365     10.94799        -0.003994     -0.035979     -0.041169
      5.33660     11.85913     10.97042         0.016980      0.006990     -0.022588
      6.75145      4.74441     11.04035         0.011300     -0.018599     -0.025888
      2.12268      3.34523     11.02229        -0.015744      0.021164     -0.024499
      0.90641      0.56145     11.05922         0.002447      0.039946     -0.008230
      5.65046      1.95358     11.06251         0.001985      0.052873     -0.015946
      6.52286      4.32104     16.91491         0.004167     -0.020703     -0.029184
      5.49797      1.48757     17.02284         0.006984      0.049307     -0.018429
      1.91413      2.87999     17.03251        -0.043370     -0.010629     -0.043525
      2.95600      5.76894     17.07962         0.018517      0.039077     -0.020051
      7.60671      7.17941     17.13964        -0.003293     -0.012964     -0.038087
      0.77015      0.08016     17.14935         0.002299      0.022077     -0.037535
      5.18690     11.40939     17.16650        -0.012822     -0.019469     -0.008234
      4.05406      8.56521     17.22817        -0.049025     -0.073221     -0.032732
      8.70620      9.98784     17.23151         0.050867      0.012470     -0.051597
      2.91119     11.16205      8.28667        -0.008326     -0.019379      0.008955
      8.13001      3.02258     13.91470         0.019593     -0.020392      0.601865
      5.24962      6.44532     14.14033         0.035851     -0.022287      0.777192
      2.76492     10.54889     19.81631        -0.007018     -0.015587     -0.016211
 -----------------------------------------------------------------------------------
    total drift:                               -0.029526      0.040585     -0.082502
```

The whole job in r²SCAN+rVV10, with the crystal's run, took 270 minutes on a machine with 16 CPU cores. For each point the relaxation's driver returned the following. Its force is the largest on a free atom, after the crystal's are taken off.

| Point | Energy (eV) | Work added back (eV) | Largest force (eV/Å) | Surface energy (J/m²) | Expected further fall (J/m²) | Electronic cycles |
| --- | --- | --- | --- | --- | --- | --- |
| 1 | −1293.6936 | 0.0018 | 0.274 | 0.5075 | 0.0037 | 13 |
| 2 | −1293.7299 | 0.0009 | 0.145 | 0.5046 | 0.0022 | 8 |

At the lowest point, γ = (E_slab + W − N e_crystal)/2A = (−1293.7299 + (0.0009) − 90 × (−14.44794))/(2 × 104.55) = 0.03149 eV/Å², or 0.505 J/m². PET-MAD gave 0.545. The largest force on a held atom is 0.78 eV/Å. The relaxation ends here, since a further step is expected to gain under 0.004 J/m².

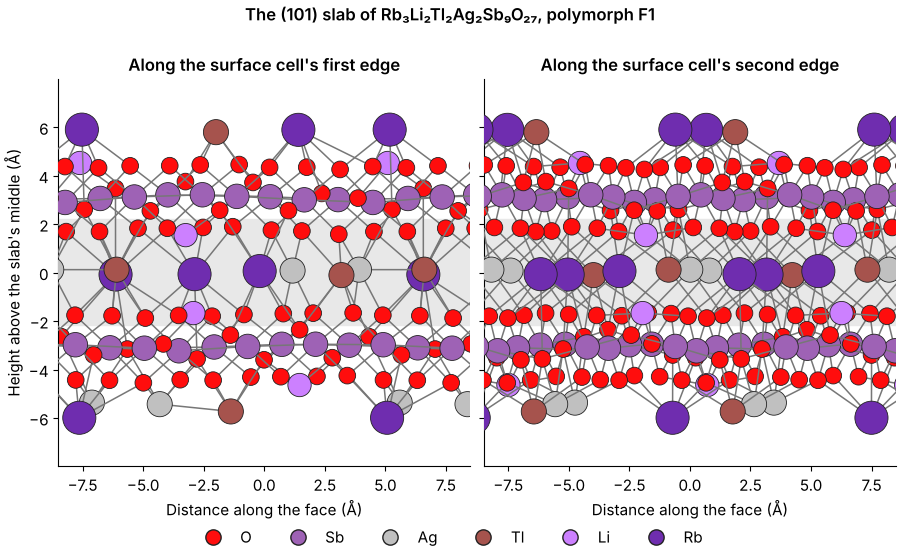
The (101) slab at its lowest point in DFT, seen edge on from two directions, with vacuum above and below. The grey band spans the atoms that were held where the crystal has them.

To test the thickness, the same cut is relaxed in PET-MAD with more repeats and a deeper skin of free atoms, in the cut's own symmetry. It returned:

| Atoms | Thickness (Å) | Energy (eV) | Crystal's energy per atom (eV) | γ (J/m²) |
| --- | --- | --- | --- | --- |
| 90 | 12.14 | −554.7135 | −6.242452 | 0.5446 |
| 135 | 18.27 | −835.9010 | −6.242452 | 0.5234 |

In the search for molecules' sites, one side of this face fell by 0.378 eV in 104.5 Å² of PET-MAD's slab, or 0.058 J/m². That is added to its error bar.

To test the mesh, the first point is run again on 3×3×1, with the crystal on 3×3×4. The crystal's energy and then the slab's:

```
  FREE ENERGIE OF THE ION-ELECTRON SYSTEM (eV)
  ---------------------------------------------------
  free  energy   TOTEN  =      -650.15876385 eV

  energy  without entropy=     -650.15876385  energy(sigma->0) =     -650.15876385

  FREE ENERGIE OF THE ION-ELECTRON SYSTEM (eV)
  ---------------------------------------------------
  free  energy   TOTEN  =     -1293.69653230 eV

  energy  without entropy=    -1293.69653230  energy(sigma->0) =    -1293.69653230
```

With 0.0008 eV of work added back, they give 0.5074 J/m² against 0.5075, a change of −0.0001.

Once relaxed it has Rb and Tl outermost on top and Rb, Tl and Ag below. The atom that moved most is Ag 65, by 0.74 Å. The atoms are numbered in the order of VASP's output. In the table x and y lie in the face and z is the height above the slab's middle, all in Å. The move is from the atom's place in the crystal, and a positive outward move is away from the middle. Neighbours are counted out to the bonds' cutoffs.

| Atom | x | y | z | Move | Outward | Neighbours in the crystal, as cut and relaxed |
| --- | --- | --- | --- | --- | --- | --- |
| Li 1 | 3.302 | 1.293 | −4.640 | 0.070 | +0.056 | 4, 4, 4 |
| Li 2 | 6.534 | 9.616 | −1.670 | held |  | 4, 4, 4 |
| Li 3 | 6.377 | 9.295 | 1.548 | held |  | 4, 4, 4 |
| Li 4 | 0.586 | 4.936 | 4.527 | 0.067 | +0.065 | 4, 4, 4 |
| O 5 | 3.769 | 7.551 | −4.548 | 0.136 | +0.003 | 4, 3, 4 |
| O 6 | 8.250 | 9.073 | −4.419 | 0.092 | −0.020 | 4, 3, 3 |
| O 7 | 4.967 | 10.432 | −4.439 | 0.036 | +0.003 | 4, 3, 3 |
| O 8 | 7.275 | 6.154 | −4.443 | 0.222 | +0.029 | 4, 3, 4 |
| O 9 | 2.613 | 4.759 | −4.429 | 0.246 | +0.052 | 4, 4, 4 |
| O 10 | 0.974 | 11.990 | −4.310 | 0.040 | +0.010 | 5, 3, 3 |
| O 11 | 5.222 | 0.522 | −4.296 | 0.005 | −0.004 | 5, 3, 3 |
| O 12 | 1.374 | 2.011 | −4.284 | 0.031 | +0.017 | 4, 3, 3 |
| O 13 | 6.453 | 3.264 | −4.251 | 0.046 | +0.014 | 4, 3, 3 |
| O 14 | 3.537 | 12.534 | −3.598 | 0.063 | +0.060 | 4, 4, 4 |
| O 15 | 5.015 | 5.497 | −3.399 | 0.125 | −0.123 | 3, 3, 3 |
| O 16 | 3.876 | 2.645 | −3.512 | 0.036 | −0.010 | 4, 4, 4 |
| O 17 | 2.465 | 9.769 | −3.560 | 0.077 | +0.067 | 5, 5, 5 |
| O 18 | 6.067 | 8.377 | −2.943 | 0.077 | −0.075 | 3, 3, 3 |
| O 19 | 1.414 | 6.891 | −3.155 | 0.267 | +0.265 | 3, 3, 5 |
| O 20 | 7.111 | 11.144 | −2.578 | 0.034 | −0.031 | 5, 4, 4 |
| O 21 | 0.379 | 4.163 | −2.645 | 0.199 | +0.147 | 4, 4, 5 |
| O 22 | 7.413 | 1.297 | −2.358 | 0.037 | +0.012 | 4, 4, 4 |
| O 23 | 3.748 | 7.632 | −1.875 | held |  | 5, 5, 5 |
| O 24 | 4.707 | 10.392 | −1.799 | held |  | 4, 4, 4 |
| O 25 | 7.171 | 6.260 | −1.779 | held |  | 4, 4, 4 |
| O 26 | 8.395 | 9.008 | −1.766 | held |  | 5, 5, 5 |
| O 27 | 2.891 | 4.731 | −1.758 | held |  | 4, 4, 4 |
| O 28 | 1.503 | 11.703 | −1.728 | held |  | 4, 4, 4 |
| O 29 | 4.757 | 0.622 | −1.692 | held |  | 4, 4, 4 |
| O 30 | 1.804 | 1.855 | −1.673 | held |  | 4, 4, 4 |
| O 31 | 5.892 | 3.506 | −1.662 | held |  | 4, 4, 4 |
| O 32 | 5.907 | 2.913 | 1.587 | held |  | 4, 4, 4 |
| O 33 | 2.374 | 4.363 | 1.693 | held |  | 4, 4, 4 |
| O 34 | 7.268 | 5.742 | 1.696 | held |  | 4, 4, 4 |
| O 35 | 1.519 | 1.389 | 1.718 | held |  | 4, 4, 4 |
| O 36 | 4.645 | 0.132 | 1.755 | held |  | 4, 4, 4 |
| O 37 | 3.211 | 7.329 | 1.831 | held |  | 5, 5, 5 |
| O 38 | 8.339 | 8.543 | 1.832 | held |  | 5, 5, 5 |
| O 39 | 4.467 | 10.017 | 1.865 | held |  | 4, 4, 4 |
| O 40 | 1.349 | 11.242 | 1.895 | held |  | 4, 4, 4 |
| O 41 | 5.812 | 7.841 | 2.549 | 0.050 | −0.045 | 4, 4, 4 |
| O 42 | 7.276 | 0.835 | 2.561 | 0.050 | −0.048 | 3, 3, 3 |
| O 43 | 6.958 | 10.703 | 2.576 | 0.037 | −0.034 | 4, 4, 4 |
| O 44 | 4.751 | 5.109 | 2.608 | 0.032 | −0.031 | 5, 5, 5 |
| O 45 | 8.369 | 3.705 | 3.076 | 0.045 | −0.039 | 3, 3, 3 |
| O 46 | 3.697 | 2.210 | 3.270 | 0.032 | +0.028 | 3, 3, 3 |
| O 47 | 1.148 | 6.401 | 3.476 | 0.068 | −0.047 | 5, 4, 4 |
| O 48 | 3.407 | 12.077 | 3.724 | 0.090 | +0.090 | 4, 4, 4 |
| O 49 | 2.287 | 9.288 | 3.758 | 0.030 | −0.028 | 4, 3, 3 |
| O 50 | 6.019 | 2.967 | 4.260 | 0.021 | +0.003 | 5, 4, 4 |
| O 51 | 6.963 | 5.702 | 4.327 | 0.012 | −0.006 | 4, 4, 4 |
| O 52 | 1.183 | 1.591 | 4.352 | 0.031 | 0.000 | 4, 3, 3 |
| O 53 | 2.464 | 4.315 | 4.379 | 0.035 | +0.013 | 5, 5, 5 |
| O 54 | 5.168 | 0.057 | 4.345 | 0.034 | −0.030 | 4, 3, 3 |
| O 55 | 3.776 | 7.006 | 4.408 | 0.014 | +0.004 | 4, 3, 3 |
| O 56 | 7.879 | 8.640 | 4.414 | 0.028 | −0.026 | 4, 2, 2 |
| O 57 | 4.877 | 9.900 | 4.447 | 0.049 | −0.013 | 4, 3, 3 |
| O 58 | 0.807 | 11.507 | 4.461 | 0.037 | −0.009 | 4, 3, 3 |
| Rb 59 | 4.981 | 4.907 | −5.991 | 0.717 | −0.077 | 8, 4, 6 |
| Rb 60 | 1.194 | 6.403 | −0.079 | held |  | 11, 11, 11 |
| Rb 61 | 2.529 | 9.664 | −0.064 | held |  | 9, 9, 9 |
| Rb 62 | 7.675 | 12.352 | 0.064 | held |  | 8, 8, 8 |
| Rb 63 | 3.345 | 1.245 | 5.894 | 0.512 | −0.158 | 11, 6, 6 |
| Rb 64 | 4.874 | 5.013 | 5.904 | 0.185 | −0.164 | 9, 5, 5 |
| Ag 65 | 0.825 | 5.429 | −5.366 | 0.736 | −0.680 | 4, 2, 4 |
| Ag 66 | 1.832 | 8.226 | −5.430 | 0.619 | −0.579 | 6, 4, 5 |
| Ag 67 | 3.196 | 1.005 | 0.085 | held |  | 4, 4, 4 |
| Ag 68 | 4.172 | 3.748 | 0.123 | held |  | 6, 6, 6 |
| Sb 69 | 4.266 | 9.020 | −3.227 | 0.025 | −0.004 | 8, 8, 8 |
| Sb 70 | 3.252 | 6.172 | −3.104 | 0.062 | −0.047 | 8, 8, 8 |
| Sb 71 | 7.815 | 7.592 | −3.119 | 0.066 | −0.015 | 8, 8, 8 |
| Sb 72 | 0.659 | 10.474 | −3.070 | 0.051 | −0.008 | 8, 8, 8 |
| Sb 73 | 5.337 | 11.859 | −3.047 | 0.020 | +0.011 | 8, 8, 8 |
| Sb 74 | 6.751 | 4.744 | −2.977 | 0.058 | −0.052 | 8, 8, 8 |
| Sb 75 | 2.123 | 3.345 | −2.995 | 0.068 | −0.004 | 8, 8, 8 |
| Sb 76 | 0.906 | 0.561 | −2.958 | 0.031 | +0.028 | 8, 8, 8 |
| Sb 77 | 5.650 | 1.954 | −2.955 | 0.040 | +0.027 | 8, 8, 8 |
| Sb 78 | 6.523 | 4.321 | 2.897 | 0.012 | −0.004 | 8, 8, 8 |
| Sb 79 | 5.498 | 1.488 | 3.005 | 0.031 | +0.025 | 8, 8, 8 |
| Sb 80 | 1.914 | 2.880 | 3.015 | 0.018 | +0.017 | 8, 8, 8 |
| Sb 81 | 2.956 | 5.769 | 3.062 | 0.015 | +0.007 | 8, 8, 8 |
| Sb 82 | 7.607 | 7.179 | 3.122 | 0.035 | +0.026 | 8, 8, 8 |
| Sb 83 | 0.770 | 0.080 | 3.132 | 0.036 | +0.029 | 8, 8, 8 |
| Sb 84 | 5.187 | 11.409 | 3.149 | 0.016 | +0.016 | 8, 8, 8 |
| Sb 85 | 4.054 | 8.565 | 3.211 | 0.029 | +0.009 | 8, 8, 8 |
| Sb 86 | 8.706 | 9.988 | 3.214 | 0.035 | +0.010 | 8, 8, 8 |
| Tl 87 | 2.911 | 11.162 | −5.731 | 0.289 | −0.278 | 7, 5, 5 |
| Tl 88 | 8.130 | 3.023 | −0.103 | held |  | 6, 6, 6 |
| Tl 89 | 5.250 | 6.445 | 0.123 | held |  | 7, 7, 7 |
| Tl 90 | 2.765 | 10.549 | 5.799 | 0.600 | −0.230 | 6, 4, 4 |

These are the cut slab's bonds that have an atom within 2 Å of the outermost ones, with the same pairs of atoms after relaxing.

| Bond | Count | Mean and range as cut (Å) | Relaxed (Å) |
| --- | --- | --- | --- |
| Ag–O | 5 | 2.511 (2.37 to 2.92) | 2.247 (2.13 to 2.51) |
| Ag–Tl | 1 | 2.905 (2.91) | 3.142 (3.14) |
| Li–O | 8 | 1.951 (1.85 to 2.12) | 1.972 (1.85 to 2.10) |
| Rb–O | 15 | 3.030 (2.80 to 3.49) | 2.975 (2.66 to 3.58) |
| Sb–O | 36 | 2.017 (1.98 to 2.05) | 2.013 (1.97 to 2.10) |
| Tl–O | 8 | 2.791 (2.64 to 2.94) | 2.569 (2.45 to 2.66) |

No surface stress is taken from this slab, since a held atom is under more than 0.5 eV/Å or has lost a neighbour.

By Tersoff and Hamann's rule, an STM's current follows the density of the states between the Fermi level and the bias, at the tip. The tip is set to follow the density that those states have on average 2.5 Å above the outermost atom, or 8 times their largest near 5 Å if that is more. From VASP's partial densities the program returned:

| States | Window on the slab's zero (eV) | Levels in it | Density followed (e/Å³) | Lowest and highest tip (Å) | Corrugation (Å) |
| --- | --- | --- | --- | --- | --- |
| filled | −1.19 to −0.68 | 12 | 2.34e−05 | −1.35 and 3.04 | at least 4.39 |

The tip is kept between −2.0 and 5 Å. An image that rests on few levels depends on the k-mesh. A crystal with a gap would have to be doped, or be a thin film on a conductor, to be imaged.

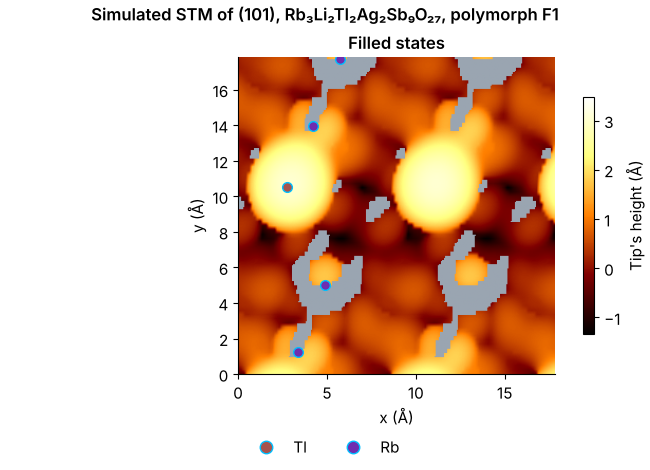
The (101) slab's upper side in a simulated constant-current STM, from its filled states within 0.5 eV of the gap. Heights are from the outermost atom, and the atoms within 1.2 Å of that are marked in the left half. In the grey areas the tip came within 1.5 Å of an atom, or within 0.15 Å of its lowest allowed height, before it reached that current, and gaps of under about 1 Å between such areas are grey too.

### What the slabs give

| Face | DFT (J/m²) | PET-MAD (J/m²) | Ratio | 2γ in DFT (meV/Å²) |
| --- | --- | --- | --- | --- |
| (101) | 0.505 | 0.545 | 0.93 | 63.0 |

The errors of (101) in J/m² are 0.002 for further relaxation, 0.021 for the thickness, 0.058 for a rearrangement that molecules set off and 0.000 for the mesh, which combine as √(0.002² + 0.021² + 0.058² + 0.000²) = 0.062. The error bars cover further relaxation, the thickness, a rearrangement that molecules set off and the mesh. They don't cover the functional's own error.

The least work that parts the crystal along (101) is that of making two faces, 2γ = 1.009 J/m². A real crack takes more.

### Other orderings of this polymorph

Each of these is ranked in the same way, and the faces below are calculated in DFT. Its indices refer to its own conventional cell, so they needn't name the same plane.

#### F1-12

It stands for 22% of the weight, and its P1 cell has a = 8.210, b = 8.220 and c = 10.363 Å, α = 72.7°, β = 85.4° and γ = 74.0°. In PET-MAD its faces have (101) 0.568, (100) 0.777, (001) 0.948, (111) 1.048, (1 −1 0) 1.087, (010) 1.092, (0 1 −1) 1.119, (110) 1.146, (1 0 −1) 1.206, (120) 1.208, (−1 1 3) 1.313, (011) 1.385 and (2 1 −3) 1.479 J/m².

##### The (101) face of F1-12

The slab has 90 atoms in 2 repeats of the crystal, and as cut is 12.3 Å thick between its outermost atoms, with 15.9 Å of vacuum. Its surface cell is 8.220 by 12.693 Å at 93.7°, with an area of 104.12 Å², and its k-mesh is 2×2×1. The cut breaks 2 Tl–O bonds, 4 Ag–O bonds and 12 Rb–O bonds in each surface cell. For speed the projectors are applied in real space, here and in the crystal's run. Its two sides differ, so a dipole correction is applied, and the energy is the mean of the two. The 27 atoms nearest the middle are held.

The crystal itself is calculated first, in a cell with the same surface vectors and a 2×2×3 mesh, so that errors of the mesh cancel. VASP printed:

```
  FREE ENERGIE OF THE ION-ELECTRON SYSTEM (eV)
  ---------------------------------------------------
  free  energy   TOTEN  =      -650.02375758 eV

  energy  without entropy=     -650.02375758  energy(sigma->0) =     -650.02375758

 POSITION                                       TOTAL-FORCE (eV/Angst)
 -----------------------------------------------------------------------------------
      3.45125      5.07325      4.21886         0.009896     -0.002809     -0.004994
      7.01320      6.46659      0.89796         0.004905      0.025056     -0.000598
      1.51469      4.36068      3.81513        -0.006120     -0.000550     -0.000045
      1.85357      4.60184      1.18859         0.005597      0.002612      0.004540
      8.63451      2.35790      2.17083         0.008090      0.001664     -0.019037
      1.98027     14.16682      3.45178        -0.000543     -0.001891     -0.000914
      2.70091      1.79072      0.82090         0.003799      0.004406      0.001857
      0.68133     12.13693      2.39934         0.000596      0.003772      0.002760
      3.27969     11.64037      3.33385         0.002071      0.006262      0.003636
      2.78625     11.34108      0.73934         0.003619     -0.005767     -0.007347
      1.76491      9.45071      2.80684        -0.000927     -0.003505      0.002847
      4.39454      8.91231      3.54240         0.006804      0.001626      0.002187
      3.77643      8.42885      1.02223        -0.004267     -0.005622     -0.002564
      2.89966      6.55426      3.06527        -0.001389     -0.001063      0.003674
      5.37568      5.92560      3.78017         0.007179      0.003507      0.003839
      5.06649      5.80555      1.15693        -0.004340     -0.003971      0.000951
      3.95612      3.80335      2.87516         0.002359     -0.009228      0.008970
      6.41288      2.92858      3.56939         0.001750      0.001904      0.000532
      6.18151      3.14946      0.93484        -0.009760      0.001145      0.000959
      4.25788     13.55466      1.58630         0.003453     -0.003650     -0.007704
      6.35711     12.76884      3.30015        -0.007948      0.002549      0.008775
      6.75213     12.98987      0.66652         0.004320      0.003892     -0.002322
      5.32439     10.71423      1.45138        -0.001989     -0.001494     -0.005115
      7.36221     10.11389      3.41750        -0.002540     -0.002977      0.003631
      7.91279     10.03321      0.83640         0.002924      0.000581     -0.000814
      6.42900      7.94313      1.83957        -0.000868     -0.002732     -0.003738
      8.49701      7.27810      3.74201        -0.006906     -0.000562      0.002010
      0.74705      7.27080      1.13742         0.002653     -0.003838     -0.003293
      7.54288      5.18613      2.11827         0.001415     -0.006683     -0.007654
      2.54292      7.98130      5.49589         0.000978     -0.000109      0.000908
      4.00270     14.13935      5.25301         0.001015     -0.004260      0.003184
      5.40746     10.89410      5.31567        -0.002479     -0.002040      0.005105
      7.09979     16.88487      5.47273        -0.000054     -0.001295     -0.006456
      6.91527      6.89742      5.48458        -0.003912     -0.000542     -0.002605
      2.20437      3.03832      2.35209        -0.004753      0.004066      0.012721
      2.45573     12.90973      1.96371        -0.003769     -0.001717     -0.002271
      3.56605     10.07956      2.12957        -0.000339     -0.001320     -0.001831
      4.65010      7.28222      2.44199        -0.000311      0.003962     -0.001409
      5.76231      4.41537      2.42513        -0.001901      0.004039      0.003824
      6.02951     14.29311      2.07333         0.000567     -0.003544      0.001612
      7.08518     11.48807      1.93577        -0.003686     -0.002998     -0.000824
      8.20201      8.69232      2.32091        -0.001753      0.002896      0.001867
      1.11157      5.86909      2.53838        -0.000978      0.001496      0.000835
      9.36081     11.11983      4.53248         0.004398     -0.002229      0.006816
      8.09221     14.11300      5.38273        -0.006856      0.000960     -0.006501
 -----------------------------------------------------------------------------------
    total drift:                                0.017876      0.011537     -0.005037
```

Its 45 atoms have −650.0238 eV, or −14.44497 eV each, and its largest force is 0.026 eV/Å. Those leftover forces are taken off the slab's, and the work that they do is added back to its energy, so that only the face moves the atoms.

The slab's point 1:

```
       N       E                     dE             d eps       ncg     rms          rms(c)
DAV:   1    -0.129310478212E+04   -0.12931E+04   -0.43709E-05  3232   0.902E-02    0.279E-01
DAV:   2    -0.129310475889E+04    0.23230E-04   -0.14497E-04  4240   0.118E-01    0.250E-01
DAV:   3    -0.129310490810E+04   -0.14920E-03   -0.45273E-04  5808   0.139E-01    0.153E-01
DAV:   4    -0.129310512846E+04   -0.22036E-03   -0.10786E-04  3808   0.994E-02    0.689E-02
DAV:   5    -0.129310534501E+04   -0.21656E-03   -0.13779E-04  3992   0.673E-02    0.201E-02
DAV:   6    -0.129310543936E+04   -0.94352E-04   -0.32505E-05  3256   0.646E-02    0.160E-02
DAV:   7    -0.129310563671E+04   -0.19735E-03   -0.82894E-05  3432   0.680E-02    0.688E-03
DAV:   8    -0.129310573306E+04   -0.96347E-04   -0.73554E-05  3688   0.538E-02    0.794E-03
DAV:   9    -0.129310577629E+04   -0.43234E-04   -0.25131E-05  3232   0.566E-02    0.668E-03
DAV:  10    -0.129310584520E+04   -0.68910E-04   -0.76778E-05  3496   0.480E-02    0.478E-03
DAV:  11    -0.129310593321E+04   -0.88008E-04   -0.18938E-04  3992   0.513E-02    0.612E-03
DAV:  12    -0.129310596750E+04   -0.34289E-04   -0.20663E-05  3240   0.501E-02    0.530E-03
DAV:  13    -0.129310596767E+04   -0.16936E-06   -0.15800E-05  3152   0.410E-02
   1 F= -.12931060E+04 E0= -.12931060E+04  d E =-.421646E-20

  FREE ENERGIE OF THE ION-ELECTRON SYSTEM (eV)
  ---------------------------------------------------
  free  energy   TOTEN  =     -1293.10596767 eV

  energy  without entropy=    -1293.10596767  energy(sigma->0) =    -1293.10596767

 dipolmoment           0.000000      0.000000      0.733707 electrons x Angstroem

 POSITION                                       TOTAL-FORCE (eV/Angst)
 -----------------------------------------------------------------------------------
      7.04438      6.44270      9.50908        -0.003971      0.006679      0.111525
      3.45125      5.07325     12.94854         0.064548      0.038650      0.284542
      1.06123     11.39431     15.79006         0.004095      0.103633      0.299568
      5.72270     10.07638     18.96637        -0.007358     -0.034899     -0.009902
      7.51121      0.33409      9.38630        -0.070267     -0.055154     -0.048013
      2.79297     11.38834      9.47332         0.065734     -0.021722     -0.109225
      2.63788      1.77136      9.54421         0.043791     -0.026334     -0.072789
     -0.34054     10.04300      9.56035        -0.038782      0.000209     -0.156071
      6.31357      3.18568      9.63345        -0.003703     -0.072704     -0.050627
      3.80258      8.45441      9.73590         0.026367      0.057566     -0.156226
      0.71994      7.26127      9.84626        -0.017365      0.043749     -0.123915
      5.09606      5.78138      9.86378        -0.009168      0.045006     -0.120317
      1.85694      4.56494      9.90661         0.019485      0.001874     -0.089867
      5.31471     10.70628     10.19842         0.005166      0.013973     -0.198097
      5.03598      1.01099     10.44243         0.018534     -0.076885     -0.141218
      6.42100      7.94266     10.49085        -0.007606      0.036411     -0.142127
      7.56270      5.19369     10.82087        -0.022293     -0.001883     -0.095945
      0.42815      2.34215     10.85912        -0.033766     -0.047268     -0.101852
      0.65619     12.16788     11.10322        -0.008552     -0.002131     -0.126885
      1.74886      9.45693     11.52421         0.059123     -0.005640     -0.169193
      3.98636      3.78612     11.56764        -0.006583     -0.025553     -0.065490
      2.90983      6.54401     11.77945         0.017447      0.029084     -0.128597
      7.17616      0.10209     12.02983         0.025740     -0.203387     -0.224874
      3.27969     11.64037     12.06353         0.005929     -0.088722     -0.342624
      7.36221     10.11389     12.14718        -0.002760     -0.216660     -0.395123
      2.79932      1.50007     12.18146        -0.139854      0.147158     -0.161660
      4.39454      8.91231     12.27208        -0.019835     -0.202206     -0.535960
      6.41288      2.92858     12.29907         0.105114      0.267460     -0.318576
      0.27742      7.27810     12.47170         0.041882      0.052205     -0.633267
      5.37568      5.92560     12.50985        -0.020874      0.168640     -0.365039
      1.51469      4.36068     12.54481         0.078001      0.141000     -0.289945
      1.61921      5.25083     15.55861        -0.009077     -0.187155     -0.288989
      5.87293      3.60204     15.63144         0.015104      0.042119     -0.220880
      4.96854      6.71844     15.71300         0.052254     -0.025078     -0.157702
      2.77987      2.29418     15.72849        -0.071877     -0.079295     -0.240704
      0.22955      8.07718     15.82693        -0.048324     -0.093690     -0.364616
      6.86311      0.68982     15.91432         0.054722      0.100270     -0.400382
      3.01468     12.19852     16.02951        -0.013853     -0.040993     -0.643094
      7.33412     10.73328     16.04903         0.092196      0.002279     -0.459970
      4.12120      9.52956     16.08069        -0.038783      0.106655     -0.183276
      0.19155      2.97284     16.32812        -0.006392     -0.044804     -0.157568
      7.34147      5.79791     16.46309         0.026541     -0.014618     -0.095193
      1.28380      0.22888     16.69652         0.010521     -0.006690     -0.108098
      1.60088     10.09595     16.96575         0.002687      0.012319     -0.021622
      2.68322      7.27764     16.98633         0.063226      0.052817     -0.072769
      3.76788      4.39414     17.30288        -0.018166     -0.041164      0.061680
      4.83754      1.77007     17.67292         0.002859     -0.030336     -0.032881
      6.25031      8.68684     17.75407         0.005853      0.050323     -0.025475
      5.16442     11.51415     17.89549        -0.002578      0.020369      0.030118
      1.19280      5.00512     18.19844         0.018838     -0.022673     -0.099595
      6.38074      3.90519     18.24782        -0.038404     -0.026860     -0.011779
      2.24670      2.37754     18.31837         0.049866     -0.015534     -0.053162
      5.06475      6.42323     18.35393        -0.024264     -0.018075     -0.108860
      7.48048      1.18225     18.42884        -0.022565     -0.051038     -0.102226
      0.44485      7.82153     18.44088        -0.007059      0.051669     -0.052727
      2.54298     12.21482     18.60706         0.023568     -0.031757     -0.015170
     -0.60797     10.83471     18.65376         0.026166     -0.036116     -0.050020
      3.85201      9.29875     18.69235        -0.059553      0.064070      0.019260
      0.47649      2.88034      8.12717        -0.025370     -0.020013     -0.036162
      4.82175      1.47260     13.98269        -0.004951     -0.043211      0.496638
      5.40746     10.89410     14.04535        -0.037628     -0.055608      0.548580
      2.54292      7.98130     14.22557         0.027767      0.008271      0.460811
      7.14058      6.35480     19.94076        -0.017080     -0.024317      0.078356
      0.36523      2.83085     20.08698        -0.014490      0.102259      0.079446
      4.68450     12.28467      8.45367         0.008591      0.049057      0.059004
      4.42587      2.68002      8.68064         0.007345     -0.007415      0.001902
      7.91884      4.21811     14.20241        -0.027673      0.075482      0.624952
      6.91527      6.89742     14.21427        -0.008012      0.059495      0.599744
      7.08730     11.47707     10.68346         0.141801      0.053090      0.297928
      3.25146      0.23568     10.72850        -0.125440      0.032252      0.296834
      6.86447      1.63589     10.85093         0.094053      0.128512      0.290471
      3.52576     10.05876     10.86489        -0.085385     -0.082145      0.293244
     -0.01251      8.68421     11.02718         0.020089     -0.148563      0.253200
      2.19507      3.06152     11.13732        -0.053745      0.097469      0.271023
      5.79552      4.45497     11.18047         0.016697      0.116341      0.230981
      4.63919      7.27689     11.13779         0.032663     -0.146592      0.244191
      1.13137      5.88751     11.23330        -0.057123     -0.033611      0.225931
      1.96676      3.74683     16.83367         0.020554      0.088454      0.264613
      5.52260      5.17348     16.86375        -0.039067      0.092373      0.217646
      0.90201      6.55574     16.96852         0.016314     -0.026039      0.166459
      6.63498      2.33003     17.02415        -0.018564      0.060158      0.231608
      3.08483      0.92972     17.22936         0.015574      0.120150      0.192347
      4.45460      7.98372     17.27315         0.032935     -0.174027      0.127493
     -0.17374      9.35363     17.33006        -0.022210     -0.184378      0.090471
      6.92005     12.20055     17.34875        -0.015133      0.090920      0.120286
      3.37259     10.80434     17.46635        -0.006139     -0.059933      0.045326
      5.80642      9.21893      8.23270         0.013048     -0.053326      0.192602
      1.14122     11.11983     13.26216        -0.105743     -0.029350      0.777264
      0.69167      1.44624     14.11241        -0.040462      0.070416      1.049262
      4.26647      3.33531     19.57687         0.005052      0.034665     -0.258962
 -----------------------------------------------------------------------------------
    total drift:                                0.004802      0.019132     -0.004820
```

The slab's point 2, which is its lowest:

```
       N       E                     dE             d eps       ncg     rms          rms(c)
DAV:   1    -0.129314648797E+04   -0.12931E+04   -0.23202E-05  3328   0.668E-02    0.131E-01
DAV:   2    -0.129314649593E+04   -0.79598E-05   -0.18364E-05  3168   0.518E-02    0.106E-01
DAV:   3    -0.129314650289E+04   -0.69598E-05   -0.19697E-05  3048   0.654E-02    0.378E-02
DAV:   4    -0.129314650708E+04   -0.41877E-05   -0.11981E-05  3208   0.534E-02    0.119E-02
DAV:   5    -0.129314650967E+04   -0.25973E-05   -0.11050E-05  3096   0.272E-02
   1 F= -.12931465E+04 E0= -.12931465E+04  d E =-.823698E-24

  FREE ENERGIE OF THE ION-ELECTRON SYSTEM (eV)
  ---------------------------------------------------
  free  energy   TOTEN  =     -1293.14650967 eV

  energy  without entropy=    -1293.14650967  energy(sigma->0) =    -1293.14650967

 dipolmoment           0.000000      0.000000      0.588378 electrons x Angstroem

 POSITION                                       TOTAL-FORCE (eV/Angst)
 -----------------------------------------------------------------------------------
      7.03953      6.43938      9.52645         0.018706      0.012731      0.003141
      3.45125      5.07325     12.94854         0.054048      0.039493      0.252297
      1.06123     11.39431     15.79006         0.004060      0.086821      0.294815
      5.71352     10.07552     18.96200         0.020737      0.005748     -0.001167
      7.50643      0.33026      9.38963         0.005057      0.000715      0.017401
      2.80249     11.39202      9.47136        -0.000842     -0.014754      0.007749
      2.64614      1.76906      9.54394         0.001738      0.005612      0.019091
     -0.34369     10.03826      9.55820         0.004622     -0.005302      0.008917
      6.31402      3.17857      9.63662        -0.011889      0.006410      0.017431
      3.81388      8.45729      9.73045        -0.003445     -0.007825      0.008767
      0.70994      7.25600      9.84107         0.002524      0.012657      0.017027
      5.10067      5.78528      9.85966        -0.006280      0.003248      0.015867
      1.84881      4.56031      9.90230         0.003716      0.009844      0.023163
      5.31795     10.70737     10.17977        -0.003095     -0.012198      0.005989
      5.04228      0.99818     10.43726         0.006924     -0.007872      0.002821
      6.41988      7.94481     10.49209        -0.001783      0.001075      0.000325
      7.55966      5.18829     10.82022         0.005862      0.002133      0.005166
      0.43200      2.33136     10.84429         0.015762     -0.001045     -0.006098
      0.65843     12.16425     11.08899         0.002013     -0.006408      0.018482
      1.75288      9.45435     11.50041        -0.005069      0.000777      0.018568
      3.98455      3.78660     11.55862         0.002272     -0.005632      0.025449
      2.90787      6.54206     11.76234         0.001415      0.003576      0.018250
      7.17616      0.10209     12.02983         0.053637     -0.262000     -0.080091
      3.27969     11.64037     12.06353         0.019210     -0.135617     -0.237999
      7.36221     10.11389     12.14718         0.028917     -0.261920     -0.317693
      2.79932      1.50007     12.18146        -0.158725      0.188069     -0.071583
      4.39454      8.91231     12.27208        -0.009577     -0.224826     -0.469934
      6.41288      2.92858     12.29907         0.094170      0.331990     -0.189693
      0.27742      7.27810     12.47170         0.057030      0.016709     -0.572766
      5.37568      5.92560     12.50985        -0.048564      0.168294     -0.290102
      1.51469      4.36068     12.54481         0.056968      0.152487     -0.227929
      1.61921      5.25083     15.55861         0.029459     -0.179624     -0.228444
      5.87293      3.60204     15.63144        -0.025809      0.065961     -0.147175
      4.96854      6.71844     15.71300         0.050546     -0.024124     -0.100550
      2.77987      2.29418     15.72849        -0.039039     -0.062295     -0.181147
      0.22955      8.07718     15.82693        -0.059763     -0.122881     -0.294743
      6.86311      0.68982     15.91432         0.044405      0.106909     -0.320826
      3.01468     12.19852     16.02951        -0.021637     -0.030495     -0.564825
      7.33412     10.73328     16.04903         0.078027     -0.019342     -0.398458
      4.12120      9.52956     16.08069        -0.029148      0.103385     -0.128372
      0.19175      2.96779     16.30203         0.002460     -0.001876      0.021598
      7.34638      5.79225     16.43902        -0.002555     -0.010825      0.002115
      1.28467      0.23114     16.68349        -0.001243     -0.003683      0.015406
      1.59769     10.09579     16.96828        -0.002936     -0.009680      0.004830
      2.67880      7.29175     16.96185        -0.039782     -0.022160      0.041396
      3.76830      4.39518     17.30451         0.000603      0.000895      0.017739
      4.83889      1.77117     17.67099        -0.001060      0.000484      0.013508
      6.24161      8.69213     17.75264         0.009154     -0.004722      0.017393
      5.16247     11.52057     17.90474        -0.001020     -0.000074      0.009828
      1.19380      5.00003     18.19322        -0.011691      0.015934      0.012757
      6.38628      3.91087     18.24462        -0.005526      0.011265      0.014089
      2.24113      2.37872     18.31552         0.006119     -0.004567      0.011963
      5.05856      6.42050     18.34990        -0.004266      0.000292     -0.001662
      7.48945      1.18832     18.42582         0.002862     -0.003026      0.007028
      0.42849      7.80998     18.44450         0.003810      0.007266      0.002819
      2.54205     12.21309     18.60845         0.004595     -0.013145      0.000222
     -0.60658     10.82851     18.65090         0.000700     -0.015232      0.006789
      3.84289      9.29820     18.69489         0.000025     -0.000107      0.001567
      0.46984      2.83948      8.11253         0.000790     -0.009843     -0.003911
      4.82175      1.47260     13.98269        -0.006018     -0.051309      0.495834
      5.40746     10.89410     14.04535        -0.035951     -0.047484      0.532454
      2.54292      7.98130     14.22557         0.021222      0.011607      0.407938
      7.06028      6.43438     20.01340         0.056416      0.020115     -0.047021
      0.35134      2.89538     20.08531        -0.012441      0.031067      0.004916
      4.68660     12.30134      8.45520        -0.003721     -0.020075     -0.008973
      4.43993      2.65260      8.66951        -0.024317      0.035970      0.002376
      7.91884      4.21811     14.20241        -0.034343      0.075597      0.592069
      6.91527      6.89742     14.21427         0.002358      0.059934      0.566009
      7.09027     11.47593     10.68757        -0.007523      0.013507     -0.023797
      3.25171      0.23549     10.73473        -0.000430      0.010888     -0.019635
      6.86633      1.63741     10.86061         0.002334      0.002081     -0.026617
      3.53042     10.05870     10.86507         0.004346      0.014194     -0.025486
     -0.01053      8.67964     11.03084        -0.002116      0.005861     -0.009042
      2.19128      3.06285     11.14023        -0.007073     -0.010318     -0.014774
      5.79290      4.45640     11.18310         0.002685     -0.012451     -0.020536
      4.63905      7.27387     11.14197         0.001145     -0.002722     -0.016635
      1.12608      5.88376     11.23363        -0.011809     -0.015248     -0.017044
      1.96473      3.74596     16.83343        -0.017825     -0.017548     -0.043206
      5.52833      5.17667     16.86413         0.013343     -0.004190     -0.037082
      0.90028      6.55298     16.97399        -0.006729     -0.015802     -0.028165
      6.63726      2.33201     17.02786         0.013649     -0.016625     -0.046577
      3.08521      0.93130     17.23593        -0.009487      0.003439     -0.034417
      4.45016      7.98067     17.27355        -0.005596      0.009821     -0.009209
     -0.17731      9.34678     17.32946         0.002906      0.020913     -0.022083
      6.92175     12.20260     17.35189        -0.001182      0.013190     -0.038230
      3.37108     10.80352     17.46602         0.000762      0.005028     -0.016391
      5.82544      9.17664      8.26156        -0.002024     -0.004087      0.002629
      1.14122     11.11983     13.26216        -0.095021     -0.042910      0.709564
      0.69167      1.44624     14.11241        -0.038131      0.047828      1.045611
      4.25245      3.37726     19.53279         0.002372      0.002050     -0.001078
 -----------------------------------------------------------------------------------
    total drift:                                0.025898      0.038997     -0.166338
```

The whole job in r²SCAN+rVV10, with the crystal's run, took 181 minutes on a machine with 16 CPU cores. For each point the relaxation's driver returned the following. Its force is the largest on a free atom, after the crystal's are taken off.

| Point | Energy (eV) | Work added back (eV) | Largest force (eV/Å) | Surface energy (J/m²) | Expected further fall (J/m²) | Electronic cycles |
| --- | --- | --- | --- | --- | --- | --- |
| 1 | −1293.1060 | −0.0019 | 0.337 | 0.5340 | 0.0034 | 13 |
| 2 | −1293.1465 | −0.0022 | 0.080 | 0.5308 | 0.0004 | 5 |

At the lowest point, γ = (E_slab + W − N e_crystal)/2A = (−1293.1465 + (−0.0022) − 90 × (−14.44497))/(2 × 104.12) = 0.03313 eV/Å², or 0.531 J/m². PET-MAD gave 0.568. The largest force on a held atom is 1.05 eV/Å. The relaxation ends here, since a further step is expected to gain under 0.004 J/m².

To test the thickness, the same cut is relaxed in PET-MAD with more repeats and a deeper skin of free atoms, in the cut's own symmetry. It returned:

| Atoms | Thickness (Å) | Energy (eV) | Crystal's energy per atom (eV) | γ (J/m²) |
| --- | --- | --- | --- | --- |
| 90 | 12.26 | −554.3537 | −6.241552 | 0.5683 |
| 135 | 18.42 | −835.4151 | −6.241552 | 0.5536 |

Once relaxed it has Rb and Tl outermost on top and Rb, Tl and Ag below. The atom that moved most is Ag 66, by 0.94 Å. The atoms are numbered in the order of VASP's output. In the table x and y lie in the face and z is the height above the slab's middle, all in Å. The move is from the atom's place in the crystal, and a positive outward move is away from the middle. Neighbours are counted out to the bonds' cutoffs.

| Atom | x | y | z | Move | Outward | Neighbours in the crystal, as cut and relaxed |
| --- | --- | --- | --- | --- | --- | --- |
| Li 1 | 7.040 | 6.439 | −4.552 | 0.108 | +0.101 | 4, 4, 4 |
| Li 2 | 3.451 | 5.073 | −1.130 | held |  | 4, 4, 4 |
| Li 3 | 1.061 | 11.394 | 1.711 | held |  | 4, 4, 4 |
| Li 4 | 5.714 | 10.076 | 4.883 | 0.167 | −0.149 | 4, 4, 4 |
| O 5 | 7.506 | 0.330 | −4.689 | 0.065 | +0.007 | 4, 4, 4 |
| O 6 | 2.802 | 11.392 | −4.608 | 0.054 | −0.002 | 4, 3, 3 |
| O 7 | 2.646 | 1.769 | −4.535 | 0.059 | +0.007 | 4, 4, 4 |
| O 8 | −0.344 | 10.038 | −4.521 | 0.038 | +0.008 | 4, 3, 3 |
| O 9 | 6.314 | 3.179 | −4.442 | 0.139 | +0.028 | 4, 4, 4 |
| O 10 | 3.814 | 8.457 | −4.348 | 0.052 | +0.021 | 5, 3, 3 |
| O 11 | 0.710 | 7.256 | −4.238 | 0.048 | +0.026 | 5, 3, 3 |
| O 12 | 5.101 | 5.785 | −4.219 | 0.048 | +0.027 | 4, 3, 3 |
| O 13 | 1.849 | 4.560 | −4.177 | 0.045 | +0.016 | 4, 3, 3 |
| O 14 | 5.318 | 10.707 | −3.899 | 0.010 | +0.001 | 4, 4, 4 |
| O 15 | 5.042 | 0.998 | −3.642 | 0.168 | −0.121 | 4, 4, 4 |
| O 16 | 6.420 | 7.945 | −3.587 | 0.078 | +0.077 | 4, 4, 4 |
| O 17 | 7.560 | 5.188 | −3.259 | 0.032 | +0.028 | 3, 3, 3 |
| O 18 | 0.432 | 2.331 | −3.235 | 0.064 | +0.056 | 3, 3, 3 |
| O 19 | 0.658 | 12.164 | −2.990 | 0.054 | +0.040 | 3, 3, 3 |
| O 20 | 1.753 | 9.454 | −2.578 | 0.038 | +0.036 | 4, 4, 4 |
| O 21 | 3.985 | 3.787 | −2.520 | 0.057 | +0.046 | 4, 4, 4 |
| O 22 | 2.908 | 6.542 | −2.317 | 0.036 | +0.033 | 4, 4, 4 |
| O 23 | 7.176 | 0.102 | −2.049 | held |  | 5, 5, 5 |
| O 24 | 3.280 | 11.640 | −2.015 | held |  | 5, 5, 5 |
| O 25 | 7.362 | 10.114 | −1.932 | held |  | 4, 4, 4 |
| O 26 | 2.799 | 1.500 | −1.897 | held |  | 4, 4, 4 |
| O 27 | 4.395 | 8.912 | −1.807 | held |  | 4, 4, 4 |
| O 28 | 6.413 | 2.929 | −1.780 | held |  | 4, 4, 4 |
| O 29 | 0.277 | 7.278 | −1.607 | held |  | 4, 4, 4 |
| O 30 | 5.376 | 5.926 | −1.569 | held |  | 4, 4, 4 |
| O 31 | 1.515 | 4.361 | −1.534 | held |  | 4, 4, 4 |
| O 32 | 1.619 | 5.251 | 1.480 | held |  | 4, 4, 4 |
| O 33 | 5.873 | 3.602 | 1.553 | held |  | 4, 4, 4 |
| O 34 | 4.969 | 6.718 | 1.634 | held |  | 4, 4, 4 |
| O 35 | 2.780 | 2.294 | 1.650 | held |  | 4, 4, 4 |
| O 36 | 0.230 | 8.077 | 1.748 | held |  | 4, 4, 4 |
| O 37 | 6.863 | 0.690 | 1.835 | held |  | 5, 5, 5 |
| O 38 | 3.015 | 12.199 | 1.951 | held |  | 5, 5, 5 |
| O 39 | 7.334 | 10.733 | 1.970 | held |  | 4, 4, 4 |
| O 40 | 4.121 | 9.530 | 2.002 | held |  | 4, 4, 4 |
| O 41 | 0.192 | 2.968 | 2.223 | 0.042 | −0.041 | 4, 4, 4 |
| O 42 | 7.346 | 5.792 | 2.360 | 0.046 | −0.039 | 4, 4, 4 |
| O 43 | 1.285 | 0.231 | 2.605 | 0.056 | −0.048 | 4, 4, 4 |
| O 44 | 1.598 | 10.096 | 2.889 | 0.046 | −0.042 | 3, 3, 3 |
| O 45 | 2.679 | 7.292 | 2.883 | 0.101 | −0.101 | 3, 3, 3 |
| O 46 | 3.768 | 4.395 | 3.226 | 0.013 | +0.013 | 3, 3, 3 |
| O 47 | 4.839 | 1.771 | 3.592 | 0.067 | −0.028 | 4, 3, 3 |
| O 48 | 6.242 | 8.692 | 3.674 | 0.045 | −0.015 | 4, 4, 4 |
| O 49 | 5.162 | 11.521 | 3.826 | 0.065 | −0.053 | 4, 3, 3 |
| O 50 | 1.194 | 5.000 | 4.114 | 0.043 | +0.001 | 5, 4, 4 |
| O 51 | 6.386 | 3.911 | 4.166 | 0.029 | +0.019 | 5, 5, 5 |
| O 52 | 2.241 | 2.379 | 4.237 | 0.014 | +0.006 | 4, 4, 4 |
| O 53 | 5.059 | 6.420 | 4.271 | 0.013 | +0.006 | 4, 3, 3 |
| O 54 | 7.489 | 1.188 | 4.347 | 0.019 | −0.009 | 4, 3, 3 |
| O 55 | 0.428 | 7.810 | 4.366 | 0.059 | −0.017 | 4, 3, 3 |
| O 56 | 2.542 | 12.213 | 4.530 | 0.027 | −0.026 | 4, 2, 2 |
| O 57 | −0.607 | 10.829 | 4.572 | 0.045 | −0.021 | 4, 3, 3 |
| O 58 | 3.843 | 9.298 | 4.616 | 0.063 | −0.012 | 4, 3, 3 |
| Rb 59 | 0.470 | 2.839 | −5.966 | 0.293 | −0.049 | 9, 5, 5 |
| Rb 60 | 4.822 | 1.473 | −0.096 | held |  | 9, 9, 9 |
| Rb 61 | 5.407 | 10.894 | −0.034 | held |  | 8, 8, 8 |
| Rb 62 | 2.543 | 7.981 | 0.147 | held |  | 9, 9, 9 |
| Rb 63 | 7.060 | 6.434 | 5.935 | 0.139 | −0.132 | 9, 5, 5 |
| Rb 64 | 0.351 | 2.895 | 6.006 | 0.297 | −0.122 | 8, 4, 4 |
| Ag 65 | 4.687 | 12.301 | −5.624 | 0.559 | −0.415 | 6, 4, 4 |
| Ag 66 | 4.440 | 2.653 | −5.409 | 0.944 | −0.618 | 5, 3, 3 |
| Ag 67 | 7.919 | 4.218 | 0.124 | held |  | 6, 6, 6 |
| Ag 68 | 6.915 | 6.897 | 0.135 | held |  | 5, 5, 5 |
| Sb 69 | 7.090 | 11.476 | −3.391 | 0.026 | −0.022 | 8, 8, 8 |
| Sb 70 | 3.252 | 0.235 | −3.344 | 0.048 | −0.041 | 8, 8, 8 |
| Sb 71 | 6.866 | 1.637 | −3.218 | 0.061 | −0.058 | 8, 8, 8 |
| Sb 72 | 3.530 | 10.059 | −3.214 | 0.042 | −0.006 | 8, 8, 8 |
| Sb 73 | −0.011 | 8.680 | −3.048 | 0.025 | +0.020 | 8, 8, 8 |
| Sb 74 | 2.191 | 3.063 | −2.939 | 0.065 | −0.058 | 8, 8, 8 |
| Sb 75 | 5.793 | 4.456 | −2.896 | 0.058 | −0.028 | 8, 8, 8 |
| Sb 76 | 4.639 | 7.274 | −2.937 | 0.033 | +0.030 | 8, 8, 8 |
| Sb 77 | 1.126 | 5.884 | −2.845 | 0.040 | +0.034 | 8, 8, 8 |
| Sb 78 | 1.965 | 3.746 | 2.755 | 0.014 | +0.006 | 8, 8, 8 |
| Sb 79 | 5.528 | 5.177 | 2.785 | 0.017 | +0.008 | 8, 8, 8 |
| Sb 80 | 0.900 | 6.553 | 2.895 | 0.009 | +0.009 | 8, 8, 8 |
| Sb 81 | 6.637 | 2.332 | 2.949 | 0.019 | +0.006 | 8, 8, 8 |
| Sb 82 | 3.085 | 0.931 | 3.157 | 0.036 | +0.023 | 8, 8, 8 |
| Sb 83 | 4.450 | 7.981 | 3.195 | 0.039 | +0.029 | 8, 8, 8 |
| Sb 84 | −0.177 | 9.347 | 3.251 | 0.018 | +0.012 | 8, 8, 8 |
| Sb 85 | 6.922 | 12.203 | 3.273 | 0.020 | +0.018 | 8, 8, 8 |
| Sb 86 | 3.371 | 10.804 | 3.387 | 0.037 | +0.036 | 8, 8, 8 |
| Tl 87 | 5.825 | 9.177 | −5.817 | 0.312 | −0.312 | 6, 4, 4 |
| Tl 88 | 1.141 | 11.120 | −0.817 | held |  | 4, 4, 4 |
| Tl 89 | 0.692 | 1.446 | 0.034 | held |  | 6, 6, 6 |
| Tl 90 | 4.252 | 3.377 | 5.454 | 0.111 | +0.108 | 4, 4, 4 |

These are the cut slab's bonds that have an atom within 2 Å of the outermost ones, with the same pairs of atoms after relaxing.

| Bond | Count | Mean and range as cut (Å) | Relaxed (Å) |
| --- | --- | --- | --- |
| Ag–O | 7 | 2.576 (2.46 to 2.84) | 2.339 (2.17 to 2.49) |
| Li–O | 8 | 2.002 (1.85 to 2.15) | 1.977 (1.87 to 2.08) |
| Rb–O | 14 | 2.998 (2.71 to 3.44) | 2.897 (2.60 to 3.30) |
| Sb–O | 36 | 2.014 (1.98 to 2.09) | 2.015 (1.97 to 2.10) |
| Tl–O | 8 | 2.651 (2.41 to 2.96) | 2.552 (2.50 to 2.62) |

Over the orderings F1-1 and F1-12, which stand for 100% of the weight at 300 K, the lowest face in DFT averages 0.51 J/m², with a spread of 0.01. The weighted mean is (0.777 × 0.505 + 0.219 × 0.531)/0.996 = 0.511 J/m².

### Result

The one face calculated in r²SCAN+rVV10, (101), has 0.50 ± 0.06 J/m², with Rb and Tl outermost on top and Rb, Tl and Ag below. Its cut breaks 13 Rb–O bonds, 4 Ag–O bonds and 4 Tl–O bonds in each surface cell. Making two such faces takes 2γ = 1.01 J/m², or 63 meV/Å². PET-MAD gives 0.54 for it. The error bars cover further relaxation, the thickness, a rearrangement that molecules set off and the mesh. They don't cover the functional's own error. In PET-MAD the 13 faces run from 0.54 to 1.59 J/m².

By PET-MAD's energies the equilibrium crystal has the most area on (101) (35% of its area), (100) (13%) and (001) (12%), with a mean of 0.87 J/m².

### Limits

The faces are clean, in vacuum and at 0 K, and have the crystal's own composition. A rearrangement that one shake missed, a reconstruction in a larger cell, another termination or adsorbed molecules could lower them. The two sides of (101) differ, so its energy is their mean. In PET-MAD an atom moves over 2 Å on (001), (0 1 −1), (010), (110), (120), (012), (−1 1 3), (011) and (2 1 −3), which may be a reaction. DFT didn't check that, and the ranking depends on it. Spin–orbit coupling is left out, though it is strong in Tl.

On (101) of F1-12 the slab's unlike sides leave an electric field in its middle, so γ in DFT may change with the thickness by more than PET-MAD's test and the ± show.

Further known sources of error: the slab's atoms that were held still.

## Adsorption of small molecules on Rb₃Li₂Tl₂Ag₂Sb₉O₂₇, polymorph F1

### Set-up

The slabs are cut from F1-1, the ordering of polymorph F1 that stands for the most weight at 300 K, 78%. Its indices are those of the surface energies.

The adsorption energy is E = E_both − E_slab − E_molecule, which is negative where the molecule binds. It bears on how the crystal takes to air, and on its use as a sensor or a catalyst.

The face is (101), on its best cut. It is the upper side of the (101) slab, whose other side differs and isn't searched. It is in a slab of 90 atoms whose surface cell is 8.23 by 12.73 Å at 86.2°, with one molecule in it. The sites are searched in PET-MAD, an open machine-learned potential trained on r²SCAN, with the D3 dispersion correction added. In each try the molecule is turned at random, lowered at a random place until it touches, and relaxed together with 31 of the slab's atoms. Those over 4 Å under the top are held. Water is also started split, as OH and H. A molecule counts as split if its own bonds have changed. After each try the molecule is taken away and the face relaxed again. If that lies over 0.05 eV under the clean face, the molecule has also set off a change of the face, and E_slab is the changed face's energy. A try doesn't count if it gains over 6 eV, if it only swaps an H with the slab, or if the molecule or a piece of it ends over 4.5 Å from the slab.

### The search

PET-MAD returned −554.7201 eV for the clean slab, and the following for the molecules alone.

| Molecule | Energy (eV) | Bonds (Å) |
| --- | --- | --- |
| H₂O | −15.3019 | O–H 0.96, O–H 0.96 |
| CO₂ | −24.7570 | C–O 1.16, C–O 1.16 |
| CO | −16.0395 | O–C 1.13 |
| NH₃ | −20.7768 | N–H 1.01, N–H 1.01, N–H 1.01 |

#### H₂O

The contacts are the shortest distance from each of the molecule's elements to the slab, and name the molecule's atom first. The height is its mean above the face's outermost atom.

| Started | Ended | Energy (eV) | E_slab (eV) | Adsorption energy (eV) | Its bonds (Å) | Closest contacts (Å) | Height (Å) | Face's largest move (Å) | Counts |
| --- | --- | --- | --- | --- | --- | --- | --- | --- | --- |
| whole | whole | −571.2914 | −554.7201 | −1.269 | O–H 0.98, O–H 0.99 | H–O 1.72, O–Li 2.09 | −0.35 | 0.21 | yes |
| whole | whole | −571.2912 | −554.7201 | −1.269 | O–H 0.98, O–H 0.99 | H–O 1.72, O–Li 2.09 | −0.36 | 0.21 | yes |
| whole | whole | −571.2865 | −554.7201 | −1.264 | O–H 0.98, O–H 0.99 | H–O 1.72, O–Li 2.09 | −0.28 | 0.22 | yes |
| whole | whole | −571.1130 | −554.7201 | −1.091 | O–H 0.98, O–H 0.98 | H–O 1.98, O–Li 2.18 | −0.08 | 0.36 | yes |
| split | whole | −571.1129 | −554.7201 | −1.091 | O–H 0.98, O–H 0.98 | H–O 1.98, O–Li 2.20 | −0.08 | 0.35 | yes |
| whole | whole | −571.0793 | −554.7201 | −1.057 | O–H 0.97, O–H 0.98 | H–O 1.84, O–O 2.75 | −0.06 | 0.47 | yes |
| whole | whole | −571.0617 | −554.7201 | −1.040 | O–H 0.96, O–H 1.00 | H–O 1.59, O–O 2.57 | 0.58 | 0.21 | yes |
| split | whole | −570.9624 | −554.7201 | −0.940 | O–H 0.97, O–H 0.98 | H–O 1.91, O–Li 2.11 | −0.09 | 0.15 | yes |
| whole | whole | −570.8645 | −554.7201 | −0.842 | O–H 0.96, O–H 0.98 | H–O 1.78, O–O 2.67 | 0.53 | 0.30 | yes |
| whole | whole | −570.8603 | −554.7201 | −0.838 | O–H 0.96, O–H 0.98 | H–O 1.79, O–O 2.67 | 0.48 | 0.31 | yes |
| whole | whole | −570.8501 | −554.7201 | −0.828 | O–H 0.97, O–H 0.97 | H–O 1.90, O–O 2.71 | 0.37 | 0.31 | yes |
| whole | whole | −570.8485 | −554.7201 | −0.826 | O–H 0.97, O–H 0.97 | H–O 1.94, O–O 2.73 | 0.35 | 0.33 | yes |
| whole | whole | −570.8382 | −554.7201 | −0.816 | O–H 0.96, O–H 1.01 | H–O 1.57, O–O 2.58 | 0.62 | 0.28 | yes |
| whole | whole | −570.4524 | −554.7201 | −0.430 | O–H 0.96, O–H 0.97 | H–Tl 2.74, O–Rb 2.96 | 2.48 | 0.13 | yes |
| split | whole | −570.4446 | −554.7201 | −0.423 | O–H 0.96, O–H 0.97 | H–Tl 2.73, O–Rb 3.00 | 2.58 | 0.09 | yes |
| whole | whole | −570.4340 | −554.7201 | −0.412 | O–H 0.96, O–H 0.97 | H–Tl 2.75, O–Rb 2.92 | 2.60 | 0.16 | yes |
| split | whole | −570.4334 | −554.7201 | −0.411 | O–H 0.96, O–H 0.97 | H–Tl 2.75, O–Rb 2.95 | 2.67 | 0.10 | yes |
| split | whole | −570.4301 | −554.7201 | −0.408 | O–H 0.96, O–H 0.97 | H–Tl 2.80, O–Rb 2.95 | 2.76 | 0.10 | yes |
| whole | whole | −570.2221 | −554.7201 | −0.200 | O–H 0.96, O–H 0.96 | O–Rb 3.03, H–Rb 3.67 | 3.31 | 0.28 | yes |
| split | split | −570.0302 | −554.7201 | −0.008 | O–H 0.96 | H–O 0.98, O–Rb 2.61 | 0.79 | 0.41 | yes |
| split | split | −570.0256 | −554.7201 | −0.004 | O–H 0.96 | H–O 0.98, O–Rb 2.60 | 0.68 | 0.62 | yes |
| split | split | −569.6649 | −554.7201 | 0.357 | O–H 0.96 | H–O 0.98, O–Li 1.80 | 0.52 | 2.22 | yes |
| split | split | −570.0285 | −555.0982 | 0.372 | O–H 0.96 | H–O 1.02, O–Li 1.83 | −0.72 | 2.57 | yes |
| split | split | −568.5843 | −554.7201 | 1.438 | O–H 1.01 | H–O 0.97, O–Sb 1.95 | −0.90 | 1.42 | yes |
| split | split | −566.7118 | −554.7201 | 3.310 | O–H 0.96 | O–Tl 2.06, H–Tl 2.52 | 1.53 | 0.47 | yes, though still falling |
| split | split | −566.3568 | −554.7201 | 3.665 | O–H 0.96 | H–Tl 1.67, O–Sb 2.08 | −0.10 | 0.44 | yes |
| split | split | −565.8628 | −554.7201 | 4.159 | O–H 1.00 | O–O 1.45, H–O 1.74 | −0.19 | 0.29 | yes |
| split | split | −564.9335 | −554.7201 | 5.089 | O–H 0.99 | H–O 1.81, O–O 2.77 | 0.47 | 0.34 | yes, though still falling |

#### CO₂

| Started | Ended | Energy (eV) | E_slab (eV) | Adsorption energy (eV) | Its bonds (Å) | Closest contacts (Å) | Height (Å) | Face's largest move (Å) | Counts |
| --- | --- | --- | --- | --- | --- | --- | --- | --- | --- |
| whole | whole | −580.2753 | −554.7201 | −0.798 | C–O 1.16, C–O 1.17 | C–O 2.67, O–O 2.94 | 0.67 | 0.05 | yes |
| whole | whole | −580.2023 | −554.7201 | −0.725 | C–O 1.16, C–O 1.16 | O–Li 2.24, C–O 2.59 | 0.63 | 0.23 | yes |
| whole | whole | −580.1573 | −554.7201 | −0.680 | C–O 1.16, C–O 1.16 | O–Li 2.19, C–O 2.76 | 0.77 | 0.25 | yes |
| whole | whole | −580.1495 | −554.7201 | −0.672 | C–O 1.16, C–O 1.16 | O–Li 2.21, C–O 2.80 | 0.82 | 0.11 | yes |
| whole | whole | −580.1289 | −554.7201 | −0.652 | C–O 1.16, C–O 1.16 | C–O 2.80, O–O 3.02 | 0.94 | 0.09 | yes |
| whole | whole | −580.1206 | −554.7201 | −0.643 | C–O 1.15, C–O 1.17 | O–Li 2.13, C–Li 3.00 | 0.82 | 0.29 | yes |
| whole | whole | −580.0676 | −554.7201 | −0.591 | C–O 1.15, C–O 1.17 | O–Rb 2.94, C–O 3.28 | 1.19 | 0.30 | yes |
| whole | whole | −580.0306 | −554.7201 | −0.553 | C–O 1.15, C–O 1.16 | O–Rb 2.95, C–O 3.34 | 1.40 | 0.30 | yes |
| whole | whole | −579.8653 | −554.7201 | −0.388 | C–O 1.16, C–O 1.17 | O–Rb 3.18, C–Tl 3.53 | 3.00 | 0.07 | yes |
| whole | whole | −579.8605 | −554.7201 | −0.383 | C–O 1.15, C–O 1.17 | O–Rb 3.07, C–Tl 3.60 | 3.15 | 0.06 | yes |
| whole | whole | −579.8504 | −554.7201 | −0.373 | C–O 1.15, C–O 1.17 | O–Rb 3.03, C–Rb 3.97 | 3.00 | 0.10 | yes |
| whole | whole | −579.7620 | −554.7201 | −0.285 | C–O 1.16, C–O 1.17 | O–Rb 3.43, C–Rb 4.56 | 4.39 | 0.24 | yes |
| whole | whole | −579.7072 | −554.7201 | −0.230 | C–O 1.16, C–O 1.16 | O–Rb 3.37, C–Rb 3.57 | 3.01 | 0.26 | yes |
| whole | whole | −579.6856 | −554.7201 | −0.208 | C–O 1.16, C–O 1.17 | O–Rb 3.21, C–Rb 3.77 | 2.71 | 0.08 | yes |

#### CO

| Started | Ended | Energy (eV) | E_slab (eV) | Adsorption energy (eV) | Its bonds (Å) | Closest contacts (Å) | Height (Å) | Face's largest move (Å) | Counts |
| --- | --- | --- | --- | --- | --- | --- | --- | --- | --- |
| whole | whole | −571.1401 | −554.7201 | −0.381 | O–C 1.13 | O–Li 2.28, C–O 2.74 | 0.39 | 0.07 | yes |
| whole | whole | −571.1259 | −554.7201 | −0.366 | O–C 1.12 | C–O 2.98, O–Li 3.01 | 0.89 | 0.23 | yes |
| whole | whole | −571.1233 | −554.7201 | −0.364 | O–C 1.13 | O–Li 2.54, C–O 2.66 | 0.65 | 0.08 | yes |
| whole | whole | −571.1233 | −554.7201 | −0.364 | O–C 1.13 | O–Li 2.62, C–O 2.67 | 0.68 | 0.25 | yes |
| whole | whole | −571.1214 | −554.7201 | −0.362 | O–C 1.13 | C–O 2.73, O–O 3.01 | 0.96 | 0.16 | yes |
| whole | whole | −571.1103 | −554.7201 | −0.351 | O–C 1.12 | C–O 2.96, O–O 3.15 | 1.15 | 0.28 | yes |
| whole | whole | −571.1101 | −554.7201 | −0.350 | O–C 1.12 | C–O 2.95, O–O 3.15 | 1.13 | 0.28 | yes |
| whole | whole | −571.1086 | −554.7201 | −0.349 | O–C 1.12 | C–O 3.01, O–O 3.17 | 1.05 | 0.29 | yes |
| whole | whole | −571.0953 | −554.7201 | −0.336 | O–C 1.12 | C–O 3.02, O–O 3.07 | 1.32 | 0.28 | yes |
| whole | whole | −571.0526 | −554.7201 | −0.293 | O–C 1.13 | O–O 3.07, C–O 3.28 | 1.20 | 0.29 | yes |
| whole | whole | −571.0321 | −554.7201 | −0.273 | O–C 1.13 | O–Li 2.30, C–O 2.65 | 0.94 | 0.25 | yes |
| whole | whole | −570.9216 | −554.7201 | −0.162 | O–C 1.13 | C–Rb 3.42, O–Tl 4.03 | 3.22 | 0.05 | yes |
| whole | whole | −570.8184 | −554.7201 | −0.059 | O–C 1.13 | C–Tl 3.52, O–Rb 3.58 | 3.13 | 0.05 | yes |
| whole | whole | −570.6040 | −554.7201 | 0.156 | O–C 1.13 | C–Rb 3.36, O–Rb 3.69 | 3.30 | 0.27 | yes |

#### NH₃

| Started | Ended | Energy (eV) | E_slab (eV) | Adsorption energy (eV) | Its bonds (Å) | Closest contacts (Å) | Height (Å) | Face's largest move (Å) | Counts |
| --- | --- | --- | --- | --- | --- | --- | --- | --- | --- |
| whole | whole | −576.4231 | −554.7201 | −0.926 | N–H 1.01, N–H 1.02, N–H 1.02 | H–O 2.05, N–Li 2.23 | 0.40 | 0.34 | yes |
| whole | whole | −576.3752 | −554.7201 | −0.878 | N–H 1.01, N–H 1.02, N–H 1.02 | H–O 2.12, N–Rb 2.98 | 0.58 | 0.26 | yes |
| whole | whole | −576.3671 | −554.7201 | −0.870 | N–H 1.01, N–H 1.02, N–H 1.02 | H–O 1.91, N–Li 2.17 | 0.24 | 0.21 | yes |
| whole | whole | −576.3655 | −554.7201 | −0.869 | N–H 1.01, N–H 1.03, N–H 1.03 | H–O 1.87, N–Li 2.19 | 0.21 | 0.21 | yes |
| whole | whole | −576.3301 | −554.7201 | −0.833 | N–H 1.01, N–H 1.02, N–H 1.02 | H–O 2.11, N–O 2.89 | 0.58 | 0.31 | yes |
| whole | whole | −576.2544 | −554.7201 | −0.757 | N–H 1.01, N–H 1.02, N–H 1.02 | H–O 2.28, N–O 2.81 | 0.72 | 0.32 | yes |
| whole | whole | −576.1791 | −554.7201 | −0.682 | N–H 1.01, N–H 1.01, N–H 1.03 | H–O 1.90, N–O 2.85 | 0.72 | 0.26 | yes |
| whole | whole | −576.0546 | −554.7201 | −0.558 | N–H 1.01, N–H 1.01, N–H 1.03 | H–O 1.82, N–O 2.84 | 1.11 | 0.27 | yes |
| whole | whole | −576.0261 | −554.7201 | −0.529 | N–H 1.01, N–H 1.01, N–H 1.02 | H–O 2.03, N–O 2.83 | 0.73 | 0.39 | yes |
| whole | whole | −576.0167 | −554.7201 | −0.520 | N–H 1.01, N–H 1.02, N–H 1.02 | H–O 2.08, N–O 2.80 | 0.59 | 0.48 | yes |
| whole | whole | −575.9613 | −554.7201 | −0.464 | N–H 1.02, N–H 1.02, N–H 1.02 | H–O 2.30, N–O 3.00 | 0.58 | 0.28 | yes |
| whole | whole | −575.8812 | −554.7201 | −0.384 | N–H 1.01, N–H 1.01, N–H 1.02 | H–Tl 2.90, N–Rb 3.13 | 2.96 | 0.13 | yes |
| whole | whole | −575.8688 | −554.7201 | −0.372 | N–H 1.01, N–H 1.01, N–H 1.01 | H–Tl 3.08, N–Rb 3.11 | 2.81 | 0.24 | yes |
| whole | whole | −575.6703 | −554.7201 | −0.173 | N–H 1.01, N–H 1.01, N–H 1.01 | N–Rb 3.21, H–Rb 3.51 | 3.39 | 0.28 | yes |

For the most strongly bound try, H₂O, E = −571.2914 − (−554.7201) − (−15.3019) = −1.269 eV. The whole search took 8 minutes on a machine with 60 CPU cores.

### The check in DFT

These lowest tries are run as they are in r²SCAN+rVV10, with a dipole correction, a 600 eV cutoff and a 2×1×1 mesh. Forces remain, since DFT relaxes nothing here and the held atoms never moved. For the clean slab VASP printed:

```
       N       E                     dE             d eps       ncg     rms          rms(c)
DAV:   1    -0.129377494913E+04   -0.12938E+04   -0.57439E-01  3750   0.174E+01    0.852E-01
DAV:   2    -0.129373810360E+04    0.36846E-01   -0.34695E-01  3840   0.449E+00    0.584E-01
DAV:   3    -0.129370261350E+04    0.35490E-01   -0.58794E-02  3765   0.292E+00    0.318E-01
DAV:   4    -0.129367722579E+04    0.25388E-01   -0.31916E-02  3420   0.293E+00    0.191E-01
DAV:   5    -0.129367597968E+04    0.12461E-02   -0.43216E-02  3630   0.128E+00    0.166E-01
DAV:   6    -0.129367358476E+04    0.23949E-02   -0.66099E-03  3030   0.830E-01    0.984E-02
DAV:   7    -0.129367073283E+04    0.28519E-02   -0.70130E-03  2715   0.145E+00    0.912E-02
DAV:   8    -0.129367152964E+04   -0.79681E-03   -0.10273E-02  3345   0.413E-01    0.100E-01
DAV:   9    -0.129367163854E+04   -0.10890E-03   -0.16543E-03  2715   0.216E-01    0.114E-01
DAV:  10    -0.129367166288E+04   -0.24339E-04   -0.44508E-04  1860   0.120E-01
   1 F= -.12936717E+04 E0= -.12936717E+04  d E =-.983532E-19

  FREE ENERGIE OF THE ION-ELECTRON SYSTEM (eV)
  ---------------------------------------------------
  free  energy   TOTEN  =     -1293.67166288 eV

  energy  without entropy=    -1293.67166288  energy(sigma->0) =    -1293.67166288

 dipolmoment           0.000000      0.000000      0.465415 electrons x Angstroem
```

With H₂O:

```
       N       E                     dE             d eps       ncg     rms          rms(c)
DAV:   1    -0.131012841270E+04   -0.13101E+04   -0.88837E-01  3555   0.173E+01    0.791E+00
DAV:   2    -0.130994006708E+04    0.18835E+00   -0.37230E+00  3825   0.496E+00    0.556E+00
DAV:   3    -0.130995397798E+04   -0.13911E-01   -0.88217E-02  3915   0.126E+00    0.552E+00
DAV:   4    -0.130991989002E+04    0.34088E-01   -0.20969E-02  3165   0.249E+00    0.429E+00
DAV:   5    -0.130991754712E+04    0.23429E-02   -0.19547E-01  3585   0.698E+00    0.860E-01
DAV:   6    -0.130990523983E+04    0.12307E-01   -0.11312E-01  3570   0.484E+00    0.162E+00
DAV:   7    -0.130990734934E+04   -0.21095E-02   -0.30598E-02  3840   0.851E-01    0.136E+00
DAV:   8    -0.130990671798E+04    0.63137E-03   -0.66490E-03  3240   0.696E-01    0.634E-01
DAV:   9    -0.130990636856E+04    0.34941E-03   -0.30959E-03  3120   0.340E-01    0.378E-01
DAV:  10    -0.130990613580E+04    0.23277E-03   -0.19269E-03  2940   0.468E-01    0.182E-01
DAV:  11    -0.130990573670E+04    0.39909E-03   -0.15190E-03  2715   0.589E-01    0.126E-01
DAV:  12    -0.130990557321E+04    0.16349E-03   -0.90035E-04  2415   0.202E-01    0.144E-01
DAV:  13    -0.130990563077E+04   -0.57556E-04   -0.52751E-04  2295   0.257E-01
   1 F= -.13099056E+04 E0= -.13099056E+04  d E =-.125464E-15

  FREE ENERGIE OF THE ION-ELECTRON SYSTEM (eV)
  ---------------------------------------------------
  free  energy   TOTEN  =     -1309.90563077 eV

  energy  without entropy=    -1309.90563077  energy(sigma->0) =    -1309.90563077

 dipolmoment           0.000000      0.000000      0.764946 electrons x Angstroem

 POSITION                                       TOTAL-FORCE (eV/Angst)
 -----------------------------------------------------------------------------------
      0.40776      2.63335     19.86104         0.044705      0.003761      0.065310
      7.27206      3.15439     19.72879        -0.072404      0.069771      0.081716
      3.30766      1.28182      9.65239         0.013537      0.024685      0.070048
      6.53386      9.61588     12.62622        -0.078588      0.187846      0.487230
      6.37699      9.29533     15.84403         0.013442     -0.012536      0.078437
      0.54294      4.84741     18.98871        -0.003307      0.013864      0.095542
      3.76850      7.54181      9.74210        -0.003638      0.095222      0.004238
      8.24017      9.07310      9.87739         0.028421      0.043399     -0.067154
      4.96759     10.42511      9.85849        -0.017104      0.011094     -0.115388
      7.26469      6.15245      9.85449         0.069980      0.038605     -0.037997
      2.60846      4.75650      9.86373        -0.014766      0.037798     -0.025492
      0.97021     11.98833      9.98578         0.011738     -0.035670     -0.096031
      5.22773      0.51730     10.00426        -0.006228     -0.043565     -0.108340
      1.37595      2.01192     10.01790        -0.037601     -0.058411     -0.112018
      6.46888      3.25712     10.05085        -0.000140     -0.029283     -0.062662
      3.53703     12.53062     10.69850        -0.004231     -0.035937     -0.084064
      5.01069      5.48308     10.90726        -0.018720      0.035813     -0.064364
      3.88396      2.64652     10.78217        -0.040190     -0.026512     -0.082375
      2.45928      9.75728     10.75575        -0.015524      0.033298     -0.114962
      6.05979      8.36797     11.36763        -0.001557      0.034372     -0.082410
      1.40895      6.88113     11.15747        -0.017418      0.060987     -0.063217
      7.10914     11.14220     11.72931         0.021509      0.001582     -0.108115
      0.37986      4.15756     11.67825         0.002108      0.009067     -0.098097
      7.41460      1.29239     11.95461         0.039715     -0.049838     -0.123329
      3.74844      7.63190     12.42075        -0.543685      0.191213     -0.192133
      4.70653     10.39175     12.49684        -0.176831      0.115248     -0.329794
      7.17083      6.25955     12.51693         0.440210      0.042435     -0.107562
      8.39468      9.00813     12.53006         0.177142     -0.262509     -0.238798
      2.89119      4.73056     12.53859        -0.243996      0.007823     -0.243356
      1.50336     11.70324     12.56832         0.056400      0.077584     -0.507316
      4.75688      0.62227     12.60441         0.032667     -0.039219     -0.351256
      1.80387      1.85523     12.62364         0.004860     -0.121571     -0.298390
      5.89163      3.50557     12.63448         0.191084     -0.386058     -0.069396
      5.90696      2.91266     15.88319        -0.010089      0.013695     -0.185514
      2.37409      4.36339     15.98888         0.075256     -0.034403     -0.319138
      7.26831      5.74184     15.99249        -0.028296      0.182002     -0.405222
      1.51858      1.38923     16.01414         0.077510     -0.002203     -0.024407
      4.64546      0.13215     16.05068        -0.164537     -0.014970     -0.224201
      3.21104      7.32914     16.12712        -0.033971     -0.099665     -0.186560
      8.33860      8.54294     16.12834         0.088251     -0.101608     -0.497694
      4.46692     10.01721     16.16158        -0.027802      0.133174     -0.285089
      1.34856     11.24220     16.19131         0.051814      0.002369     -0.143169
      5.81888      7.84740     16.85391        -0.029796     -0.056341     -0.034240
      7.28499      0.84573     16.87004         0.000459     -0.027618     -0.011932
      6.95772     10.70498     16.86152         0.028199     -0.004182      0.062566
      4.74238      5.11223     16.91658         0.015860      0.020009     -0.094181
      8.35438      3.68105     17.35039        -0.012562      0.003444     -0.093709
      3.69024      2.18643     17.57305         0.031734      0.013958     -0.098275
      1.13645      6.37205     17.82436        -0.038374      0.061844     -0.132197
      3.41576     12.08519     18.03557        -0.006094     -0.065529     -0.033290
      2.28905      9.30035     18.03625        -0.016489     -0.006883      0.013853
      6.00919      2.97562     18.56888        -0.050755     -0.051023     -0.194270
      6.93909      5.70694     18.61484         0.014845      0.085611     -0.138626
      1.19920      1.59620     18.65896        -0.030310     -0.094461     -0.139339
      2.48445      4.30168     18.67275        -0.009089     -0.005722     -0.131827
      5.17852      0.05596     18.64207        -0.031106     -0.047466     -0.094931
      3.75288      7.02356     18.70799         0.008749      0.087055     -0.125905
      7.88367      8.63768     18.71469         0.035909      0.077933     -0.038562
      4.88768      9.87358     18.74470        -0.033865      0.099177      0.008784
      0.80861     11.51439     18.75174         0.025613     -0.048583      0.026613
      8.08325      3.34098     20.26111         0.009614     -0.041792     -0.071449
      4.96766      4.83708      8.32976         0.010514      0.042161     -0.055266
      1.19372      6.40332     14.21697        -0.019488      0.026437      0.310509
      2.52904      9.66391     14.23186         0.000786      0.066469      0.384138
      7.67535     12.35232     14.36045        -0.027467      0.004719      0.357325
      3.37080      1.26765     20.20431         0.074028      0.054976      0.103663
      4.94398      5.30956     20.30378        -0.030467     -0.177281      0.176339
      0.83375      5.47348      8.92941        -0.010722     -0.071772     -0.045307
      1.82378      8.21736      8.88681         0.018257      0.005954     -0.070410
      3.19627      1.00474     14.38137         0.050984     -0.084962      0.353249
      4.17190      3.74760     14.41947         0.017924      0.010359      0.412771
      4.26378      9.01798     11.06753         0.102841     -0.129130      0.171857
      3.25203      6.17108     11.18687         0.103216     -0.080402      0.183140
      7.81357      7.59414     11.17557        -0.090539     -0.104985      0.179518
      8.88361     10.47376     11.22558        -0.047983      0.018618      0.189426
      5.33602     11.85514     11.24502         0.001042      0.078345      0.181710
      6.75823      4.74365     11.31748        -0.049335     -0.052748      0.160243
      2.12488      3.34557     11.29815         0.003877     -0.012867      0.161818
      0.90726      0.55897     11.33502         0.031860      0.107759      0.163994
      5.65702      1.94888     11.34247        -0.041975      0.128258      0.131659
      6.51604      4.33327     17.18478         0.049307      0.009939      0.253054
      5.49348      1.48436     17.28942         0.000128      0.000953      0.244899
      1.91759      2.89352     17.29609         0.032494      0.056852      0.287800
      2.94365      5.76920     17.37151        -0.042617     -0.053898      0.252805
      7.61508      7.17307     17.42252         0.049512     -0.062609      0.157818
      0.78354      0.07241     17.42083        -0.062040      0.102862      0.164342
      5.18893     11.40034     17.45325         0.035487      0.089704      0.116722
      4.05208      8.56374     17.49545        -0.015678     -0.094787      0.126657
      8.70529      9.98679     17.50988         0.000286      0.010253      0.050295
      2.89207     11.11082      8.54828         0.017253      0.052449      0.118103
      8.13001      3.02258     14.19332         0.020281     -0.024503      0.618494
      5.24962      6.44532     14.41895         0.033353     -0.028692      0.802259
      2.75521     10.51351     20.12572        -0.007378     -0.000610     -0.150217
 -----------------------------------------------------------------------------------
    total drift:                               -0.034298      0.018937     -0.893730
```

For H₂O alone:

```
  FREE ENERGIE OF THE ION-ELECTRON SYSTEM (eV)
  ---------------------------------------------------
  free  energy   TOTEN  =       -15.06444121 eV

  energy  without entropy=      -15.06444121  energy(sigma->0) =      -15.06444121
```

So E = −1309.9056 − (−1293.6717) − (−15.0644) = −1.170 eV, against PET-MAD's −1.269. The largest force on the molecule's atoms is 0.13 eV/Å.

With NH₃:

```
       N       E                     dE             d eps       ncg     rms          rms(c)
DAV:   1     0.294866835683E+05    0.29487E+05   -0.15068E+05  3510   0.126E+04
DAV:   2     0.121780545981E+05   -0.17309E+05   -0.15104E+05  2100   0.231E+03
DAV:   3     0.447310559087E+04   -0.77049E+04   -0.71927E+04  1995   0.695E+02
DAV:   4     0.733785922996E+03   -0.37393E+04   -0.34408E+04  3675   0.676E+02
DAV:   5    -0.782898287184E+03   -0.15167E+04   -0.13941E+04  3870   0.615E+02
DAV:   6    -0.140513215874E+04   -0.62223E+03   -0.58162E+03  3945   0.492E+02    0.150E+03
DAV:   7    -0.131775729625E+04    0.87375E+02   -0.21131E+03  3900   0.312E+02    0.573E+02
DAV:   8    -0.134551292045E+04   -0.27756E+02   -0.55393E+02  3855   0.125E+02    0.369E+02
DAV:   9    -0.132648169958E+04    0.19031E+02   -0.18483E+02  3960   0.919E+01    0.133E+02
DAV:  10    -0.131009566673E+04    0.16386E+02   -0.20876E+02  3960   0.134E+02    0.101E+02
DAV:  11    -0.132220683718E+04   -0.12111E+02   -0.10973E+02  3960   0.508E+01    0.181E+02
DAV:  12    -0.132722196123E+04   -0.50151E+01   -0.24178E+01  3825   0.310E+01    0.236E+02
DAV:  13    -0.131867983380E+04    0.85421E+01   -0.19666E+01  3450   0.459E+01    0.224E+02
DAV:  14    -0.131570917640E+04    0.29707E+01   -0.16204E+01  3840   0.328E+01    0.211E+02
DAV:  15    -0.131682652521E+04   -0.11173E+01   -0.11841E+01  3945   0.131E+01    0.224E+02
DAV:  16    -0.131718578085E+04   -0.35926E+00   -0.28602E+00  3930   0.772E+00    0.228E+02
DAV:  17    -0.131728204957E+04   -0.96269E-01   -0.90225E-01  3900   0.809E+00    0.235E+02
DAV:  18    -0.131735833696E+04   -0.76287E-01   -0.50531E-01  3750   0.400E+00    0.241E+02
DAV:  19    -0.132203167875E+04   -0.46733E+01   -0.16217E+01  3750   0.193E+01    0.161E+02
DAV:  20    -0.132180895367E+04    0.22273E+00   -0.17145E+00  3960   0.336E+00    0.159E+02
DAV:  21    -0.132060666736E+04    0.12023E+01   -0.12155E+00  3960   0.301E+00    0.166E+02
DAV:  22    -0.132149402005E+04   -0.88735E+00   -0.23486E+00  3855   0.424E+00    0.144E+02
DAV:  23    -0.131707477050E+04    0.44192E+01   -0.11357E+01  3630   0.113E+01    0.128E+02
DAV:  24    -0.131548215279E+04    0.15926E+01   -0.56566E+00  3870   0.715E+00    0.123E+02
DAV:  25    -0.131558114992E+04   -0.98997E-01   -0.45569E-01  3945   0.377E+00    0.113E+02
DAV:  26    -0.131557901448E+04    0.21354E-02   -0.11533E-01  3960   0.146E+00    0.113E+02
DAV:  27    -0.131540032310E+04    0.17869E+00   -0.22473E-01  3900   0.166E+00    0.114E+02
DAV:  28    -0.131539643714E+04    0.38860E-02   -0.58041E-02  3915   0.112E+00    0.114E+02
DAV:  29    -0.131539519246E+04    0.12447E-02   -0.17629E-02  3630   0.109E+00    0.113E+02
DAV:  30    -0.131543500518E+04   -0.39813E-01   -0.11758E-01  2970   0.154E+00    0.110E+02
DAV:  31    -0.131552442961E+04   -0.89424E-01   -0.37734E-02  3510   0.224E+00    0.107E+02
DAV:  32    -0.131578003334E+04   -0.25560E+00   -0.95555E-02  3870   0.428E+00    0.957E+01
DAV:  33    -0.131584745226E+04   -0.67419E-01   -0.63087E-02  3870   0.117E+00    0.942E+01
DAV:  34    -0.131581858647E+04    0.28866E-01   -0.11961E-02  3870   0.594E-01    0.940E+01
DAV:  35    -0.131592958690E+04   -0.11100E+00   -0.16724E-02  2700   0.108E+00    0.933E+01
DAV:  36    -0.131552706927E+04    0.40252E+00   -0.15124E-01  3585   0.367E+00    0.861E+01
DAV:  37    -0.131513317847E+04    0.39389E+00   -0.69798E+00  3885   0.104E+01    0.700E+01
DAV:  38    -0.131513099011E+04    0.21884E-02   -0.42229E-01  3870   0.599E+00    0.640E+01
DAV:  39    -0.131514829855E+04   -0.17308E-01   -0.16780E-01  3960   0.199E+00    0.635E+01
DAV:  40    -0.131515004819E+04   -0.17496E-02   -0.28342E-02  3510   0.117E+00    0.589E+01
DAV:  41    -0.131515060718E+04   -0.55900E-03   -0.15895E-02  2880   0.174E+00    0.582E+01
DAV:  42    -0.131511730001E+04    0.33307E-01   -0.43026E-02  3495   0.259E+00    0.486E+01
DAV:  43    -0.131509665654E+04    0.20643E-01   -0.13433E-01  3840   0.377E+00    0.405E+01
DAV:  44    -0.131506978345E+04    0.26873E-01   -0.66112E-02  3960   0.118E+00    0.345E+01
DAV:  45    -0.131503345884E+04    0.36325E-01   -0.16141E-02  3120   0.152E+00    0.309E+01
DAV:  46    -0.131492939459E+04    0.10406E+00   -0.79691E-02  3735   0.509E+00    0.224E+01
DAV:  47    -0.131488223608E+04    0.47159E-01   -0.29996E-01  3795   0.476E+00    0.727E+00
DAV:  48    -0.131489575981E+04   -0.13524E-01   -0.12658E-01  3555   0.236E+00    0.832E+00
DAV:  49    -0.131490698220E+04   -0.11222E-01   -0.62781E-02  3705   0.131E+00    0.108E+01
DAV:  50    -0.131491729488E+04   -0.10313E-01   -0.35892E-02  3705   0.123E+00    0.154E+01
DAV:  51    -0.131491542973E+04    0.18651E-02   -0.24907E-02  3390   0.875E-01    0.164E+01
DAV:  52    -0.131490927149E+04    0.61582E-02   -0.18017E-02  3765   0.930E-01    0.158E+01
DAV:  53    -0.131490820024E+04    0.10712E-02   -0.10564E-02  3555   0.995E-01    0.154E+01
DAV:  54    -0.131490088385E+04    0.73164E-02   -0.14767E-02  3765   0.122E+00    0.132E+01
DAV:  55    -0.131488174716E+04    0.19137E-01   -0.17798E-02  3645   0.331E+00    0.125E+01
DAV:  56    -0.131487279911E+04    0.89481E-02   -0.11571E-01  3885   0.900E+00    0.897E+00
DAV:  57    -0.131487705048E+04   -0.42514E-02   -0.12405E-01  3930   0.185E+00    0.150E+01
DAV:  58    -0.131488576970E+04   -0.87192E-02   -0.37187E-02  3660   0.180E+00    0.156E+01
DAV:  59    -0.131486490486E+04    0.20865E-01   -0.27017E-02  3765   0.167E+00    0.144E+01
DAV:  60    -0.131496279062E+04   -0.97886E-01   -0.79476E-01  3750   0.250E+00    0.137E+01
DAV:  61    -0.131488165699E+04    0.81134E-01   -0.56368E-02  3570   0.170E+00    0.125E+01
DAV:  62    -0.131492260682E+04   -0.40950E-01   -0.11155E-02  3660   0.107E+00    0.135E+01
DAV:  63    -0.131504826143E+04   -0.12565E+00   -0.16779E-02  2955   0.145E+00    0.137E+01
DAV:  64    -0.131492161996E+04    0.12664E+00   -0.98618E-03  2880   0.133E+00    0.138E+01
DAV:  65    -0.131491399856E+04    0.76214E-02   -0.26808E-03  3045   0.295E-01    0.137E+01
DAV:  66    -0.131491076161E+04    0.32370E-02   -0.16274E-03  2505   0.566E-01    0.134E+01
DAV:  67    -0.131663260470E+04   -0.17218E+01   -0.64089E+00  3750   0.141E+01    0.146E+01
DAV:  68    -0.131661993469E+04    0.12670E-01   -0.25320E-01  3960   0.164E+00    0.149E+01
DAV:  69    -0.131670257538E+04   -0.82641E-01   -0.34771E-02  3960   0.100E+00    0.140E+01
DAV:  70    -0.131669499333E+04    0.75820E-02   -0.14281E-02  3330   0.482E-01    0.140E+01
DAV:  71    -0.131637016648E+04    0.32483E+00   -0.75311E-03  2865   0.121E+00    0.137E+01
DAV:  72    -0.131565925030E+04    0.71092E+00   -0.40425E-02  3450   0.302E+00    0.135E+01
DAV:  73    -0.131461216661E+04    0.10471E+01   -0.63797E+00  3840   0.688E+00    0.708E+00
DAV:  74    -0.131472764401E+04   -0.11548E+00   -0.34531E-01  3795   0.367E+00    0.105E+01
DAV:  75    -0.131473989650E+04   -0.12252E-01   -0.12114E-01  3870   0.158E+00    0.107E+01
DAV:  76    -0.131474386044E+04   -0.39639E-02   -0.23385E-02  3585   0.601E-01    0.116E+01
DAV:  77    -0.131473428448E+04    0.95760E-02   -0.32281E-02  3555   0.390E+00    0.152E+01
DAV:  78    -0.131473896792E+04   -0.46834E-02   -0.47593E-02  3915   0.695E-01    0.154E+01
DAV:  79    -0.131474151262E+04   -0.25447E-02   -0.13653E-02  3225   0.140E+00    0.176E+01
DAV:  80    -0.131474270894E+04   -0.11963E-02   -0.14903E-02  3555   0.538E-01    0.174E+01
DAV:  81    -0.131473875807E+04    0.39509E-02   -0.31745E-03  2715   0.754E-01    0.167E+01
DAV:  82    -0.131473486188E+04    0.38962E-02   -0.45757E-03  3270   0.624E-01    0.133E+01
DAV:  83    -0.131473600936E+04   -0.11475E-02   -0.24263E-03  2850   0.462E-01    0.126E+01
DAV:  84    -0.131473515175E+04    0.85761E-03   -0.12697E-03  2475   0.425E-01    0.119E+01
DAV:  85    -0.131473794909E+04   -0.27973E-02   -0.70761E-03  2700   0.147E+00    0.799E+00
DAV:  86    -0.131475008317E+04   -0.12134E-01   -0.20664E-02  3630   0.144E+00    0.667E+00
DAV:  87    -0.131475071435E+04   -0.63118E-03   -0.12000E-02  3660   0.847E-01    0.730E+00
DAV:  88    -0.131475081294E+04   -0.98586E-04   -0.26774E-03  2970   0.494E-01    0.782E+00
DAV:  89    -0.131473096960E+04    0.19843E-01   -0.73444E-03  3120   0.257E+00    0.584E+00
DAV:  90    -0.131472789003E+04    0.30796E-02   -0.15302E-02  3525   0.835E-01    0.575E+00
DAV:  91    -0.131472577507E+04    0.21150E-02   -0.47914E-03  2880   0.570E-01    0.572E+00
DAV:  92    -0.131472882716E+04   -0.30521E-02   -0.43930E-02  3675   0.553E+00    0.149E+00
DAV:  93    -0.131474118445E+04   -0.12357E-01   -0.85526E-02  3915   0.128E+00    0.308E+00
DAV:  94    -0.131474875642E+04   -0.75720E-02   -0.21047E-02  3555   0.130E+00    0.322E+00
DAV:  95    -0.131478906200E+04   -0.40306E-01   -0.32279E-02  3420   0.226E+00    0.301E+00
DAV:  96    -0.131478724155E+04    0.18204E-02   -0.31928E-02  3825   0.121E+00    0.253E+00
DAV:  97    -0.131477311124E+04    0.14130E-01   -0.11607E-02  3360   0.973E-01    0.175E+00
DAV:  98    -0.131477767672E+04   -0.45655E-02   -0.66969E-03  3825   0.381E-01    0.181E+00
DAV:  99    -0.131478947818E+04   -0.11801E-01   -0.15365E-03  2265   0.339E-01    0.262E+00
DAV: 100    -0.131478595656E+04    0.35216E-02   -0.14423E-03  2625   0.166E-01    0.262E+00
DAV: 101    -0.131478579921E+04    0.15735E-03   -0.23037E-04  1755   0.111E-01    0.261E+00
DAV: 102    -0.131488229865E+04   -0.96499E-01   -0.42329E-01  2685   0.120E+00    0.628E+00
DAV: 103    -0.131478794901E+04    0.94350E-01   -0.12583E-02  3165   0.550E-01    0.521E+00
DAV: 104    -0.131477144395E+04    0.16505E-01   -0.39431E-02  2775   0.421E-01    0.361E+00
DAV: 105    -0.131476371760E+04    0.77264E-02   -0.49839E-03  3045   0.698E-01    0.194E+00
DAV: 106    -0.131476804422E+04   -0.43266E-02   -0.53816E-03  3210   0.448E-01    0.181E+00
DAV: 107    -0.131476076185E+04    0.72824E-02   -0.31059E-03  2895   0.868E-01    0.150E+00
DAV: 108    -0.131476244606E+04   -0.16842E-02   -0.47225E-03  3585   0.316E-01    0.169E+00
DAV: 109    -0.131476618358E+04   -0.37375E-02   -0.91636E-04  2550   0.248E-01    0.192E+00
DAV: 110    -0.131478906629E+04   -0.22883E-01   -0.20738E-03  1950   0.899E-01    0.275E+00
DAV: 111    -0.131480695752E+04   -0.17891E-01   -0.32229E-02  3165   0.520E-01    0.407E+00
DAV: 112    -0.131515852630E+04   -0.35157E+00   -0.10562E-01  3180   0.272E+00    0.798E+00
DAV: 113    -0.131519800024E+04   -0.39474E-01   -0.12933E-01  3645   0.888E-01    0.100E+01
DAV: 114    -0.131514974655E+04    0.48254E-01   -0.11032E-02  3660   0.463E-01    0.991E+00
DAV: 115    -0.131520495663E+04   -0.55210E-01   -0.31979E-02  2790   0.454E-01    0.110E+01
DAV: 116    -0.131517357510E+04    0.31382E-01   -0.25145E-03  2955   0.194E-01    0.109E+01
DAV: 117    -0.131511193128E+04    0.61644E-01   -0.32193E-02  2730   0.630E-01    0.953E+00
DAV: 118    -0.131510743374E+04    0.44975E-02   -0.16184E-02  3360   0.558E-01    0.889E+00
DAV: 119    -0.131523512472E+04   -0.12769E+00   -0.14256E-01  3240   0.650E-01    0.113E+01
DAV: 120    -0.131521524257E+04    0.19882E-01   -0.12057E-02  3240   0.765E-01    0.116E+01
DAV: 121    -0.131504899732E+04    0.16625E+00   -0.14705E-01  3540   0.751E-01    0.903E+00
DAV: 122    -0.131500322809E+04    0.45769E-01   -0.12559E-01  3255   0.806E-01    0.713E+00
DAV: 123    -0.131498086634E+04    0.22362E-01   -0.18074E-02  3465   0.614E-01    0.673E+00
DAV: 124    -0.131494362763E+04    0.37239E-01   -0.72211E-03  2835   0.571E-01    0.654E+00
DAV: 125    -0.131496135759E+04   -0.17730E-01   -0.36108E-03  3030   0.482E-01    0.661E+00
DAV: 126    -0.131490951076E+04    0.51847E-01   -0.12489E-02  3195   0.136E+00    0.669E+00
DAV: 127    -0.131498158022E+04   -0.72069E-01   -0.98146E-03  3240   0.132E+00    0.652E+00
DAV: 128    -0.131497219576E+04    0.93845E-02   -0.22809E-03  3045   0.381E-01    0.653E+00
DAV: 129    -0.131496930773E+04    0.28880E-02   -0.11374E-03  2835   0.172E-01    0.654E+00
DAV: 130    -0.131492567691E+04    0.43631E-01   -0.21926E-03  1965   0.464E-01    0.644E+00
DAV: 131    -0.131489188689E+04    0.33790E-01   -0.41872E-03  2910   0.474E-01    0.637E+00
DAV: 132    -0.131488733540E+04    0.45515E-02   -0.40150E-03  2985   0.607E-01    0.621E+00
DAV: 133    -0.131484421913E+04    0.43116E-01   -0.24088E-03  2685   0.667E-01    0.600E+00
DAV: 134    -0.131486398331E+04   -0.19764E-01   -0.13272E-03  2685   0.331E-01    0.612E+00
DAV: 135    -0.131494913073E+04   -0.85147E-01   -0.52187E-03  2220   0.749E-01    0.643E+00
DAV: 136    -0.131496518928E+04   -0.16059E-01   -0.82492E-03  3150   0.905E-01    0.655E+00
DAV: 137    -0.131492846473E+04    0.36725E-01   -0.57727E-03  3135   0.842E-01    0.646E+00
DAV: 138    -0.131501499272E+04   -0.86528E-01   -0.10158E-02  3030   0.111E+00    0.672E+00
DAV: 139    -0.131499733727E+04    0.17655E-01   -0.15725E-03  2535   0.296E-01    0.666E+00
DAV: 140    -0.131495392306E+04    0.43414E-01   -0.33311E-03  2145   0.360E-01    0.652E+00
DAV: 141    -0.131487595554E+04    0.77968E-01   -0.71720E-03  2580   0.724E-01    0.629E+00
DAV: 142    -0.131494658479E+04   -0.70629E-01   -0.17546E-02  3330   0.245E+00    0.636E+00
DAV: 143    -0.131494175168E+04    0.48331E-02   -0.99564E-03  3615   0.381E-01    0.635E+00
DAV: 144    -0.131493242842E+04    0.93233E-02   -0.26824E-03  2820   0.667E-01    0.646E+00
DAV: 145    -0.131486395922E+04    0.68469E-01   -0.56716E-03  3360   0.760E-01    0.633E+00
DAV: 146    -0.131478139594E+04    0.82563E-01   -0.65217E-03  2865   0.867E-01    0.479E+00
DAV: 147    -0.131477068389E+04    0.10712E-01   -0.42850E-02  3420   0.635E-01    0.344E+00
DAV: 148    -0.131475392993E+04    0.16754E-01   -0.55271E-03  3210   0.919E-01    0.227E+00
DAV: 149    -0.131474755005E+04    0.63799E-02   -0.10636E-02  3540   0.722E-01    0.190E+00
DAV: 150    -0.131474962143E+04   -0.20714E-02   -0.59942E-03  3285   0.581E-01    0.180E+00
DAV: 151    -0.131473663008E+04    0.12991E-01   -0.47303E-03  3090   0.103E+00    0.232E+00
DAV: 152    -0.131472438920E+04    0.12241E-01   -0.71784E-03  3450   0.803E-01    0.347E+00
DAV: 153    -0.131472614308E+04   -0.17539E-02   -0.43996E-03  3360   0.364E-01    0.354E+00
DAV: 154    -0.131472934029E+04   -0.31972E-02   -0.14903E-03  2400   0.494E-01    0.329E+00
DAV: 155    -0.131472749517E+04    0.18451E-02   -0.24352E-04  1920   0.288E-01    0.340E+00
DAV: 156    -0.131472617052E+04    0.13246E-02   -0.37256E-04  2085   0.131E-01    0.346E+00
DAV: 157    -0.131472787349E+04   -0.17030E-02   -0.13879E-03  2685   0.528E-01    0.360E+00
DAV: 158    -0.131473594424E+04   -0.80707E-02   -0.78939E-04  1950   0.754E-01    0.334E+00
DAV: 159    -0.131473005061E+04    0.58936E-02   -0.87039E-04  2535   0.542E-01    0.337E+00
DAV: 160    -0.131472960372E+04    0.44689E-03   -0.79505E-04  2610   0.199E-01    0.334E+00
DAV: 161    -0.131472611440E+04    0.34893E-02   -0.49684E-04  2235   0.380E-01    0.337E+00
DAV: 162    -0.131473487007E+04   -0.87557E-02   -0.10004E-03  1920   0.870E-01    0.297E+00
DAV: 163    -0.131473131883E+04    0.35512E-02   -0.10189E-03  2550   0.414E-01    0.310E+00
DAV: 164    -0.131473381605E+04   -0.24972E-02   -0.94146E-04  2295   0.265E-01    0.292E+00
DAV: 165    -0.131473498511E+04   -0.11691E-02   -0.56546E-04  2145   0.459E-01    0.255E+00
DAV: 166    -0.131474419920E+04   -0.92141E-02   -0.44186E-03  3105   0.656E-01    0.232E+00
DAV: 167    -0.131474264214E+04    0.15571E-02   -0.95556E-03  3555   0.594E-01    0.193E+00
DAV: 168    -0.131473748641E+04    0.51557E-02   -0.25812E-03  3345   0.367E-01    0.174E+00
DAV: 169    -0.131473170293E+04    0.57835E-02   -0.59493E-04  1935   0.293E-01    0.166E+00
DAV: 170    -0.131471843137E+04    0.13272E-01   -0.16449E-03  2055   0.735E-01    0.148E+00
DAV: 171    -0.131470249482E+04    0.15937E-01   -0.11315E-02  3285   0.100E+00    0.149E+00
DAV: 172    -0.131468644835E+04    0.16046E-01   -0.12714E-02  3135   0.166E+00    0.663E-01
DAV: 173    -0.131468854220E+04   -0.20938E-02   -0.20471E-02  3900   0.555E-01    0.614E-01
DAV: 174    -0.131468561240E+04    0.29298E-02   -0.36683E-03  2790   0.617E-01    0.552E-01
DAV: 175    -0.131469161817E+04   -0.60058E-02   -0.18833E-03  2445   0.104E+00    0.597E-01
DAV: 176    -0.131470191466E+04   -0.10296E-01   -0.45425E-03  2925   0.109E+00    0.702E-01
DAV: 177    -0.131470148945E+04    0.42521E-03   -0.59983E-03  3600   0.413E-01    0.713E-01
DAV: 178    -0.131470085059E+04    0.63885E-03   -0.12776E-03  2700   0.207E-01    0.708E-01
DAV: 179    -0.131469981303E+04    0.10376E-02   -0.18286E-04  1770   0.141E-01    0.690E-01
DAV: 180    -0.131469806336E+04    0.17497E-02   -0.10847E-04  1635   0.176E-01    0.684E-01
DAV: 181    -0.131467872843E+04    0.19335E-01   -0.14850E-02  3060   0.250E+00    0.646E-01
DAV: 182    -0.131468122779E+04   -0.24994E-02   -0.22278E-02  3600   0.535E-01    0.515E-01
DAV: 183    -0.131468225800E+04   -0.10302E-02   -0.20779E-03  2850   0.294E-01    0.537E-01
DAV: 184    -0.131468178875E+04    0.46925E-03   -0.91322E-04  2430   0.282E-01    0.554E-01
DAV: 185    -0.131468090440E+04    0.88434E-03   -0.49025E-04  1995   0.226E-01    0.487E-01
DAV: 186    -0.131468273571E+04   -0.18313E-02   -0.11785E-03  2640   0.703E-01    0.611E-01
DAV: 187    -0.131468202489E+04    0.71082E-03   -0.20499E-03  2805   0.772E-01    0.454E-01
DAV: 188    -0.131468095861E+04    0.10663E-02   -0.31075E-03  2475   0.919E-01    0.343E-01
DAV: 189    -0.131468137639E+04   -0.41778E-03   -0.53726E-03  3225   0.319E-01    0.311E-01
DAV: 190    -0.131468147684E+04   -0.10045E-03   -0.10952E-03  2610   0.170E-01    0.308E-01
DAV: 191    -0.131468149542E+04   -0.18583E-04   -0.12825E-04  1650   0.107E-01
   1 F= -.13146815E+04 E0= -.13146815E+04  d E =-.150388E-58

  FREE ENERGIE OF THE ION-ELECTRON SYSTEM (eV)
  ---------------------------------------------------
  free  energy   TOTEN  =     -1314.68149542 eV

  energy  without entropy=    -1314.68149542  energy(sigma->0) =    -1314.68149542

 dipolmoment           0.000000      0.000000      0.648626 electrons x Angstroem

 POSITION                                       TOTAL-FORCE (eV/Angst)
 -----------------------------------------------------------------------------------
      2.08764      6.95944     20.12031         0.033775     -0.022846      0.016697
      0.57594      7.45696     20.13940        -0.048602     -0.004621      0.017930
      1.25573      6.95990     21.53500         0.017252     -0.029138      0.079223
      3.30766      1.28182      9.65239         0.010381      0.025082      0.050817
      6.53386      9.61588     12.62622        -0.077120      0.191885      0.470962
      6.37699      9.29533     15.84403        -0.017337      0.016111      0.053273
      0.66482      5.14257     19.07808        -0.008708     -0.012549      0.055639
      1.18482      6.74139     20.54861         0.005821      0.007449     -0.138953
      3.76850      7.54181      9.74210        -0.010813      0.094070      0.012816
      8.24017      9.07310      9.87739         0.029924      0.036083     -0.061900
      4.96759     10.42511      9.85849        -0.016614      0.005654     -0.115574
      7.26469      6.15245      9.85449         0.081658      0.036832     -0.032411
      2.60846      4.75650      9.86373        -0.026470      0.047203     -0.022769
      0.97021     11.98833      9.98578         0.009554     -0.037674     -0.096146
      5.22773      0.51730     10.00426        -0.006445     -0.041894     -0.103350
      1.37595      2.01192     10.01790        -0.035621     -0.054595     -0.109556
      6.46888      3.25712     10.05085         0.002051     -0.021782     -0.063564
      3.53703     12.53062     10.69850        -0.005782     -0.032698     -0.081228
      5.01069      5.48308     10.90726        -0.020893      0.038150     -0.064911
      3.88396      2.64652     10.78217        -0.045503     -0.024228     -0.081133
      2.45928      9.75728     10.75575        -0.019562      0.022605     -0.118503
      6.05979      8.36797     11.36763         0.001463      0.032231     -0.084198
      1.40895      6.88113     11.15747        -0.020269      0.062953     -0.076344
      7.10914     11.14220     11.72931         0.024426     -0.004916     -0.111166
      0.37986      4.15756     11.67825         0.000332      0.012159     -0.101400
      7.41460      1.29239     11.95461         0.041410     -0.046382     -0.117386
      3.74844      7.63190     12.42075        -0.546337      0.190216     -0.189062
      4.70653     10.39175     12.49684        -0.177350      0.112470     -0.323628
      7.17083      6.25955     12.51693         0.441026      0.042627     -0.096815
      8.39468      9.00813     12.53006         0.174474     -0.266715     -0.241141
      2.89119      4.73056     12.53859        -0.241425      0.010476     -0.228438
      1.50336     11.70324     12.56832         0.058087      0.074365     -0.506106
      4.75688      0.62227     12.60441         0.027349     -0.036792     -0.338609
      1.80387      1.85523     12.62364        -0.000898     -0.118078     -0.299019
      5.89163      3.50557     12.63448         0.188806     -0.384779     -0.058534
      5.90696      2.91266     15.88319         0.046948      0.099444     -0.199353
      2.37409      4.36339     15.98888         0.123760     -0.214186     -0.292501
      7.26831      5.74184     15.99249        -0.158012      0.010496     -0.426430
      1.51858      1.38923     16.01414         0.079601      0.098257     -0.043613
      4.64546      0.13215     16.05068        -0.192669      0.042119     -0.174078
      3.21104      7.32914     16.12712         0.178875      0.030334     -0.271908
      8.33860      8.54294     16.12834        -0.008680      0.037253     -0.590145
      4.46692     10.01721     16.16158        -0.084545      0.045875     -0.254593
      1.34856     11.24220     16.19131         0.064162     -0.035945     -0.114861
      5.80983      7.84832     16.85350        -0.005720     -0.048675     -0.048324
      7.27368      0.83111     16.85732        -0.002249     -0.016141     -0.034334
      6.95487     10.69561     16.87203         0.036790     -0.018444      0.032987
      4.76270      5.11311     16.94944         0.016185      0.002439     -0.108732
      8.37757      3.72592     17.40738        -0.004083     -0.007988     -0.131453
      3.68643      2.20149     17.59107         0.005403      0.002274     -0.119061
      1.15384      6.41989     17.72604         0.014390      0.005674     -0.097240
      3.40847     12.07051     18.03688        -0.020912     -0.035331     -0.071040
      2.28329      9.28503     18.05854        -0.011986      0.000348     -0.057856
      6.02566      2.95552     18.56436        -0.018849     -0.030122     -0.184698
      6.96019      5.71815     18.62732        -0.019283      0.049395     -0.148853
      1.17818      1.58592     18.65599        -0.022775     -0.061826     -0.143021
      2.47528      4.32563     18.67580         0.012061     -0.010104     -0.135456
      5.16944      0.05197     18.64175        -0.032214     -0.040522     -0.082947
      3.73623      7.00995     18.72014         0.039059      0.080867     -0.175498
      7.89527      8.61983     18.71310        -0.027428      0.055083     -0.053277
      4.88282      9.87852     18.74438        -0.029027     -0.019412     -0.006035
      0.80916     11.50294     18.75339        -0.010555     -0.032571     -0.008655
      4.96766      4.83708      8.32976         0.006749      0.044438     -0.069394
      1.19372      6.40332     14.21697        -0.014207      0.015617      0.340044
      2.52904      9.66391     14.23186         0.000830      0.070885      0.385778
      7.67535     12.35232     14.36045        -0.039985      0.004282      0.353276
      3.33915      1.25602     20.18508         0.028967      0.002980      0.079529
      4.86785      4.99150     20.16295        -0.033558      0.033347      0.132311
      0.83375      5.47348      8.92941        -0.002635     -0.047266      0.053898
      1.82378      8.21736      8.88681         0.008817     -0.011036      0.006369
      3.19627      1.00474     14.38137         0.054017     -0.031944      0.425059
      4.17190      3.74760     14.41947         0.042029     -0.015754      0.486306
      4.26378      9.01798     11.06753         0.117166     -0.095199      0.178599
      3.25203      6.17108     11.18687         0.109105     -0.094037      0.200998
      7.81357      7.59414     11.17557        -0.082621     -0.085907      0.198204
      8.88361     10.47376     11.22558        -0.054758      0.050241      0.227462
      5.33602     11.85514     11.24502         0.013199      0.113121      0.201799
      6.75823      4.74365     11.31748        -0.064407     -0.095755      0.202244
      2.12488      3.34557     11.29815         0.003147     -0.055791      0.193627
      0.90726      0.55897     11.33502         0.028780      0.117854      0.176546
      5.65702      1.94888     11.34247        -0.044853      0.100361      0.161015
      6.54200      4.31713     17.20796         0.064181     -0.072383      0.253766
      5.49307      1.48952     17.29853        -0.035007      0.032242      0.171327
      1.90095      2.88992     17.32473         0.020627      0.025810      0.238044
      2.95532      5.75925     17.34323        -0.072206     -0.031469      0.204500
      7.60064      7.16805     17.39711         0.092609     -0.077448      0.244474
      0.77306      0.08126     17.42337        -0.005742      0.103980      0.157659
      5.18436     11.40316     17.44823         0.038565      0.113101      0.140925
      4.04838      8.56009     17.50120        -0.042577     -0.055614      0.184118
      8.70807      9.98651     17.50413         0.002599      0.077336      0.106649
      2.89207     11.11082      8.54828         0.017004      0.057084      0.115420
      8.13001      3.02258     14.19332         0.013052     -0.017330      0.628427
      5.24962      6.44532     14.41895         0.037569     -0.089428      0.785438
      2.76351     10.54439     20.10792         0.003260      0.006158     -0.118958
 -----------------------------------------------------------------------------------
    total drift:                                0.014591      0.006858      0.388997
```

For NH₃ alone:

```
  FREE ENERGIE OF THE ION-ELECTRON SYSTEM (eV)
  ---------------------------------------------------
  free  energy   TOTEN  =       -20.19720939 eV

  energy  without entropy=      -20.19720939  energy(sigma->0) =      -20.19720939
```

So E = −1314.6815 − (−1293.6717) − (−20.1972) = −0.813 eV, against PET-MAD's −0.926. The largest force on the molecule's atoms is 0.14 eV/Å.

With CO₂:

```
       N       E                     dE             d eps       ncg     rms          rms(c)
DAV:   1    -0.131953549141E+04   -0.13195E+04   -0.35471E-01  3600   0.107E+01    0.138E+00
DAV:   2    -0.131954944447E+04   -0.13953E-01   -0.28889E-01  3900   0.243E+00    0.175E+00
DAV:   3    -0.131957534460E+04   -0.25900E-01   -0.52200E-02  3570   0.166E+00    0.225E+00
DAV:   4    -0.131951200524E+04    0.63339E-01   -0.28826E-02  3240   0.381E+00    0.179E+00
DAV:   5    -0.131948024302E+04    0.31762E-01   -0.87736E-02  3615   0.331E+00    0.142E+00
DAV:   6    -0.131948661909E+04   -0.63761E-02   -0.38615E-02  3960   0.103E+00    0.154E+00
DAV:   7    -0.131948586270E+04    0.75639E-03   -0.55620E-03  3270   0.441E-01    0.163E+00
DAV:   8    -0.131948250112E+04    0.33616E-02   -0.59689E-03  3075   0.854E-01    0.159E+00
DAV:   9    -0.131948247083E+04    0.30293E-04   -0.44346E-03  2655   0.615E-01    0.145E+00
DAV:  10    -0.131947954199E+04    0.29288E-02   -0.63117E-03  2940   0.123E+00    0.106E+00
DAV:  11    -0.131947921382E+04    0.32818E-03   -0.39908E-03  3435   0.450E-01    0.109E+00
DAV:  12    -0.131947900287E+04    0.21095E-03   -0.12030E-03  2745   0.169E-01    0.107E+00
DAV:  13    -0.131947846266E+04    0.54021E-03   -0.53881E-04  2220   0.185E-01    0.101E+00
DAV:  14    -0.131947760898E+04    0.85368E-03   -0.15199E-03  2880   0.415E-01    0.573E-01
DAV:  15    -0.131947776876E+04   -0.15978E-03   -0.80654E-04  2625   0.183E-01    0.554E-01
DAV:  16    -0.131947783307E+04   -0.64303E-04   -0.31434E-04  1725   0.112E-01
   1 F= -.13194778E+04 E0= -.13194778E+04  d E =-.306649E-43

  FREE ENERGIE OF THE ION-ELECTRON SYSTEM (eV)
  ---------------------------------------------------
  free  energy   TOTEN  =     -1319.47783307 eV

  energy  without entropy=    -1319.47783307  energy(sigma->0) =    -1319.47783307

 dipolmoment           0.000000      0.000000      0.544226 electrons x Angstroem

 POSITION                                       TOTAL-FORCE (eV/Angst)
 -----------------------------------------------------------------------------------
      3.30766      1.28182      9.65239         0.013323      0.025470      0.056678
      6.53386      9.61588     12.62622        -0.079465      0.190694      0.471016
      6.37699      9.29533     15.84403        -0.020880     -0.013531      0.047193
      0.58455      4.94838     18.80518         0.027406     -0.032686      0.110237
      6.39613      9.07404     20.88688        -0.058846     -0.186101     -0.084550
      3.76850      7.54181      9.74210        -0.004402      0.092807      0.004256
      8.24017      9.07310      9.87739         0.026025      0.041681     -0.068411
      4.96759     10.42511      9.85849        -0.018791      0.010939     -0.117187
      7.26469      6.15245      9.85449         0.073575      0.034368     -0.039097
      2.60846      4.75650      9.86373        -0.019150      0.039353     -0.027779
      0.97021     11.98833      9.98578         0.011919     -0.034066     -0.099245
      5.22773      0.51730     10.00426        -0.005636     -0.042171     -0.110766
      1.37595      2.01192     10.01790        -0.038463     -0.056763     -0.114892
      6.46888      3.25712     10.05085        -0.000670     -0.028156     -0.063176
      3.53703     12.53062     10.69850        -0.005646     -0.036524     -0.087342
      5.01069      5.48308     10.90726        -0.018501      0.035747     -0.062513
      3.88396      2.64652     10.78217        -0.041633     -0.024752     -0.082341
      2.45928      9.75728     10.75575        -0.014178      0.032842     -0.115639
      6.05979      8.36797     11.36763        -0.002527      0.030880     -0.081604
      1.40895      6.88113     11.15747        -0.019067      0.059266     -0.061652
      7.10914     11.14220     11.72931         0.021284      0.001084     -0.107252
      0.37986      4.15756     11.67825        -0.000444      0.009157     -0.089749
      7.41460      1.29239     11.95461         0.040178     -0.045633     -0.115141
      3.74844      7.63190     12.42075        -0.545032      0.186991     -0.181435
      4.70653     10.39175     12.49684        -0.180151      0.111271     -0.318174
      7.17083      6.25955     12.51693         0.437783      0.038904     -0.093658
      8.39468      9.00813     12.53006         0.177010     -0.266496     -0.228050
      2.89119      4.73056     12.53859        -0.240270      0.008557     -0.228424
      1.50336     11.70324     12.56832         0.058195      0.074118     -0.498484
      4.75688      0.62227     12.60441         0.029857     -0.036335     -0.341332
      1.80387      1.85523     12.62364         0.004611     -0.117633     -0.289972
      5.89163      3.50557     12.63448         0.194482     -0.380877     -0.055667
      5.90696      2.91266     15.88319         0.027768      0.032330     -0.245541
      2.37409      4.36339     15.98888         0.081255     -0.134177     -0.155152
      7.26831      5.74184     15.99249        -0.124952      0.065660     -0.258527
      1.51858      1.38923     16.01414         0.084252      0.019590     -0.112989
      4.64546      0.13215     16.05068        -0.186126      0.072193     -0.162329
      3.21104      7.32914     16.12712         0.049070      0.000372     -0.322481
      8.33860      8.54294     16.12834         0.026159     -0.046358     -0.525562
      4.46692     10.01721     16.16158        -0.076779      0.054058     -0.234269
      1.34856     11.24220     16.19131         0.073820      0.043809     -0.148229
      5.81506      7.85121     16.86132        -0.045396     -0.055923     -0.036378
      7.27664      0.82983     16.85347         0.008604     -0.002797      0.010050
      6.95144     10.69570     16.86683         0.035688      0.014429      0.046670
      4.75348      5.12118     16.92105         0.023897      0.007421     -0.045587
      8.36817      3.70899     17.38433        -0.003171     -0.002564     -0.109919
      3.69321      2.20284     17.57946         0.016286     -0.020851     -0.080662
      1.14747      6.41150     17.77281         0.001504      0.018094     -0.079979
      3.40951     12.07147     18.03633        -0.010864     -0.041216     -0.042394
      2.28144      9.29966     18.04007         0.020573     -0.010663      0.004867
      6.01580      2.96538     18.56198         0.005647     -0.017360     -0.104317
      6.97076      5.70021     18.62692        -0.005594      0.061145     -0.123854
      1.18790      1.58987     18.65165        -0.035449     -0.069982     -0.084736
      2.46256      4.32006     18.68111        -0.007922      0.010454     -0.142359
      5.17575      0.04606     18.63957        -0.032881     -0.004963     -0.054407
      3.74330      7.01838     18.70071         0.030467      0.061066     -0.059608
      7.88494      8.63857     18.71084        -0.003569      0.024674     -0.010599
      4.88166      9.87651     18.74518        -0.019215      0.004603      0.023983
      0.80271     11.50830     18.75011         0.024229     -0.031623      0.030035
      6.82103     10.14214     21.00455         0.107971      0.314484      0.052417
      5.95720      7.99460     20.88619        -0.046557     -0.128792     -0.007646
      4.96766      4.83708      8.32976         0.009027      0.039539     -0.057089
      1.19372      6.40332     14.21697        -0.019353      0.019488      0.312967
      2.52904      9.66391     14.23186         0.001881      0.069814      0.380220
      7.67535     12.35232     14.36045        -0.040699     -0.002431      0.353785
      3.36981      1.24814     20.19235         0.000212      0.036633      0.057776
      4.90142      5.20880     20.25643        -0.006263     -0.035057      0.096785
      0.83375      5.47348      8.92941        -0.011416     -0.082807      0.008789
      1.82378      8.21736      8.88681         0.016818      0.000822     -0.037987
      3.19627      1.00474     14.38137         0.056935     -0.072567      0.342651
      4.17190      3.74760     14.41947         0.036123      0.006800      0.425597
      4.26378      9.01798     11.06753         0.092873     -0.110809      0.188528
      3.25203      6.17108     11.18687         0.098925     -0.087090      0.188548
      7.81357      7.59414     11.17557        -0.089271     -0.112614      0.197261
      8.88361     10.47376     11.22558        -0.040487      0.038521      0.197875
      5.33602     11.85514     11.24502        -0.010603      0.100535      0.200644
      6.75823      4.74365     11.31748        -0.049624     -0.061778      0.191273
      2.12488      3.34557     11.29815         0.009502     -0.022786      0.180027
      0.90726      0.55897     11.33502         0.045801      0.110693      0.173662
      5.65702      1.94888     11.34247        -0.053728      0.114043      0.164688
      6.51832      4.31848     17.19856        -0.006161     -0.042585      0.165088
      5.49902      1.48737     17.30326        -0.013846      0.020426      0.112378
      1.91216      2.88100     17.31216         0.073029      0.025720      0.199705
      2.95327      5.76762     17.35748        -0.031936     -0.094648      0.134966
      7.60424      7.17416     17.41106         0.031176     -0.010779      0.108238
      0.77606      0.08007     17.42541        -0.032805      0.094950      0.141484
      5.18273     11.40549     17.44585         0.045874      0.069302      0.118484
      4.04239      8.56271     17.49793         0.004187     -0.014083      0.104083
      8.70587      9.99137     17.49907        -0.021199      0.030246      0.051396
      2.89207     11.11082      8.54828         0.021786      0.068311      0.133030
      8.13001      3.02258     14.19332         0.007039     -0.003574      0.602250
      5.24962      6.44532     14.41895         0.043688     -0.043554      0.764074
      2.71974     10.53160     20.11605         0.011902     -0.008196     -0.147523
 -----------------------------------------------------------------------------------
    total drift:                                0.014060      0.039408      0.127098
```

For CO₂ alone:

```
  FREE ENERGIE OF THE ION-ELECTRON SYSTEM (eV)
  ---------------------------------------------------
  free  energy   TOTEN  =       -25.19075556 eV

  energy  without entropy=      -25.19075556  energy(sigma->0) =      -25.19075556
```

So E = −1319.4778 − (−1293.6717) − (−25.1908) = −0.615 eV, against PET-MAD's −0.798. The largest force on the molecule's atoms is 0.34 eV/Å.

### Result

| Molecule | PET-MAD (eV) | DFT at that geometry, where checked (eV) | Closest contacts (Å) |
| --- | --- | --- | --- |
| H₂O | −1.27 | −1.17 | H–O 1.72, O–Li 2.09 |
| NH₃ | −0.93 | −0.81 | H–O 2.05, N–Li 2.23 |
| CO₂ | −0.80 | −0.62 | C–O 2.67, O–O 2.94 |
| CO | −0.38 |  | O–Li 2.28, C–O 2.74 |
| H₂O, split | −0.01 |  | H–O 0.98, O–Rb 2.61 |

DFT differs from PET-MAD by +0.10, +0.11 and +0.18 eV. The largest in size, 0.18 eV, is taken as PET-MAD's error bar for the molecules that were checked.

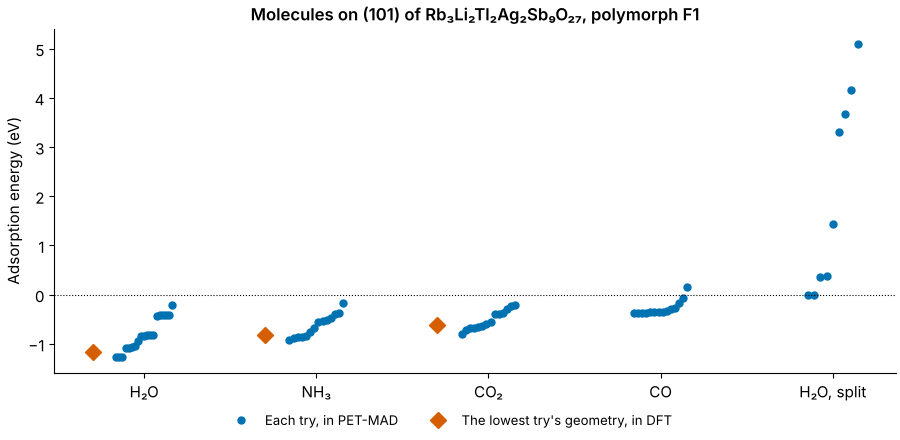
The adsorption energy at the end of each try that counts. Below zero the molecule is bound.

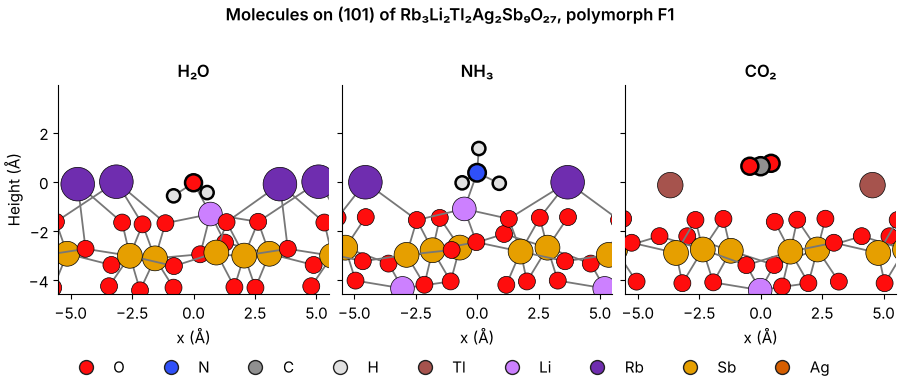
The geometries of the most strongly bound molecules in PET-MAD, seen along y, with a slice of the slab 7.2 Å deep. The molecule's atoms have heavy outlines and are drawn in front, and heights are from the face's outermost atom, which can lie outside the slice.

### Limits

These are static energies at 0 K for one molecule in each cell, with no zero-point energy or entropy. No barrier to splitting was calculated, and a search from random starts can miss the lowest site. Molecules with a spin, such as O₂, were left out, as PET-MAD has none. CO₂ was only started straight, and its lowest try stayed nearly so. Bent and bonded to the face, it might bind far more strongly. Spin–orbit coupling is left out, though it is strong in Tl.
